# Simulated properties of KRbTlP3O9, polymorph F3

The nominal charges in KRbTlP3O9 are K +1, Rb +1, Tl +1, P +5 and O -2. A structure search gave the polymorphs and their orderings their names. “The learned potential” is the interatomic potential of that search. Our DFT code, like VASP, is a plane-wave DFT code. These logs supplement a report on the compound, whose other calculations supply the inputs that aren't derived here.

F3-880, an ordering of polymorph F3, as relaxed in r²SCAN+rVV10 with no U, in fractional coordinates:
P1; a 8.477, b 10.513, c 11.511, α 83.9, β 84.9, γ 81.2
K 0.693 0.567 0.960
Rb 0.375 0.567 0.296
Rb 0.316 0.434 0.015
Rb 0.984 0.435 0.353
Rb 0.578 0.901 0.164
K 0.244 0.902 0.497
K 0.090 0.103 0.171
K 0.915 0.898 0.831
Tl 0.652 0.432 0.685
Tl 0.029 0.570 0.635
Tl 0.764 0.103 0.502
Tl 0.423 0.099 0.834
P 0.728 0.188 0.957
P 0.695 0.277 0.192
P 0.343 0.723 0.766
P 0.303 0.809 0.001
P 0.006 0.716 0.100
P 0.021 0.285 0.865
P 0.677 0.723 0.440
P 0.645 0.811 0.675
P 0.392 0.194 0.295
P 0.357 0.286 0.529
P 0.065 0.190 0.630
P 0.977 0.812 0.332
O 0.615 0.411 0.159
O 0.562 0.180 0.218
O 0.791 0.214 0.079
O 0.686 0.055 0.965
O 0.609 0.299 0.914
O 0.740 0.702 0.743
O 0.292 0.941 0.040
O 0.126 0.771 0.996
O 0.351 0.823 0.862
O 0.409 0.590 0.811
O 0.347 0.062 0.314
O 0.410 0.700 0.061
O 0.935 0.419 0.843
O 0.894 0.182 0.878
O 0.119 0.240 0.746
O 0.076 0.587 0.151
O 0.847 0.738 0.051
O 0.133 0.253 0.959
O 0.644 0.945 0.708
O 0.465 0.782 0.666
O 0.703 0.817 0.538
O 0.739 0.587 0.480
O 0.514 0.757 0.397
O 0.811 0.252 0.284
O 0.267 0.417 0.502
O 0.234 0.181 0.554
O 0.277 0.301 0.243
O 0.454 0.234 0.413
O 0.184 0.751 0.716
O 0.473 0.263 0.621
O 0.977 0.946 0.365
O 0.796 0.780 0.336
O 0.013 0.823 0.192
O 0.030 0.054 0.652
O 0.943 0.290 0.575
O 0.081 0.703 0.393
Rb has 7 or 8 O at 2.80–3.16 Å; K has 7 or 8 O at 2.70–3.12 Å; Tl has 7 or 8 O at 2.70–3.29 Å; P has 4 O at 1.48–1.63 Å.
By those neighbours, the Rb polyhedra share corners, edges and faces with one another and form isolated groups; the K polyhedra share edges with one another and form isolated groups; the Tl polyhedra share corners, edges and faces with one another and form isolated groups; the P polyhedra share corners with one another and form chains. All the bonds between cations and anions together form a three-dimensional network.

F3-243, an ordering of polymorph F3, as relaxed in r²SCAN+rVV10 with no U, in fractional coordinates:
P1; a 8.466, b 10.481, c 11.547, α 83.7, β 84.7, γ 81.1
Rb 0.361 0.567 0.294
K 0.025 0.566 0.626
Rb 0.751 0.105 0.504
K 0.573 0.900 0.162
K 0.421 0.104 0.839
Rb 0.249 0.898 0.499
K 0.092 0.105 0.171
Rb 0.909 0.894 0.831
Tl 0.700 0.568 0.965
Tl 0.647 0.434 0.689
Tl 0.308 0.430 0.018
Tl 0.978 0.433 0.354
P 0.726 0.191 0.960
P 0.698 0.283 0.194
P 0.344 0.711 0.771
P 0.308 0.814 0.000
P 0.011 0.719 0.106
P 0.027 0.280 0.862
P 0.676 0.725 0.431
P 0.638 0.810 0.666
P 0.397 0.194 0.293
P 0.356 0.285 0.530
P 0.062 0.191 0.629
P 0.977 0.816 0.336
O 0.613 0.417 0.168
O 0.569 0.182 0.219
O 0.792 0.228 0.077
O 0.683 0.058 0.978
O 0.607 0.299 0.912
O 0.752 0.704 0.723
O 0.297 0.949 0.030
O 0.131 0.772 0.001
O 0.351 0.820 0.860
O 0.416 0.582 0.824
O 0.356 0.060 0.309
O 0.416 0.710 0.064
O 0.949 0.415 0.832
O 0.894 0.181 0.880
O 0.128 0.222 0.749
O 0.075 0.585 0.151
O 0.848 0.750 0.064
O 0.138 0.248 0.957
O 0.620 0.942 0.705
O 0.464 0.763 0.666
O 0.678 0.827 0.527
O 0.747 0.593 0.479
O 0.519 0.748 0.380
O 0.816 0.254 0.284
O 0.270 0.419 0.506
O 0.229 0.182 0.549
O 0.280 0.301 0.242
O 0.454 0.234 0.413
O 0.184 0.730 0.724
O 0.470 0.254 0.623
O 0.973 0.952 0.365
O 0.797 0.785 0.330
O 0.033 0.819 0.199
O 0.019 0.058 0.643
O 0.945 0.302 0.585
O 0.072 0.708 0.405
K has 7 or 8 O at 2.70–3.10 Å; Rb has 7 or 8 O at 2.79–3.11 Å; Tl has 6 or 7 O at 2.72–3.23 Å (uncounted ones from 3.31); P has 4 O at 1.48–1.63 Å.
By those neighbours, the K polyhedra share edges with one another and form isolated groups; the Rb polyhedra share edges with one another and form isolated groups; the Tl polyhedra share edges and faces with one another and form chains; the P polyhedra share corners with one another and form chains. All the bonds between cations and anions together form a three-dimensional network.

F3-1, one ordering of polymorph F3, as relaxed in r²SCAN+rVV10 with no U, in fractional coordinates:
P1; a 8.540, b 10.357, c 11.578, α 84.3, β 84.4, γ 81.8
K 0.690 0.567 0.958
K 0.656 0.434 0.690
K 0.359 0.568 0.290
K 0.327 0.433 0.021
Rb 0.753 0.109 0.503
Rb 0.587 0.894 0.165
Rb 0.243 0.895 0.498
Rb 0.913 0.895 0.832
Tl 0.031 0.568 0.626
Tl 0.985 0.433 0.354
Tl 0.426 0.105 0.835
Tl 0.092 0.105 0.167
P 0.729 0.199 0.959
P 0.685 0.293 0.193
P 0.346 0.709 0.773
P 0.310 0.805 0.003
P 0.014 0.707 0.100
P 0.022 0.296 0.863
P 0.674 0.706 0.438
P 0.639 0.805 0.668
P 0.394 0.196 0.292
P 0.359 0.293 0.526
P 0.062 0.198 0.631
P 0.972 0.804 0.333
O 0.596 0.423 0.162
O 0.562 0.184 0.216
O 0.785 0.236 0.079
O 0.684 0.064 0.973
O 0.615 0.308 0.910
O 0.738 0.698 0.733
O 0.305 0.941 0.038
O 0.132 0.770 0.999
O 0.360 0.815 0.865
O 0.416 0.577 0.819
O 0.347 0.062 0.306
O 0.410 0.696 0.065
O 0.929 0.427 0.834
O 0.900 0.187 0.886
O 0.121 0.242 0.748
O 0.090 0.577 0.147
O 0.857 0.725 0.052
O 0.135 0.276 0.954
O 0.632 0.942 0.701
O 0.462 0.768 0.667
O 0.687 0.813 0.530
O 0.735 0.574 0.489
O 0.518 0.733 0.389
O 0.795 0.271 0.286
O 0.278 0.427 0.494
O 0.229 0.192 0.552
O 0.282 0.307 0.243
O 0.453 0.231 0.412
O 0.186 0.734 0.729
O 0.473 0.270 0.617
O 0.958 0.940 0.367
O 0.799 0.757 0.336
O 0.013 0.814 0.194
O 0.025 0.062 0.648
O 0.941 0.303 0.583
O 0.084 0.700 0.391
Rb has 8 O at 2.79–3.17 Å; K has 7 O at 2.68–3.02 Å; Tl has 7 or 8 O at 2.70–3.16 Å; P has 4 O at 1.48–1.63 Å.
By those neighbours, the Rb polyhedra share edges with one another and form chains; the K polyhedra share edges and faces with one another and form isolated groups; the Tl polyhedra share edges and faces with one another and form isolated groups; the P polyhedra share corners with one another and form chains. All the bonds between cations and anions together form a three-dimensional network.

F3-1576, an ordering of polymorph F3, as relaxed in r²SCAN+rVV10 with no U, in fractional coordinates:
P1; a 8.504, b 10.456, c 11.563, α 83.9, β 84.6, γ 81.2
K 0.694 0.567 0.961
K 0.364 0.570 0.291
Rb 0.316 0.431 0.020
Rb 0.988 0.435 0.353
K 0.578 0.897 0.163
Rb 0.246 0.897 0.498
K 0.090 0.103 0.171
Rb 0.911 0.897 0.832
Tl 0.650 0.432 0.684
Tl 0.029 0.567 0.632
Tl 0.761 0.106 0.503
Tl 0.424 0.103 0.837
P 0.726 0.193 0.962
P 0.693 0.284 0.194
P 0.347 0.714 0.774
P 0.311 0.809 0.005
P 0.011 0.717 0.103
P 0.020 0.285 0.865
P 0.676 0.718 0.433
P 0.639 0.810 0.668
P 0.397 0.189 0.292
P 0.357 0.288 0.524
P 0.061 0.196 0.629
P 0.973 0.814 0.332
O 0.608 0.417 0.167
O 0.566 0.181 0.216
O 0.792 0.227 0.079
O 0.682 0.060 0.978
O 0.609 0.303 0.916
O 0.745 0.704 0.731
O 0.302 0.943 0.040
O 0.133 0.772 0.000
O 0.360 0.819 0.866
O 0.419 0.583 0.821
O 0.357 0.055 0.304
O 0.414 0.701 0.067
O 0.936 0.420 0.844
O 0.892 0.183 0.881
O 0.118 0.239 0.747
O 0.083 0.588 0.154
O 0.853 0.737 0.055
O 0.132 0.252 0.958
O 0.630 0.945 0.700
O 0.463 0.771 0.668
O 0.683 0.819 0.529
O 0.745 0.586 0.480
O 0.517 0.741 0.384
O 0.810 0.256 0.285
O 0.275 0.421 0.489
O 0.228 0.187 0.551
O 0.279 0.297 0.244
O 0.454 0.225 0.412
O 0.186 0.738 0.730
O 0.469 0.266 0.618
O 0.967 0.948 0.366
O 0.795 0.778 0.332
O 0.016 0.826 0.193
O 0.022 0.061 0.647
O 0.941 0.302 0.579
O 0.079 0.706 0.392
Rb has 7 or 8 O at 2.78–3.17 Å; K has 7 or 8 O at 2.72–3.16 Å; Tl has 7 or 8 O at 2.70–3.19 Å; P has 4 O at 1.48–1.63 Å.
By those neighbours, the Rb polyhedra share corners and edges with one another and form isolated groups; the K polyhedra share corners and edges with one another and form chains; the Tl polyhedra share corners, edges and faces with one another and form isolated groups; the P polyhedra share corners with one another and form chains. All the bonds between cations and anions together form a three-dimensional network.

A calculation below may use another cell or other axes, or relax the structure again.

## Charges and bonding of KRbTlP3O9 in polymorph F3

Values are weighted means over 3 orderings of this polymorph, ordering F3-880 (P1) (50%), ordering F3-243 (P1) (35%) and ordering F3-1 (P1) (8%), which together stand for 93% of its weight at 300 K. Each one's share includes the orderings that it stands for, which have no DFT of their own.

Bader's analysis divides space at the surfaces across which the electron density has no gradient, so that each nucleus has a basin. The basins were found in the density of all electrons, rebuilt from the projector-augmented waves, with the weights of Yu and Trinkle in critic2. The smooth valence density was then added up in them, since a grid can't resolve the cusps at the nuclei.

### Ordering F3-880 (P1)

The cell has 60 atoms, and these vectors in Å, which fix the axes x, y and z and all fractional coordinates: a₁ = (8.4769, 0.0011, -0.0468); a₂ = (1.6104, 10.3891, -0.0473); a₃ = (1.0792, 1.1142, 11.4063). The density is that of r²SCAN+rVV10 in VASP at 600 eV, on a 2×2×2 mesh of k-points, and is tabulated on a grid of 128×160×180 points.

```
       N       E                     dE             d eps       ncg     rms          rms(c)
DAV:   1    -0.759512557505E+03   -0.75951E+03   -0.13627E+01  6176   0.189E+01    0.654E+00
DAV:   2    -0.759380008004E+03    0.13255E+00   -0.16919E+00  7088   0.645E+00    0.379E+00
DAV:   3    -0.759357462648E+03    0.22545E-01   -0.35511E-01  8032   0.255E+00    0.338E+00
DAV:   4    -0.759358844759E+03   -0.13821E-02   -0.82230E-02  8192   0.135E+00    0.235E+00
DAV:   5    -0.759354917771E+03    0.39270E-02   -0.20102E-02  8024   0.780E-01    0.102E+00
DAV:   6    -0.759353666451E+03    0.12513E-02   -0.52631E-03  8120   0.308E-01    0.491E-01
DAV:   7    -0.759353340234E+03    0.32622E-03   -0.17854E-03  8304   0.184E-01    0.279E-01
DAV:   8    -0.759353049199E+03    0.29103E-03   -0.52105E-04  7912   0.183E-01    0.520E-02
DAV:   9    -0.759353072616E+03   -0.23417E-04   -0.57764E-04  7424   0.969E-02    0.478E-02
DAV:  10    -0.759353015748E+03    0.56867E-04   -0.15785E-04  6176   0.603E-02    0.288E-02
DAV:  11    -0.759353006395E+03    0.93529E-05   -0.40377E-05  3824   0.405E-02
   1 F= -.75935301E+03 E0= -.75935301E+03  d E =-.797500E-35
```

This is critic2's table, with the atoms in order of atomic number. Volumes are in bohr³, each of 0.14818 Å³. The last column has the valence electrons in each basin, and the columns cp, ncp and mult, which label the sites, aren't used. Nor are Pop and Lap, the sums of the whole density and its Laplacian, which the cusps spoil.

```
* Integrated atomic properties
# Integrable properties 1 to 4
# Id   cp   ncp   Name  Z   mult     Volume            Pop             Lap          electrons
  1    1    1      O    8   --   1.41346943E+02  9.48432226E+00  4.60155782E-02  7.51270118E+00
  2    2    2      O    8   --   1.04739795E+02  9.60777689E+00 -4.90746207E-01  7.57091537E+00
  3    3    3      O    8   --   1.04755063E+02  9.59537058E+00 -3.73789008E-01  7.57782859E+00
  4    4    4      O    8   --   1.28840930E+02  9.49931340E+00 -1.22933964E+00  7.50298396E+00
  5    5    5      O    8   --   1.18946758E+02  9.53242248E+00  4.23851381E-02  7.50398731E+00
  6    6    6      O    8   --   1.23292850E+02  9.50234506E+00  3.50759472E-01  7.50329108E+00
  7    7    7      O    8   --   1.33327442E+02  9.48789133E+00 -5.71060835E-02  7.50800831E+00
  8    8    8      O    8   --   1.03320645E+02  9.56461090E+00  6.37652850E-01  7.57325925E+00
  9    9    9      O    8   --   1.02564840E+02  9.59650053E+00  3.10640583E+00  7.57815366E+00
  10   10   10     O    8   --   1.32020993E+02  9.49485779E+00  1.84724931E-01  7.50500278E+00
  11   11   11     O    8   --   1.36287106E+02  9.49257862E+00 -9.56973960E-01  7.51227575E+00
  12   12   12     O    8   --   1.27281818E+02  9.53501045E+00 -1.55707006E-02  7.51408784E+00
  13   13   13     O    8   --   1.35138265E+02  9.52169626E+00 -1.09752068E-01  7.50264761E+00
  14   14   14     O    8   --   1.05600529E+02  9.58014087E+00  3.58568695E-01  7.57011067E+00
  15   15   15     O    8   --   9.75225578E+01  9.56382643E+00 -8.86423387E-02  7.58173445E+00
  16   16   16     O    8   --   1.36123056E+02  9.57773555E+00 -8.15767688E-02  7.51263046E+00
  17   17   17     O    8   --   1.47357107E+02  9.50975658E+00  1.48208255E-01  7.51313787E+00
  18   18   18     O    8   --   1.36550294E+02  9.49890018E+00 -2.24667652E-02  7.50565667E+00
  19   19   19     O    8   --   1.25172589E+02  9.48132201E+00 -6.91119100E-01  7.49895492E+00
  20   20   20     O    8   --   1.02121799E+02  9.57803342E+00  2.30536801E-01  7.57063997E+00
  21   21   21     O    8   --   1.02936772E+02  9.60125211E+00  1.08329340E-01  7.58004510E+00
  22   22   22     O    8   --   1.33968766E+02  9.49763066E+00  3.02090552E-01  7.50522916E+00
  23   23   23     O    8   --   1.39511284E+02  9.51799341E+00  1.67823814E-01  7.51137978E+00
  24   24   24     O    8   --   1.36097817E+02  9.55038064E+00 -9.77484524E-02  7.50603586E+00
  25   25   25     O    8   --   1.29336770E+02  9.53827858E+00 -8.30435937E-02  7.50527829E+00
  26   26   26     O    8   --   1.05799060E+02  9.60972692E+00 -7.07063401E-02  7.56874966E+00
  27   27   27     O    8   --   1.26904399E+02  9.50573453E+00 -2.76341544E-01  7.51439773E+00
  28   28   28     O    8   --   1.00791501E+02  9.56824451E+00 -3.14205669E-01  7.58016151E+00
  29   29   29     O    8   --   1.34969935E+02  9.50120978E+00  1.16711528E-01  7.50261188E+00
  30   30   30     O    8   --   1.26307753E+02  9.50516814E+00  3.27598537E-01  7.49477750E+00
  31   31   31     O    8   --   1.30929255E+02  9.53070353E+00 -1.54748113E+00  7.50665778E+00
  32   32   32     O    8   --   1.01505474E+02  9.57315367E+00  1.29520695E+00  7.57462669E+00
  33   33   33     O    8   --   1.08857493E+02  9.54613176E+00  1.14862390E+00  7.57560991E+00
  34   34   34     O    8   --   1.31426640E+02  9.50918467E+00 -1.14397032E-01  7.50405969E+00
  35   35   35     O    8   --   1.17174790E+02  9.46753777E+00  1.85744595E+00  7.50042240E+00
  36   36   36     O    8   --   1.26236093E+02  9.47986316E+00  2.48693864E-01  7.50731664E+00
  37   37   37     P    15  --   2.19022256E+01  1.17486262E+01  1.73032115E+00  1.28803867E+00
  38   38   38     P    15  --   2.26479388E+01  1.10129411E+01 -1.47458352E-01  1.29635210E+00
  39   39   39     P    15  --   2.23710769E+01  1.13210550E+01 -3.01626103E-01  1.29362500E+00
  40   40   40     P    15  --   2.22395367E+01  1.10839007E+01 -7.35963845E-01  1.29229901E+00
  41   41   41     P    15  --   2.25869856E+01  1.11700783E+01 -1.97048063E-01  1.29522311E+00
  42   42   42     P    15  --   2.23460093E+01  1.09108985E+01  8.42479942E-02  1.29468236E+00
  43   43   43     P    15  --   2.23643697E+01  1.11445837E+01 -1.12239633E-01  1.29145032E+00
  44   44   44     P    15  --   2.21795372E+01  1.09634763E+01  5.23674009E-01  1.29142098E+00
  45   45   45     P    15  --   2.21362539E+01  1.18777148E+01  1.36657665E+00  1.29125856E+00
  46   46   46     P    15  --   2.22678969E+01  1.11198659E+01  1.43918683E-01  1.29422000E+00
  47   47   47     P    15  --   2.16980067E+01  1.09205472E+01  1.25921473E-01  1.28914027E+00
  48   48   48     P    15  --   2.25187186E+01  1.24842990E+01 -9.79276600E-01  1.29338211E+00
  49   49   49     K    19  --   1.40294074E+02  1.78329746E+01  1.79066022E-02  8.10644242E+00
  50   50   50     K    19  --   1.41585010E+02  1.77612833E+01 -4.99271099E-02  8.10433774E+00
  51   51   51     K    19  --   1.41283816E+02  1.74905887E+01  1.23184896E-02  8.10496261E+00
  52   52   52     K    19  --   1.40434385E+02  1.77321875E+01 -2.48660323E-01  8.10517389E+00
  53   53   53     Rb   37  --   1.85174096E+02  3.57397505E+01  3.46751198E-01  8.10074274E+00
  54   54   54     Rb   37  --   1.79739179E+02  3.45137343E+01 -2.23712709E-02  8.10279159E+00
  55   55   55     Rb   37  --   1.79046751E+02  3.45843575E+01 -2.00859926E-01  8.10470522E+00
  56   56   56     Rb   37  --   1.80438398E+02  3.53187566E+01  7.08556211E-01  8.10297844E+00
  57   57   57     Tl   81  --   2.06356354E+02  7.45805857E+01 -1.66179391E-01  1.41513436E+01
  58   58   58     Tl   81  --   2.10996219E+02  8.01463871E+01 -2.27045627E+00  1.41499047E+01
  59   59   59     Tl   81  --   2.09772275E+02  7.38603411E+01 -2.64430598E-01  1.41498505E+01
  60   60   60     Tl   81  --   2.07201700E+02  8.72937970E+01 -3.42047056E+00  1.41503071E+01
------------------------------------------------------------------------------------------------
  Sum                            6.78464599E+03  1.00581934E+03 -2.79678503E-11  4.08000000E+02
```

critic2 took 17.5 s, reading the grids included, with 16 threads (AMD EPYC).

The basins hold 408.000 of the cell's 408 valence electrons, and fill 1005.38 of its 1005.38 Å³. An atom's charge is the valence count that the calculation gives it, less the electrons N in its basin. Its radius is that of a sphere of the basin's volume.

| Site | Atoms | Fractional position | Valence | N | Charge (e) | Volume (Å³) | Radius (Å) |
| --- | --- | --- | --- | --- | --- | --- | --- |
| K1 | 1 | 0.693 0.567 0.960 | 9 | 8.106 | +0.894 | 20.79 | 1.71 |
| Rb1 | 1 | 0.375 0.567 0.296 | 9 | 8.101 | +0.899 | 27.44 | 1.87 |
| Rb2 | 1 | 0.316 0.434 0.015 | 9 | 8.103 | +0.897 | 26.63 | 1.85 |
| Rb3 | 1 | 0.984 0.435 0.353 | 9 | 8.105 | +0.895 | 26.53 | 1.85 |
| Rb4 | 1 | 0.578 0.901 0.164 | 9 | 8.103 | +0.897 | 26.74 | 1.86 |
| K2 | 1 | 0.244 0.901 0.497 | 9 | 8.104 | +0.896 | 20.98 | 1.71 |
| K3 | 1 | 0.090 0.103 0.171 | 9 | 8.105 | +0.895 | 20.94 | 1.71 |
| K4 | 1 | 0.915 0.898 0.831 | 9 | 8.105 | +0.895 | 20.81 | 1.71 |
| Tl1 | 1 | 0.652 0.432 0.685 | 15 | 14.151 | +0.849 | 30.58 | 1.94 |
| Tl2 | 1 | 0.029 0.570 0.635 | 15 | 14.150 | +0.850 | 31.27 | 1.95 |
| Tl3 | 1 | 0.764 0.103 0.502 | 15 | 14.150 | +0.850 | 31.09 | 1.95 |
| Tl4 | 1 | 0.423 0.099 0.834 | 15 | 14.150 | +0.850 | 30.70 | 1.94 |
| P1 | 1 | 0.728 0.188 0.957 | 5 | 1.288 | +3.712 | 3.25 | 0.92 |
| P2 | 1 | 0.695 0.277 0.192 | 5 | 1.296 | +3.704 | 3.36 | 0.93 |
| P3 | 1 | 0.343 0.723 0.765 | 5 | 1.294 | +3.706 | 3.32 | 0.92 |
| P4 | 1 | 0.303 0.809 0.001 | 5 | 1.292 | +3.708 | 3.30 | 0.92 |
| P5 | 1 | 0.006 0.716 0.100 | 5 | 1.295 | +3.705 | 3.35 | 0.93 |
| P6 | 1 | 0.021 0.285 0.865 | 5 | 1.295 | +3.705 | 3.31 | 0.92 |
| P7 | 1 | 0.677 0.723 0.440 | 5 | 1.292 | +3.708 | 3.31 | 0.92 |
| P8 | 1 | 0.645 0.811 0.675 | 5 | 1.291 | +3.709 | 3.29 | 0.92 |
| P9 | 1 | 0.392 0.194 0.295 | 5 | 1.291 | +3.709 | 3.28 | 0.92 |
| P10 | 1 | 0.357 0.286 0.529 | 5 | 1.294 | +3.706 | 3.30 | 0.92 |
| P11 | 1 | 0.065 0.190 0.630 | 5 | 1.289 | +3.711 | 3.22 | 0.92 |
| P12 | 1 | 0.977 0.812 0.332 | 5 | 1.293 | +3.707 | 3.34 | 0.93 |
| O1 | 1 | 0.615 0.411 0.159 | 6 | 7.513 | -1.513 | 20.95 | 1.71 |
| O2 | 1 | 0.562 0.180 0.218 | 6 | 7.571 | -1.571 | 15.52 | 1.55 |
| O3 | 1 | 0.791 0.214 0.079 | 6 | 7.578 | -1.578 | 15.52 | 1.55 |
| O4 | 1 | 0.686 0.055 0.965 | 6 | 7.503 | -1.503 | 19.09 | 1.66 |
| O5 | 1 | 0.609 0.299 0.914 | 6 | 7.504 | -1.504 | 17.63 | 1.61 |
| O6 | 1 | 0.740 0.702 0.743 | 6 | 7.503 | -1.503 | 18.27 | 1.63 |
| O7 | 1 | 0.292 0.941 0.040 | 6 | 7.508 | -1.508 | 19.76 | 1.68 |
| O8 | 1 | 0.126 0.771 0.996 | 6 | 7.573 | -1.573 | 15.31 | 1.54 |
| O9 | 1 | 0.351 0.823 0.862 | 6 | 7.578 | -1.578 | 15.20 | 1.54 |
| O10 | 1 | 0.409 0.590 0.811 | 6 | 7.505 | -1.505 | 19.56 | 1.67 |
| O11 | 1 | 0.347 0.062 0.314 | 6 | 7.512 | -1.512 | 20.20 | 1.69 |
| O12 | 1 | 0.410 0.700 0.061 | 6 | 7.514 | -1.514 | 18.86 | 1.65 |
| O13 | 1 | 0.935 0.419 0.843 | 6 | 7.503 | -1.503 | 20.03 | 1.68 |
| O14 | 1 | 0.894 0.182 0.878 | 6 | 7.570 | -1.570 | 15.65 | 1.55 |
| O15 | 1 | 0.119 0.240 0.746 | 6 | 7.582 | -1.582 | 14.45 | 1.51 |
| O16 | 1 | 0.076 0.587 0.151 | 6 | 7.513 | -1.513 | 20.17 | 1.69 |
| O17 | 1 | 0.847 0.738 0.051 | 6 | 7.513 | -1.513 | 21.84 | 1.73 |
| O18 | 1 | 0.133 0.253 0.959 | 6 | 7.506 | -1.506 | 20.23 | 1.69 |
| O19 | 1 | 0.644 0.945 0.708 | 6 | 7.499 | -1.499 | 18.55 | 1.64 |
| O20 | 1 | 0.465 0.782 0.666 | 6 | 7.571 | -1.571 | 15.13 | 1.53 |
| O21 | 1 | 0.703 0.817 0.538 | 6 | 7.580 | -1.580 | 15.25 | 1.54 |
| O22 | 1 | 0.739 0.587 0.480 | 6 | 7.505 | -1.505 | 19.85 | 1.68 |
| O23 | 1 | 0.514 0.757 0.397 | 6 | 7.511 | -1.511 | 20.67 | 1.70 |
| O24 | 1 | 0.811 0.252 0.284 | 6 | 7.506 | -1.506 | 20.17 | 1.69 |
| O25 | 1 | 0.267 0.417 0.501 | 6 | 7.505 | -1.505 | 19.17 | 1.66 |
| O26 | 1 | 0.234 0.181 0.554 | 6 | 7.569 | -1.569 | 15.68 | 1.55 |
| O27 | 1 | 0.277 0.301 0.243 | 6 | 7.514 | -1.514 | 18.81 | 1.65 |
| O28 | 1 | 0.454 0.234 0.413 | 6 | 7.580 | -1.580 | 14.94 | 1.53 |
| O29 | 1 | 0.184 0.751 0.716 | 6 | 7.503 | -1.503 | 20.00 | 1.68 |
| O30 | 1 | 0.473 0.263 0.621 | 6 | 7.495 | -1.495 | 18.72 | 1.65 |
| O31 | 1 | 0.977 0.946 0.365 | 6 | 7.507 | -1.507 | 19.40 | 1.67 |
| O32 | 1 | 0.796 0.780 0.336 | 6 | 7.575 | -1.575 | 15.04 | 1.53 |
| O33 | 1 | 0.013 0.823 0.192 | 6 | 7.576 | -1.576 | 16.13 | 1.57 |
| O34 | 1 | 0.030 0.054 0.652 | 6 | 7.504 | -1.504 | 19.48 | 1.67 |
| O35 | 1 | 0.943 0.290 0.575 | 6 | 7.500 | -1.500 | 17.36 | 1.61 |
| O36 | 1 | 0.081 0.704 0.393 | 6 | 7.507 | -1.507 | 18.71 | 1.65 |

For an error bar the charges were found again in r²SCAN with lighter settings: 500 eV, a 1×1×1 mesh, a grid of 100×128×144 points and no rVV10.

```
* Integrated atomic properties
# Integrable properties 1 to 4
# Id   cp   ncp   Name  Z   mult     Volume            Pop             Lap          electrons
  1    1    1      O    8   --   1.41199840E+02  9.43464522E+00  2.99932976E-02  7.50406361E+00
  2    2    2      O    8   --   1.04567149E+02  9.58012507E+00  4.70795316E-01  7.56357786E+00
  3    3    3      O    8   --   1.04616458E+02  9.54100215E+00  6.20073423E-01  7.57277157E+00
  4    4    4      O    8   --   1.28673610E+02  9.51274934E+00 -5.01599069E-01  7.49513958E+00
  5    5    5      O    8   --   1.18769480E+02  9.51131850E+00  2.13544043E-02  7.49530525E+00
  6    6    6      O    8   --   1.23120318E+02  9.92784289E+00  5.53007522E-01  7.49520054E+00
  7    7    7      O    8   --   1.33272877E+02  9.47103594E+00 -3.76687474E-01  7.50060764E+00
  8    8    8      O    8   --   1.03033608E+02  9.48287595E+00 -2.05989522E-01  7.56602387E+00
  9    9    9      O    8   --   1.02627341E+02  9.60378179E+00 -1.12923001E+00  7.57262791E+00
  10   10   10     O    8   --   1.31975643E+02  9.48731687E+00  3.68283777E-02  7.49669435E+00
  11   11   11     O    8   --   1.36133049E+02  9.56566779E+00  2.14984720E-01  7.50479248E+00
  12   12   12     O    8   --   1.26988139E+02  9.51493775E+00 -4.13685343E-02  7.50649073E+00
  13   13   13     O    8   --   1.34867758E+02  9.39514276E+00  4.61793437E-02  7.49422406E+00
  14   14   14     O    8   --   1.05566826E+02  9.47610236E+00  3.41896968E-02  7.56275459E+00
  15   15   15     O    8   --   9.75395524E+01  9.57897689E+00  1.18680714E-01  7.57669759E+00
  16   16   16     O    8   --   1.36097677E+02  9.49140014E+00  8.60124878E-02  7.50447081E+00
  17   17   17     O    8   --   1.46830591E+02  9.41824269E+00 -1.96141712E-01  7.50534398E+00
  18   18   18     O    8   --   1.36286344E+02  9.48794868E+00 -1.13790778E-01  7.49751793E+00
  19   19   19     O    8   --   1.25115167E+02  9.54995874E+00 -4.73123721E-01  7.49205992E+00
  20   20   20     O    8   --   1.01852415E+02  9.55833633E+00  1.02686655E-01  7.56343045E+00
  21   21   21     O    8   --   1.02959209E+02  9.49314235E+00 -5.12935778E-01  7.57459147E+00
  22   22   22     O    8   --   1.33901340E+02  9.79636199E+00 -6.15159388E-02  7.49645665E+00
  23   23   23     O    8   --   1.39003101E+02  9.48237536E+00 -1.16700921E-01  7.50328196E+00
  24   24   24     O    8   --   1.35674548E+02  9.66319380E+00  3.34263001E-02  7.49824754E+00
  25   25   25     O    8   --   1.29203385E+02  9.44271797E+00 -2.35464092E-01  7.49649280E+00
  26   26   26     O    8   --   1.05777671E+02  9.53601607E+00 -3.59806383E-02  7.56161167E+00
  27   27   27     O    8   --   1.26791481E+02  9.47704638E+00 -1.17852506E-01  7.50640212E+00
  28   28   28     O    8   --   1.00740247E+02  9.52199602E+00  7.24612917E-02  7.57520733E+00
  29   29   29     O    8   --   1.34740695E+02  9.51138292E+00 -6.86615609E-01  7.49579241E+00
  30   30   30     O    8   --   1.25846253E+02  9.41088638E+00 -1.67233534E-01  7.48590593E+00
  31   31   31     O    8   --   1.30820056E+02  9.48485220E+00 -6.61174246E-01  7.49959760E+00
  32   32   32     O    8   --   1.01369270E+02  9.50418822E+00  8.13690237E-01  7.56724916E+00
  33   33   33     O    8   --   1.08918924E+02  9.51490213E+00  6.47244843E-01  7.57009491E+00
  34   34   34     O    8   --   1.31394586E+02  9.89457214E+00 -5.13517231E-01  7.49638936E+00
  35   35   35     O    8   --   1.16956835E+02  9.54806573E+00 -2.30564036E-01  7.49154580E+00
  36   36   36     O    8   --   1.26101738E+02  9.54194297E+00 -1.02960915E-01  7.49971440E+00
  37   37   37     P    15  --   2.23620473E+01  1.16399532E+01 -3.53620409E-01  1.31187635E+00
  38   38   38     P    15  --   2.30460261E+01  1.05611298E+01  6.09804709E-02  1.31938707E+00
  39   39   39     P    15  --   2.27192857E+01  1.08722102E+01  3.22230038E-01  1.31567615E+00
  40   40   40     P    15  --   2.27291739E+01  1.07775080E+01  4.17615990E-01  1.31592267E+00
  41   41   41     P    15  --   2.29633012E+01  1.06355720E+01 -1.05206826E-01  1.31773191E+00
  42   42   42     P    15  --   2.27309489E+01  1.07886262E+01  9.83130681E-02  1.31786767E+00
  43   43   43     P    15  --   2.27512520E+01  1.07527352E+01  7.28132891E-02  1.31408588E+00
  44   44   44     P    15  --   2.26681583E+01  1.10088662E+01  2.42461403E-01  1.31504872E+00
  45   45   45     P    15  --   2.25737259E+01  1.09389604E+01 -3.56917950E-01  1.31447645E+00
  46   46   46     P    15  --   2.26502107E+01  1.08463140E+01  1.59829353E-01  1.31809314E+00
  47   47   47     P    15  --   2.21512503E+01  1.07629212E+01  7.65117761E-01  1.31310414E+00
  48   48   48     P    15  --   2.30329028E+01  1.16650413E+01 -1.18590890E+00  1.31740222E+00
  49   49   49     K    19  --   1.40477389E+02  1.75475732E+01  2.45543383E-02  8.10537117E+00
  50   50   50     K    19  --   1.41670866E+02  1.70117472E+01 -3.89231309E-03  8.10319536E+00
  51   51   51     K    19  --   1.41327638E+02  1.82621099E+01  7.07265489E-02  8.10388507E+00
  52   52   52     K    19  --   1.40385279E+02  1.72450499E+01  1.72485793E-01  8.10400532E+00
  53   53   53     Rb   37  --   1.85240305E+02  3.43519364E+01  2.29691666E-01  8.09933175E+00
  54   54   54     Rb   37  --   1.79812071E+02  3.44275183E+01  4.98117662E-02  8.10220331E+00
  55   55   55     Rb   37  --   1.79113855E+02  3.44486465E+01  2.25161119E-01  8.10413094E+00
  56   56   56     Rb   37  --   1.80494954E+02  3.45077541E+01 -1.80723825E-01  8.10185636E+00
  57   57   57     Tl   81  --   2.06524650E+02  7.47836701E+01 -4.22765522E-01  1.41507396E+01
  58   58   58     Tl   81  --   2.11007245E+02  7.74940489E+01  6.98422707E-02  1.41482610E+01
  59   59   59     Tl   81  --   2.09651559E+02  7.33101114E+01  7.69956050E-01  1.41488226E+01
  60   60   60     Tl   81  --   2.07005201E+02  7.75857297E+01  1.43643072E+00  1.41490724E+01
  61    --   --    ??   --  --   2.23518778E-01  8.07112097E-05 -1.48252169E-04  8.07016813E-05
------------------------------------------------------------------------------------------------
  Sum                            6.78464599E+03  9.85638865E+02  9.75517299E-12  4.08000004E+02
```

critic2 took 6.0 s, reading the grids included, with 16 threads (AMD EPYC).

Then they were found with those settings in the hybrid HSE06.

```
       N       E                     dE             d eps       ncg     rms          rms(c)
DAV:   1    -0.502079880085E+03   -0.50208E+03   -0.52994E+00   576   0.838E+00    0.686E+00
DAV:   2    -0.502138122270E+03   -0.58242E-01   -0.50125E-01   832   0.298E+00    0.865E+00
DAV:   3    -0.502136752710E+03    0.13696E-02   -0.68806E-02   880   0.958E-01    0.738E+00
DAV:   4    -0.502135456834E+03    0.12959E-02   -0.15859E-02   704   0.454E-01    0.574E+00
DAV:   5    -0.502134275050E+03    0.11818E-02   -0.37545E-03   368   0.222E-01    0.452E+00
DAV:   6    -0.502133479607E+03    0.79544E-03   -0.17023E-03   368   0.197E-01    0.345E+00
DAV:   7    -0.502133042059E+03    0.43755E-03   -0.11171E-03   304   0.174E-01    0.262E+00
DAV:   8    -0.502132827639E+03    0.21442E-03   -0.81268E-04   272   0.169E-01    0.196E+00
DAV:   9    -0.502132743123E+03    0.84516E-04   -0.72081E-04   272   0.164E-01    0.146E+00
DAV:  10    -0.502132726556E+03    0.16567E-04   -0.61273E-04   272   0.150E-01    0.109E+00
DAV:  11    -0.502132738494E+03   -0.11938E-04   -0.49431E-04   272   0.138E-01    0.812E-01
DAV:  12    -0.502132760996E+03   -0.22502E-04   -0.39190E-04   272   0.123E-01    0.603E-01
DAV:  13    -0.502132784331E+03   -0.23335E-04   -0.30296E-04   272   0.109E-01    0.445E-01
DAV:  14    -0.502132804673E+03   -0.20342E-04   -0.22944E-04   272   0.946E-02
   1 F= -.50213280E+03 E0= -.50213280E+03  d E =-.333162E-12
```

```
* Integrated atomic properties
# Integrable properties 1 to 4
# Id   cp   ncp   Name  Z   mult     Volume            Pop             Lap          electrons
  1    1    1      O    8   --   1.41190714E+02  9.43410550E+00  2.57371254E-02  7.50332123E+00
  2    2    2      O    8   --   1.04600923E+02  9.57564331E+00  4.75573814E-01  7.55905173E+00
  3    3    3      O    8   --   1.04506656E+02  9.53614314E+00  6.08129849E-01  7.56782170E+00
  4    4    4      O    8   --   1.28729352E+02  9.51477617E+00 -4.86625853E-01  7.49700167E+00
  5    5    5      O    8   --   1.18893376E+02  9.51534879E+00  6.10454614E-02  7.49923066E+00
  6    6    6      O    8   --   1.23220246E+02  9.93131619E+00  6.18084086E-01  7.49874074E+00
  7    7    7      O    8   --   1.33324986E+02  9.47229645E+00 -4.24859098E-01  7.50165010E+00
  8    8    8      O    8   --   1.02986986E+02  9.47801893E+00 -2.00706074E-01  7.56105590E+00
  9    9    9      O    8   --   1.02692805E+02  9.60043466E+00 -1.00678428E+00  7.56930876E+00
  10   10   10     O    8   --   1.32153698E+02  9.48984199E+00  3.17971895E-02  7.49922835E+00
  11   11   11     O    8   --   1.36049810E+02  9.56460465E+00  2.25803943E-01  7.50361093E+00
  12   12   12     O    8   --   1.26857097E+02  9.51446264E+00 -4.45596854E-02  7.50578780E+00
  13   13   13     O    8   --   1.35124329E+02  9.39941989E+00  4.30434845E-02  7.49841032E+00
  14   14   14     O    8   --   1.05613905E+02  9.47169296E+00  4.10009860E-02  7.55835569E+00
  15   15   15     O    8   --   9.75739995E+01  9.57602589E+00  1.18125571E-01  7.57381668E+00
  16   16   16     O    8   --   1.36283971E+02  9.49078665E+00  7.66372076E-02  7.50364214E+00
  17   17   17     O    8   --   1.46680743E+02  9.41692836E+00 -1.77461863E-01  7.50377786E+00
  18   18   18     O    8   --   1.36265677E+02  9.48892178E+00 -1.08121559E-01  7.49832431E+00
  19   19   19     O    8   --   1.25284219E+02  9.55387726E+00 -4.70655285E-01  7.49604830E+00
  20   20   20     O    8   --   1.01814124E+02  9.55383315E+00  1.05012525E-01  7.55900239E+00
  21   21   21     O    8   --   1.03049820E+02  9.48988901E+00 -4.52027436E-01  7.57137095E+00
  22   22   22     O    8   --   1.34175992E+02  9.80046735E+00 -6.80646882E-02  7.50066862E+00
  23   23   23     O    8   --   1.38830495E+02  9.48131970E+00 -1.18352700E-01  7.50214256E+00
  24   24   24     O    8   --   1.35616628E+02  9.66417852E+00  4.06850189E-02  7.49915385E+00
  25   25   25     O    8   --   1.29383484E+02  9.44518820E+00 -2.35267824E-01  7.49900199E+00
  26   26   26     O    8   --   1.05822293E+02  9.53167884E+00 -3.83484159E-02  7.55736653E+00
  27   27   27     O    8   --   1.26669347E+02  9.47646849E+00 -1.10286562E-01  7.50561558E+00
  28   28   28     O    8   --   1.00740060E+02  9.51872214E+00  7.15140208E-02  7.57194295E+00
  29   29   29     O    8   --   1.34761725E+02  9.51327848E+00 -6.97967812E-01  7.49770602E+00
  30   30   30     O    8   --   1.26093203E+02  9.41699556E+00 -1.60348233E-01  7.49212258E+00
  31   31   31     O    8   --   1.30857747E+02  9.48639311E+00 -6.32920561E-01  7.50100372E+00
  32   32   32     O    8   --   1.01321920E+02  9.49948571E+00  8.23476377E-01  7.56249751E+00
  33   33   33     O    8   --   1.08925733E+02  9.51042669E+00  6.61682827E-01  7.56550677E+00
  34   34   34     O    8   --   1.31467365E+02  9.89636715E+00 -5.08953184E-01  7.49832951E+00
  35   35   35     O    8   --   1.17170508E+02  9.55392806E+00 -2.68113820E-02  7.49738840E+00
  36   36   36     O    8   --   1.26120548E+02  9.54371999E+00 -1.04557482E-01  7.50139121E+00
  37   37   37     P    15  --   2.23252345E+01  1.16499361E+01 -3.58635042E-01  1.32175243E+00
  38   38   38     P    15  --   2.29884425E+01  1.05706315E+01  5.91004315E-02  1.32878590E+00
  39   39   39     P    15  --   2.26678860E+01  1.08817506E+01  3.12576878E-01  1.32516073E+00
  40   40   40     P    15  --   2.26825492E+01  1.07870421E+01  4.04033365E-01  1.32534185E+00
  41   41   41     P    15  --   2.29024487E+01  1.06448697E+01 -1.02748819E-01  1.32690643E+00
  42   42   42     P    15  --   2.26846593E+01  1.07983679E+01  9.87111464E-02  1.32755195E+00
  43   43   43     P    15  --   2.26982128E+01  1.07622310E+01  6.68526083E-02  1.32348935E+00
  44   44   44     P    15  --   2.26316652E+01  1.10187719E+01  2.15631615E-01  1.32489021E+00
  45   45   45     P    15  --   2.25332199E+01  1.09487072E+01 -3.66196405E-01  1.32409620E+00
  46   46   46     P    15  --   2.26113155E+01  1.08562566E+01  1.53317450E-01  1.32799818E+00
  47   47   47     P    15  --   2.21235111E+01  1.07729346E+01  7.65123499E-01  1.32307997E+00
  48   48   48     P    15  --   2.29844286E+01  1.16746416E+01 -1.22264122E+00  1.32689629E+00
  49   49   49     K    19  --   1.40667070E+02  1.75454772E+01 -1.38405782E-02  8.10330162E+00
  50   50   50     K    19  --   1.41950283E+02  1.70093520E+01  1.31412859E-03  8.10099392E+00
  51   51   51     K    19  --   1.41559485E+02  1.82597574E+01  6.42250240E-02  8.10147532E+00
  52   52   52     K    19  --   1.40643182E+02  1.72426521E+01  1.77926971E-01  8.10172918E+00
  53   53   53     Rb   37  --   1.85575844E+02  3.43498236E+01  2.15684942E-01  8.09696346E+00
  54   54   54     Rb   37  --   1.80055393E+02  3.44253083E+01  5.12070782E-02  8.09978867E+00
  55   55   55     Rb   37  --   1.79349648E+02  3.44466174E+01  2.21297721E-01  8.10191221E+00
  56   56   56     Rb   37  --   1.80739509E+02  3.45051404E+01 -1.00894078E-01  8.09900731E+00
  57   57   57     Tl   81  --   2.05800033E+02  7.47608402E+01 -4.59418780E-01  1.41289946E+01
  58   58   58     Tl   81  --   2.10268036E+02  7.74709675E+01 -1.71822098E-01  1.41262236E+01
  59   59   59     Tl   81  --   2.08963937E+02  7.32868007E+01  7.32923814E-01  1.41264296E+01
  60   60   60     Tl   81  --   2.06284513E+02  7.75626324E+01  1.30296940E+00  1.41268065E+01
  61    --   --    ??   --  --   1.01003647E-01  3.19126772E-05 -3.68568155E-04  3.23485140E-05
------------------------------------------------------------------------------------------------
  Sum                            6.78464599E+03  9.85638527E+02  8.63855970E-14  4.08000004E+02
```

The error bar is the root of the sum of the squares of the two changes in each element's mean. It covers the settings and the choice between these two functionals, and not the choice of how to divide space.

| Element | First run (e) | Lighter settings (e) | HSE06 (e) | ± |
| --- | --- | --- | --- | --- |
| Rb | +0.897 | +0.898 | +0.901 | 0.003 |
| K | +0.895 | +0.896 | +0.898 | 0.003 |
| Tl | +0.850 | +0.851 | +0.873 | 0.022 |
| P | +3.707 | +3.684 | +3.674 | 0.025 |
| O | -1.529 | -1.522 | -1.522 | 0.007 |

Hirshfeld's rule divides space otherwise. It shares the density at each point among the atoms in proportion to their free, neutral densities, and usually gives smaller charges. Here it was applied to the smooth valence density of the first run.

```
* Integrated atomic properties
# Integrable properties 1 to 4
# Id   cp   ncp   Name  Z   mult     Volume            Pop             Lap          electrons
  1    1    1      O    8   --   7.51702967E+01  8.30179454E+00 -2.34807528E+00  6.31965367E+00
  2    2    2      O    8   --   5.88707423E+01  8.21396779E+00 -3.02050999E+00  6.16527203E+00
  3    3    3      O    8   --   5.82789312E+01  8.19125584E+00 -3.02166171E+00  6.16165612E+00
  4    4    4      O    8   --   7.23565453E+01  8.32707996E+00 -2.33778354E+00  6.31991064E+00
  5    5    5      O    8   --   6.96751013E+01  8.35073863E+00 -2.37829635E+00  6.31170452E+00
  6    6    6      O    8   --   7.06450064E+01  8.32289858E+00 -2.36654859E+00  6.31339903E+00
  7    7    7      O    8   --   7.39037905E+01  8.31507440E+00 -2.31981339E+00  6.32444833E+00
  8    8    8      O    8   --   5.81596535E+01  8.16799990E+00 -3.01609504E+00  6.16474208E+00
  9    9    9      O    8   --   5.73902104E+01  8.19063424E+00 -3.02677825E+00  6.15995187E+00
  10   10   10     O    8   --   7.35692633E+01  8.31871365E+00 -2.34123262E+00  6.31799819E+00
  11   11   11     O    8   --   7.53659437E+01  8.31890920E+00 -2.30466168E+00  6.32813486E+00
  12   12   12     O    8   --   7.23341609E+01  8.34896926E+00 -2.39163950E+00  6.31792024E+00
  13   13   13     O    8   --   7.32386648E+01  8.34681400E+00 -2.34605872E+00  6.31699655E+00
  14   14   14     O    8   --   5.93251048E+01  8.18486779E+00 -2.99631466E+00  6.16276146E+00
  15   15   15     O    8   --   5.64689968E+01  8.16219794E+00 -3.01708891E+00  6.16751522E+00
  16   16   16     O    8   --   7.36746387E+01  8.39679677E+00 -2.36375293E+00  6.32093018E+00
  17   17   17     O    8   --   7.72212005E+01  8.33296510E+00 -2.32854816E+00  6.32585421E+00
  18   18   18     O    8   --   7.50944450E+01  8.33193742E+00 -2.30476055E+00  6.32785634E+00
  19   19   19     O    8   --   7.07751629E+01  8.30966485E+00 -2.34792366E+00  6.31609340E+00
  20   20   20     O    8   --   5.84879202E+01  8.18696090E+00 -2.99269749E+00  6.16747036E+00
  21   21   21     O    8   --   5.78008440E+01  8.19783327E+00 -3.01404296E+00  6.16415527E+00
  22   22   22     O    8   --   7.30457179E+01  8.32308281E+00 -2.34447410E+00  6.31967449E+00
  23   23   23     O    8   --   7.62350872E+01  8.34944984E+00 -2.31412229E+00  6.33228300E+00
  24   24   24     O    8   --   7.38933729E+01  8.37840777E+00 -2.34724373E+00  6.32321538E+00
  25   25   25     O    8   --   7.27557801E+01  8.36532591E+00 -2.34588837E+00  6.32137530E+00
  26   26   26     O    8   --   5.96367943E+01  8.21776617E+00 -3.00171271E+00  6.16479819E+00
  27   27   27     O    8   --   7.21076112E+01  8.31923717E+00 -2.37928467E+00  6.31767322E+00
  28   28   28     O    8   --   5.71674601E+01  8.16374518E+00 -3.02100679E+00  6.16328787E+00
  29   29   29     O    8   --   7.41058496E+01  8.32863487E+00 -2.34024303E+00  6.31931468E+00
  30   30   30     O    8   --   7.08529561E+01  8.33700372E+00 -2.35130443E+00  6.31514982E+00
  31   31   31     O    8   --   7.25645731E+01  8.35429264E+00 -2.34999448E+00  6.31949785E+00
  32   32   32     O    8   --   5.75722790E+01  8.17982516E+00 -3.01372904E+00  6.16910119E+00
  33   33   33     O    8   --   5.94911857E+01  8.14008911E+00 -3.01297906E+00  6.15763070E+00
  34   34   34     O    8   --   7.47293926E+01  8.34313857E+00 -2.29401755E+00  6.32737089E+00
  35   35   35     O    8   --   6.90092026E+01  8.29503903E+00 -2.35768314E+00  6.31720927E+00
  36   36   36     O    8   --   7.20224114E+01  8.29725012E+00 -2.35884557E+00  6.31430109E+00
  37   37   37     P    15  --   1.13683150E+02  1.49864344E+01  5.82178175E+00  4.56233248E+00
  38   38   38     P    15  --   1.20992220E+02  1.42303136E+01  5.81311752E+00  4.55085656E+00
  39   39   39     P    15  --   1.19960350E+02  1.45492422E+01  5.84204866E+00  4.55813524E+00
  40   40   40     P    15  --   1.14395266E+02  1.43152633E+01  5.80502835E+00  4.56130028E+00
  41   41   41     P    15  --   1.21521156E+02  1.43864644E+01  5.77725756E+00  4.54928914E+00
  42   42   42     P    15  --   1.19299607E+02  1.41426286E+01  5.85486995E+00  4.56239437E+00
  43   43   43     P    15  --   1.20004744E+02  1.43792338E+01  5.85021535E+00  4.56273918E+00
  44   44   44     P    15  --   1.14200401E+02  1.42041024E+01  5.86998458E+00  4.56849038E+00
  45   45   45     P    15  --   1.15684747E+02  1.51117201E+01  5.79539820E+00  4.56316082E+00
  46   46   46     P    15  --   1.19312635E+02  1.43561725E+01  5.88065457E+00  4.56602746E+00
  47   47   47     P    15  --   1.12454486E+02  1.41687958E+01  5.88618022E+00  4.57315586E+00
  48   48   48     P    15  --   1.16032515E+02  1.57136082E+01  5.79403700E+00  4.56034602E+00
  49   49   49     K    19  --   2.21315845E+02  1.84203622E+01  2.02754266E+00  8.68513726E+00
  50   50   50     K    19  --   2.26907287E+02  1.83518579E+01  2.06564823E+00  8.68646689E+00
  51   51   51     K    19  --   2.24862023E+02  1.80671438E+01  2.01741960E+00  8.67362519E+00
  52   52   52     K    19  --   2.23667365E+02  1.83255653E+01  2.08545908E+00  8.68968135E+00
  53   53   53     Rb   37  --   2.59936044E+02  3.62932444E+01  2.02474005E+00  8.64929442E+00
  54   54   54     Rb   37  --   2.55275494E+02  3.50847263E+01  2.10270137E+00  8.66857023E+00
  55   55   55     Rb   37  --   2.53461707E+02  3.51643449E+01  2.12527436E+00  8.67777267E+00
  56   56   56     Rb   37  --   2.57100489E+02  3.58768063E+01  2.08049834E+00  8.65545286E+00
  57   57   57     Tl   81  --   2.49036076E+02  7.49906008E+01  1.49848217E+00  1.45656632E+01
  58   58   58     Tl   81  --   2.51960759E+02  8.05303438E+01  1.40204216E+00  1.45389590E+01
  59   59   59     Tl   81  --   2.51681819E+02  7.42609978E+01  1.48945258E+00  1.45548192E+01
  60   60   60     Tl   81  --   2.48903512E+02  8.76990011E+01  1.50697863E+00  1.45600229E+01
------------------------------------------------------------------------------------------------
  Sum                            6.78464599E+03  1.00581934E+03 -1.72233117E-10  4.08000000E+02
```

critic2 took 31.3 s, reading the grids included, with 16 threads (AMD EPYC).

| Element | Valence | Mean N | Hirshfeld charge (e) | Bader charge (e) |
| --- | --- | --- | --- | --- |
| Rb | 9 | 8.663 | +0.337 | +0.897 |
| K | 9 | 8.684 | +0.316 | +0.895 |
| Tl | 15 | 14.555 | +0.445 | +0.850 |
| P | 5 | 4.562 | +0.438 | +3.707 |
| O | 6 | 6.268 | -0.268 | -1.529 |

The nominal charges are oxidation states that were assumed with the composition, and not calculated, so they need not be this structure's. Against them the mean Bader charges are Rb +0.90 for +1 (90%), K +0.89 for +1 (89%), Tl +0.85 for +1 (85%), P +3.71 for +5 (74%) and O -1.53 for -2 (76%).

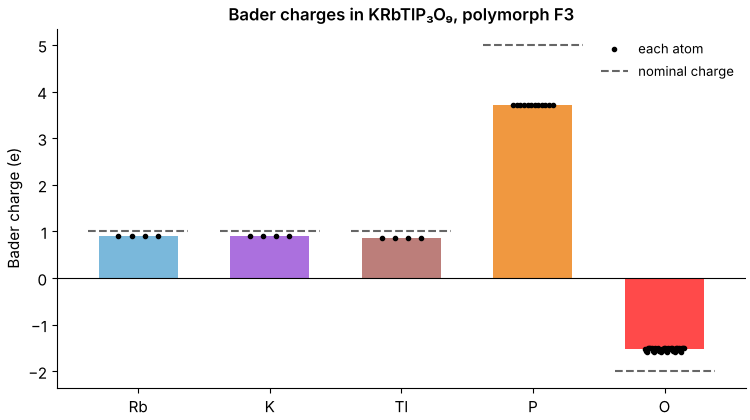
Ordering F3-880 (P1). The Bader charge of each atom (dots) and each element's mean (bars), with the assumed nominal charges (dashed).

Neighbours are pairs with no third atom in the sphere that they span, and within 1.2 times either atom's nearest distance, with each distance scaled by the two covalent radii. A contact with under a fifth of the density of the densest one between the same elements is left out, as is one whose line dips twice. Along each pair's straight line the density of all electrons was interpolated, and its least value found. That lies close to the bond critical point of an unbent bond. It is low where closed shells touch, and higher where electrons are shared. Its place divides the distance into two radii.

| Pair | Distance (Å) | In the cell | Least density (e/Å³) | First radius (Å) | Second radius (Å) |
| --- | --- | --- | --- | --- | --- |
| P5–O16 | 1.482 | 1 | 1.716 | 0.61 | 0.87 |
| P6–O18 | 1.482 | 1 | 1.717 | 0.61 | 0.87 |
| P2–O1 | 1.484 | 1 | 1.706 | 0.61 | 0.88 |
| P7–O23 | 1.484 | 1 | 1.708 | 0.61 | 0.88 |
| P9–O11 | 1.484 | 1 | 1.710 | 0.61 | 0.88 |
| P2–O24 | 1.485 | 1 | 1.705 | 0.61 | 0.88 |
| P3–O10 | 1.485 | 1 | 1.702 | 0.61 | 0.88 |
| P4–O7 | 1.485 | 1 | 1.707 | 0.61 | 0.88 |
| P5–O17 | 1.485 | 1 | 1.708 | 0.61 | 0.88 |
| P10–O25 | 1.485 | 1 | 1.703 | 0.61 | 0.88 |
| P7–O22 | 1.486 | 1 | 1.698 | 0.61 | 0.88 |
| P11–O34 | 1.486 | 1 | 1.704 | 0.61 | 0.88 |
| P9–O27 | 1.487 | 1 | 1.697 | 0.61 | 0.88 |
| P3–O29 | 1.488 | 1 | 1.693 | 0.61 | 0.88 |
| P6–O13 | 1.488 | 1 | 1.693 | 0.61 | 0.88 |
| P8–O19 | 1.488 | 1 | 1.695 | 0.61 | 0.88 |
| P10–O30 | 1.488 | 1 | 1.693 | 0.61 | 0.88 |
| P12–O36 | 1.488 | 1 | 1.694 | 0.61 | 0.88 |
| P1–O4 | 1.489 | 1 | 1.696 | 0.61 | 0.88 |
| P1–O5 | 1.489 | 1 | 1.688 | 0.61 | 0.88 |
| P4–O12 | 1.489 | 1 | 1.690 | 0.61 | 0.88 |
| P12–O31 | 1.489 | 1 | 1.692 | 0.61 | 0.88 |
| P8–O6 | 1.490 | 1 | 1.687 | 0.61 | 0.88 |
| P11–O35 | 1.491 | 1 | 1.683 | 0.61 | 0.88 |
| P1–O14 | 1.607 | 1 | 1.250 | 0.64 | 0.96 |
| P8–O21 | 1.608 | 1 | 1.245 | 0.64 | 0.96 |
| P4–O9 | 1.612 | 1 | 1.231 | 0.64 | 0.97 |
| P10–O28 | 1.613 | 1 | 1.226 | 0.65 | 0.97 |
| P11–O15 | 1.613 | 1 | 1.227 | 0.65 | 0.97 |
| P11–O26 | 1.613 | 1 | 1.232 | 0.65 | 0.97 |
| P12–O33 | 1.613 | 1 | 1.231 | 0.65 | 0.97 |
| P1–O3 | 1.615 | 1 | 1.230 | 0.65 | 0.97 |
| P6–O15 | 1.615 | 1 | 1.217 | 0.65 | 0.97 |
| P7–O32 | 1.615 | 1 | 1.216 | 0.65 | 0.97 |
| P9–O2 | 1.615 | 1 | 1.223 | 0.65 | 0.97 |
| P3–O20 | 1.617 | 1 | 1.218 | 0.65 | 0.97 |
| P8–O20 | 1.617 | 1 | 1.223 | 0.65 | 0.97 |
| P4–O8 | 1.618 | 1 | 1.219 | 0.65 | 0.97 |
| P12–O32 | 1.618 | 1 | 1.213 | 0.65 | 0.97 |
| P2–O3 | 1.619 | 1 | 1.211 | 0.65 | 0.97 |
| P5–O8 | 1.619 | 1 | 1.211 | 0.65 | 0.97 |
| P9–O28 | 1.619 | 1 | 1.213 | 0.65 | 0.97 |
| P3–O9 | 1.621 | 1 | 1.212 | 0.65 | 0.97 |
| P7–O21 | 1.622 | 1 | 1.207 | 0.65 | 0.97 |
| P10–O26 | 1.622 | 1 | 1.211 | 0.65 | 0.97 |
| P6–O14 | 1.624 | 1 | 1.206 | 0.65 | 0.97 |
| P2–O2 | 1.626 | 1 | 1.198 | 0.65 | 0.98 |
| P5–O33 | 1.628 | 1 | 1.194 | 0.65 | 0.98 |
| Tl4–O19 | 2.710 | 1 | 0.173 | 1.46 | 1.25 |
| Tl4–O4 | 2.748 | 1 | 0.172 | 1.46 | 1.29 |
| Tl3–O31 | 2.762 | 1 | 0.157 | 1.49 | 1.27 |
| Tl3–O24 | 2.851 | 1 | 0.133 | 1.54 | 1.31 |
| Tl4–O30 | 2.883 | 1 | 0.125 | 1.56 | 1.33 |
| Tl3–O35 | 2.898 | 1 | 0.131 | 1.54 | 1.36 |
| Tl3–O34 | 2.914 | 1 | 0.127 | 1.54 | 1.37 |
| Tl3–O19 | 2.943 | 1 | 0.115 | 1.59 | 1.35 |
| Tl4–O15 | 2.972 | 1 | 0.107 | 1.60 | 1.37 |
| Tl4–O7 | 2.980 | 1 | 0.108 | 1.61 | 1.37 |
| Tl3–O28 | 2.986 | 1 | 0.102 | 1.61 | 1.37 |
| Tl4–O9 | 3.039 | 1 | 0.090 | 1.64 | 1.40 |
| Tl4–O18 | 3.060 | 1 | 0.095 | 1.65 | 1.41 |
| Tl3–O30 | 3.063 | 1 | 0.093 | 1.65 | 1.41 |
| Tl4–O5 | 3.075 | 1 | 0.096 | 1.63 | 1.45 |
| Tl3–O21 | 3.107 | 1 | 0.079 | 1.68 | 1.43 |
| Rb2–O18 | 2.802 | 1 | 0.122 | 1.49 | 1.32 |
| Rb3–O16 | 2.802 | 1 | 0.120 | 1.49 | 1.32 |
| Rb3–O24 | 2.813 | 1 | 0.118 | 1.49 | 1.32 |
| Rb3–O22 | 2.819 | 1 | 0.116 | 1.49 | 1.32 |
| Rb4–O4 | 2.830 | 1 | 0.112 | 1.50 | 1.33 |
| Rb2–O10 | 2.840 | 1 | 0.110 | 1.51 | 1.33 |
| Rb2–O16 | 2.847 | 1 | 0.111 | 1.51 | 1.34 |
| Rb3–O35 | 2.859 | 1 | 0.106 | 1.52 | 1.34 |
| Rb2–O27 | 2.860 | 1 | 0.106 | 1.52 | 1.34 |
| Rb1–O25 | 2.861 | 1 | 0.107 | 1.52 | 1.34 |
| Rb1–O23 | 2.869 | 1 | 0.106 | 1.52 | 1.35 |
| Rb1–O36 | 2.872 | 1 | 0.103 | 1.52 | 1.35 |
| Rb4–O7 | 2.872 | 1 | 0.111 | 1.52 | 1.35 |
| Rb2–O5 | 2.879 | 1 | 0.100 | 1.53 | 1.35 |
| Rb1–O1 | 2.880 | 1 | 0.102 | 1.53 | 1.35 |
| Rb4–O32 | 2.896 | 1 | 0.098 | 1.53 | 1.36 |
| Rb3–O27 | 2.909 | 1 | 0.095 | 1.54 | 1.37 |
| Rb4–O17 | 2.920 | 1 | 0.094 | 1.55 | 1.37 |
| Rb1–O12 | 2.925 | 1 | 0.092 | 1.55 | 1.37 |
| Rb4–O11 | 2.948 | 1 | 0.091 | 1.56 | 1.39 |
| Rb4–O23 | 2.990 | 1 | 0.085 | 1.58 | 1.41 |
| Rb4–O2 | 3.045 | 1 | 0.069 | 1.61 | 1.43 |
| Rb4–O12 | 3.099 | 1 | 0.071 | 1.61 | 1.49 |
| K4–O34 | 2.703 | 1 | 0.111 | 1.38 | 1.32 |
| K3–O7 | 2.708 | 1 | 0.109 | 1.38 | 1.33 |
| K1–O17 | 2.720 | 1 | 0.109 | 1.39 | 1.33 |
| K2–O11 | 2.724 | 1 | 0.106 | 1.39 | 1.33 |
| K1–O13 | 2.725 | 1 | 0.106 | 1.39 | 1.34 |
| K4–O19 | 2.760 | 1 | 0.107 | 1.41 | 1.35 |
| K1–O6 | 2.768 | 1 | 0.096 | 1.41 | 1.36 |
| K1–O1 | 2.768 | 1 | 0.098 | 1.41 | 1.36 |
| K2–O23 | 2.776 | 1 | 0.095 | 1.42 | 1.36 |
| K2–O31 | 2.781 | 1 | 0.102 | 1.42 | 1.36 |
| K3–O18 | 2.787 | 1 | 0.093 | 1.42 | 1.37 |
| K3–O11 | 2.797 | 1 | 0.099 | 1.43 | 1.37 |
| K4–O4 | 2.812 | 1 | 0.091 | 1.43 | 1.38 |
| K4–O8 | 2.821 | 1 | 0.086 | 1.44 | 1.38 |
| K3–O31 | 2.825 | 1 | 0.089 | 1.44 | 1.38 |
| K4–O29 | 2.853 | 1 | 0.081 | 1.46 | 1.40 |
| K2–O34 | 2.863 | 1 | 0.082 | 1.46 | 1.40 |
| K3–O3 | 2.867 | 1 | 0.076 | 1.46 | 1.40 |
| K2–O29 | 2.880 | 1 | 0.080 | 1.47 | 1.41 |
| K2–O20 | 2.883 | 1 | 0.074 | 1.47 | 1.41 |
| K3–O24 | 2.909 | 1 | 0.076 | 1.48 | 1.43 |
| K4–O17 | 2.960 | 1 | 0.068 | 1.48 | 1.48 |
| K4–O6 | 3.012 | 1 | 0.064 | 1.51 | 1.51 |
| K3–O27 | 3.025 | 1 | 0.062 | 1.51 | 1.51 |
| K2–O36 | 3.055 | 1 | 0.058 | 1.53 | 1.53 |
| K2–O26 | 3.063 | 1 | 0.048 | 1.56 | 1.50 |
| K4–O14 | 3.067 | 1 | 0.048 | 1.56 | 1.50 |
| K3–O33 | 3.100 | 1 | 0.044 | 1.58 | 1.52 |
| Rb3–Tl2 | 3.749 | 1 | 0.033 | 1.80 | 1.95 |
| K1–Tl1 | 3.666 | 1 | 0.029 | 1.69 | 1.98 |
| Rb1–Rb2 | 3.754 | 1 | 0.023 | 1.88 | 1.88 |
| Rb1–Rb3 | 3.762 | 1 | 0.023 | 1.88 | 1.88 |
| K1–Rb2 | 3.655 | 1 | 0.020 | 1.75 | 1.90 |

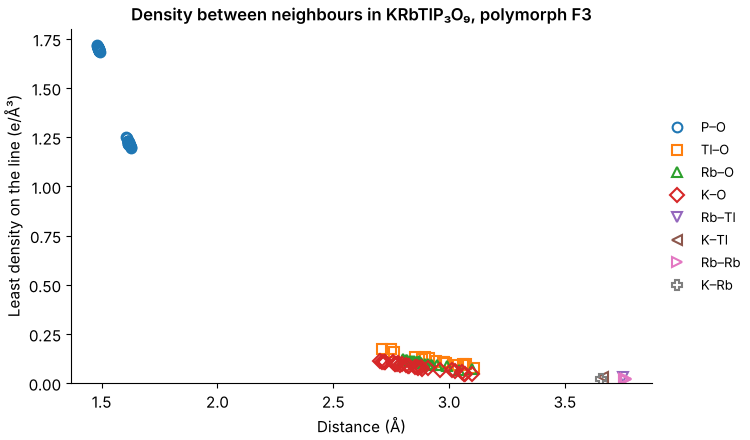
Ordering F3-880 (P1). The least electron density on the straight line between each pair of neighbours, against their distance.

This is the density in e/Å³ along the densest contact of each pair of elements, against the share of the way from the first atom to the second.

| Share | P–O, 1.48 Å | Tl–O, 2.71 Å | Rb–O, 2.80 Å | K–O, 2.70 Å | Rb–Tl, 3.75 Å | K–Tl, 3.67 Å | Rb–Rb, 3.75 Å | K–Rb, 3.66 Å |
| --- | --- | --- | --- | --- | --- | --- | --- | --- |
| 0.15 | 47.3 | 24.2 | 10.3 | 4.85 | 3.39 | 3.35 | 3.38 | 3.36 |
| 0.20 | 19.4 | 10.6 | 3.4 | 3.43 | 1.71 | 1.64 | 1.7 | 1.66 |
| 0.25 | 7.61 | 4.59 | 2.01 | 2.1 | 0.812 | 0.662 | 0.809 | 0.673 |
| 0.30 | 3.35 | 2.02 | 1.19 | 1.12 | 0.351 | 0.251 | 0.349 | 0.256 |
| 0.35 | 2.02 | 0.951 | 0.661 | 0.56 | 0.148 | 0.0973 | 0.145 | 0.0978 |
| 0.40 | 1.72 | 0.49 | 0.354 | 0.28 | 0.0657 | 0.0437 | 0.0618 | 0.0406 |
| 0.45 | 1.79 | 0.281 | 0.198 | 0.154 | 0.0374 | 0.0295 | 0.0305 | 0.0225 |
| 0.50 | 2.02 | 0.191 | 0.131 | 0.112 | 0.0345 | 0.0338 | 0.0228 | 0.0215 |
| 0.55 | 2.36 | 0.176 | 0.127 | 0.126 | 0.0503 | 0.0551 | 0.0306 | 0.0347 |
| 0.60 | 2.81 | 0.226 | 0.179 | 0.195 | 0.093 | 0.104 | 0.0618 | 0.0742 |
| 0.65 | 3.41 | 0.365 | 0.309 | 0.347 | 0.19 | 0.213 | 0.145 | 0.172 |
| 0.70 | 4.18 | 0.663 | 0.583 | 0.656 | 0.42 | 0.468 | 0.348 | 0.403 |
| 0.75 | 5.12 | 1.28 | 1.16 | 1.29 | 1.03 | 1.14 | 0.808 | 0.902 |
| 0.80 | 6.25 | 2.46 | 2.28 | 2.48 | 2.94 | 3.24 | 1.7 | 1.83 |
| 0.85 | 9.24 | 4.5 | 4.31 | 4.54 | 9.32 | 10.1 | 3.37 | 3.63 |

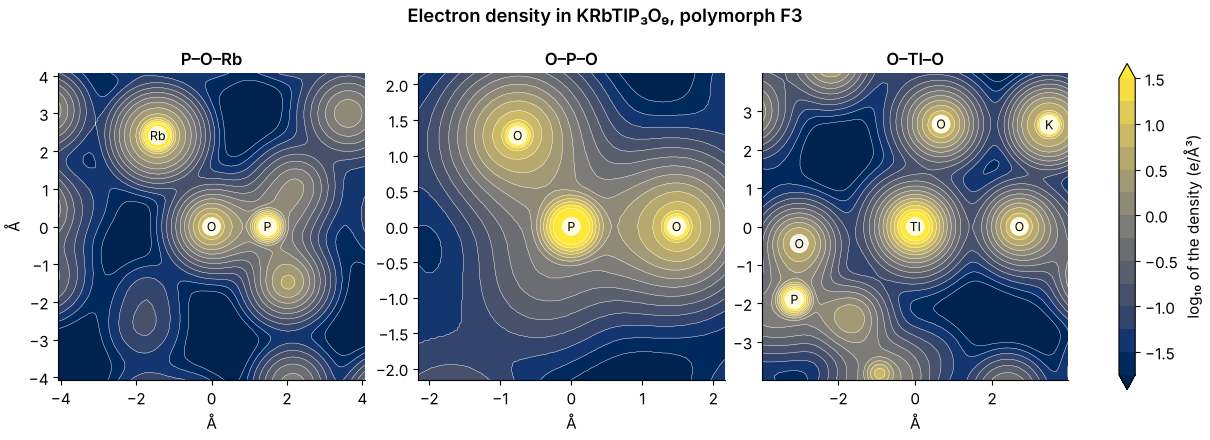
Ordering F3-880 (P1). The density of all electrons in planes through P–O–Rb, O–P–O and O–Tl–O, with contours a quarter of a decade apart. Atoms within 0.35 Å of a plane are labelled.

The electron localisation function, ELF, is near 1 where electrons pair, 0.5 in a uniform gas, and near 0 between closed shells. It was found from the smooth valence orbitals on a grid of 54×64×70 points, so it is only qualitative near a nucleus, and means nothing inside the cores. These are its values along the same lines.

| Share | P–O | Tl–O | Rb–O | K–O | Rb–Tl | K–Tl | Rb–Rb | K–Rb |
| --- | --- | --- | --- | --- | --- | --- | --- | --- |
| 0.25 | 0.29 | 0.17 | 0.89 | 0.87 | 0.87 | 0.82 | 0.88 | 0.82 |
| 0.30 | 0.49 | 0.28 | 0.88 | 0.85 | 0.77 | 0.63 | 0.78 | 0.66 |
| 0.35 | 0.65 | 0.37 | 0.82 | 0.74 | 0.48 | 0.23 | 0.55 | 0.29 |
| 0.40 | 0.75 | 0.34 | 0.60 | 0.40 | 0.11 | 0.02 | 0.16 | 0.04 |
| 0.45 | 0.80 | 0.20 | 0.23 | 0.09 | 0.02 | 0.01 | 0.02 | 0.01 |
| 0.50 | 0.83 | 0.09 | 0.05 | 0.03 | 0.02 | 0.02 | 0.01 | 0.01 |
| 0.55 | 0.83 | 0.08 | 0.05 | 0.06 | 0.08 | 0.13 | 0.02 | 0.03 |
| 0.60 | 0.83 | 0.21 | 0.21 | 0.32 | 0.27 | 0.31 | 0.16 | 0.26 |
| 0.65 | 0.80 | 0.53 | 0.58 | 0.67 | 0.37 | 0.38 | 0.55 | 0.62 |
| 0.70 | 0.73 | 0.77 | 0.79 | 0.82 | 0.42 | 0.42 | 0.78 | 0.81 |
| 0.75 | 0.64 | 0.85 | 0.86 | 0.87 | 0.40 | 0.38 | 0.87 | 0.88 |

| Pair | Mean ELF where the density is least |
| --- | --- |
| P–O | 0.79 |
| Tl–O | 0.06 |
| Rb–O | 0.03 |
| K–O | 0.02 |
| Rb–Tl | 0.01 |
| K–Tl | 0.01 |
| Rb–Rb | 0.01 |
| K–Rb | 0.00 |

Its maxima above 0.6 that lie over 0.45 Å from every nucleus mark bonding pairs, lone pairs, or the closed outer shell of an anion or a cation. One this close to a heavy atom can lie inside its core. In a void with almost no density the function is unreliable. Those over 0.5 Å beyond the nearest atom's covalent radius aren't listed. This is the highest beside each site.

| Nearest site | ELF | Fractional position | Distance (Å) | Next nearest | Its distance (Å) |
| --- | --- | --- | --- | --- | --- |
| Rb4 | 0.90 | 0.593 0.891 0.100 | 0.75 | O4 | 2.38 |
| Rb2 | 0.90 | 0.333 0.359 0.029 | 0.78 | O18 | 2.41 |
| Rb1 | 0.90 | 0.352 0.594 0.357 | 0.78 | O36 | 2.42 |
| Rb3 | 0.90 | 0.926 0.406 0.400 | 0.77 | O35 | 2.25 |
| O14 | 0.89 | 0.926 0.125 0.871 | 0.63 | P1 | 1.93 |
| O33 | 0.89 | 0.981 0.875 0.171 | 0.61 | P12 | 1.90 |
| O2 | 0.89 | 0.593 0.125 0.214 | 0.60 | P2 | 1.92 |
| O26 | 0.89 | 0.278 0.125 0.557 | 0.64 | P10 | 1.90 |
| O32 | 0.89 | 0.759 0.812 0.300 | 0.59 | P7 | 1.91 |
| O20 | 0.89 | 0.426 0.812 0.629 | 0.60 | P3 | 1.89 |
| O3 | 0.89 | 0.852 0.172 0.086 | 0.63 | P1 | 1.87 |
| O8 | 0.89 | 0.093 0.812 0.957 | 0.65 | P4 | 1.89 |
| O9 | 0.89 | 0.333 0.875 0.843 | 0.57 | P4 | 1.89 |
| O21 | 0.89 | 0.704 0.875 0.514 | 0.64 | P7 | 1.94 |
| O28 | 0.89 | 0.519 0.203 0.429 | 0.62 | P10 | 1.89 |
| O15 | 0.89 | 0.185 0.219 0.757 | 0.59 | P6 | 1.88 |
| K2 | 0.88 | 0.259 0.875 0.443 | 0.70 | O23 | 2.37 |
| K3 | 0.88 | 0.167 0.109 0.143 | 0.71 | O7 | 2.31 |
| K4 | 0.88 | 0.926 0.891 0.771 | 0.69 | O34 | 2.32 |
| K1 | 0.88 | 0.759 0.531 0.986 | 0.70 | O13 | 2.39 |
| O27 | 0.88 | 0.278 0.359 0.243 | 0.61 | P9 | 1.92 |
| O7 | 0.88 | 0.241 0.984 0.029 | 0.59 | P4 | 1.89 |
| O35 | 0.88 | 0.944 0.344 0.557 | 0.58 | P11 | 1.93 |
| O36 | 0.87 | 0.111 0.656 0.371 | 0.59 | P12 | 1.89 |
| O5 | 0.87 | 0.611 0.359 0.914 | 0.63 | P1 | 1.95 |
| O10 | 0.87 | 0.370 0.547 0.829 | 0.61 | P3 | 1.91 |
| O11 | 0.87 | 0.389 0.016 0.329 | 0.57 | P9 | 1.88 |
| O17 | 0.87 | 0.796 0.703 0.057 | 0.60 | P5 | 1.92 |
| O12 | 0.87 | 0.407 0.641 0.057 | 0.64 | P4 | 1.92 |
| O34 | 0.87 | 0.981 0.031 0.686 | 0.60 | P11 | 1.93 |
| O23 | 0.87 | 0.481 0.812 0.386 | 0.61 | P7 | 1.90 |
| O19 | 0.87 | 0.685 0.953 0.743 | 0.58 | P8 | 1.84 |
| O13 | 0.87 | 0.926 0.469 0.871 | 0.64 | P6 | 1.98 |
| O4 | 0.87 | 0.722 0.000 0.971 | 0.61 | P1 | 1.97 |
| O18 | 0.87 | 0.130 0.281 0.000 | 0.58 | P6 | 1.87 |
| O1 | 0.87 | 0.556 0.422 0.129 | 0.62 | P2 | 1.90 |
| O24 | 0.87 | 0.815 0.297 0.314 | 0.63 | P2 | 1.86 |
| O25 | 0.87 | 0.278 0.469 0.514 | 0.60 | P10 | 1.93 |
| O29 | 0.87 | 0.148 0.797 0.686 | 0.62 | P3 | 1.97 |
| O16 | 0.87 | 0.037 0.547 0.171 | 0.59 | P5 | 1.87 |
| O6 | 0.87 | 0.778 0.703 0.786 | 0.61 | P8 | 1.93 |
| O31 | 0.87 | 0.944 0.000 0.343 | 0.63 | P12 | 1.96 |
| O22 | 0.87 | 0.704 0.547 0.471 | 0.57 | P7 | 1.83 |
| O30 | 0.87 | 0.519 0.219 0.629 | 0.56 | P10 | 1.87 |

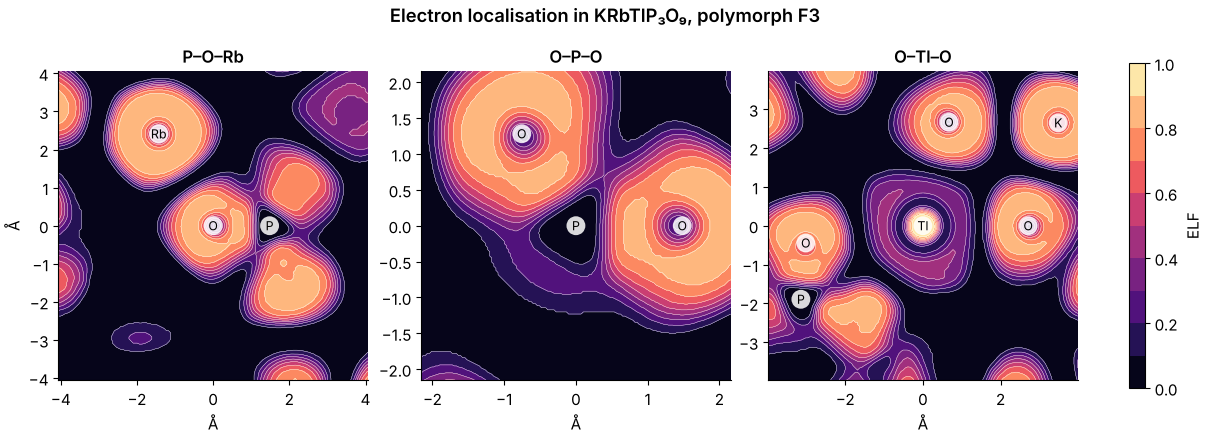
Ordering F3-880 (P1). The electron localisation function of the valence electrons in planes through P–O–Rb, O–P–O and O–Tl–O. Atoms within 0.35 Å of a plane are labelled, and values inside their cores mean nothing. Any specks or ragged edges where the density is low are numerical noise.

VASP averages an electron's electrostatic energy in the smooth density over a small sphere round each nucleus. Between atoms of one element, a lower energy tends to bind the core electrons more tightly. It isn't a core level, which also feels exchange and correlation, and the true shape of the atom's own shells inside its sphere. So calculated core levels can split by more or less. These are VASP's values in eV, with the atoms in order of atomic number.

```
 average (electrostatic) potential at core
       1-121.2311       2-123.4183       3-123.4830       4-121.3573       5-121.3990
       6-121.4021       7-121.2110       8-123.4520       9-123.4561      10-121.3225
      11-121.1691      12-121.2959      13-121.3030      14-123.4675      15-123.4795
      16-121.1589      17-121.1829      18-121.1731      19-121.3541      20-123.5349
      21-123.4831      22-121.2830      23-121.1970      24-121.2219      25-121.2844
      26-123.4561      27-121.2423      28-123.4658      29-121.3453      30-121.3468
      31-121.2855      32-123.4684      33-123.3959      34-121.2749      35-121.3785
      36-121.2869      37-137.5717      38-137.4862      39-137.5636      40-137.4929
      41-137.4254      42-137.4887      43-137.5010      44-137.5923      45-137.4671
      46-137.5335      47-137.5591      48-137.5253      49 -82.5859      50 -82.6902
      51 -82.6736      52 -82.7240      53 -57.3811      54 -57.2231      55 -57.1392
      56 -57.3581      57 -55.4015      58 -55.5162      59 -55.4277      60 -55.3905
```

| Site | Energy at the core (eV) | Below the element's mean (eV) | Madelung potential of the Bader charges (V) | Of the nominal charges (V) |
| --- | --- | --- | --- | --- |
| K1 | -82.586 | -0.08 | -10.19 | -12.78 |
| Rb1 | -57.381 | +0.11 | -9.30 | -11.56 |
| Rb2 | -57.223 | -0.05 | -9.56 | -11.92 |
| Rb3 | -57.139 | -0.14 | -9.69 | -12.07 |
| Rb4 | -57.358 | +0.08 | -9.31 | -11.03 |
| K2 | -82.690 | +0.02 | -10.02 | -11.96 |
| K3 | -82.674 | +0.01 | -10.07 | -12.06 |
| K4 | -82.724 | +0.06 | -9.96 | -11.86 |
| Tl1 | -55.401 | -0.03 | -9.22 | -11.72 |
| Tl2 | -55.516 | +0.08 | -9.03 | -11.45 |
| Tl3 | -55.428 | -0.01 | -9.32 | -11.32 |
| Tl4 | -55.391 | -0.04 | -9.23 | -11.19 |
| P1 | -137.572 | +0.05 | -42.52 | -56.09 |
| P2 | -137.486 | -0.03 | -42.47 | -56.09 |
| P3 | -137.564 | +0.05 | -42.37 | -55.94 |
| P4 | -137.493 | -0.02 | -42.53 | -56.09 |
| P5 | -137.425 | -0.09 | -42.46 | -56.05 |
| P6 | -137.489 | -0.03 | -42.34 | -55.87 |
| P7 | -137.501 | -0.02 | -42.42 | -55.90 |
| P8 | -137.592 | +0.08 | -42.49 | -56.05 |
| P9 | -137.467 | -0.05 | -42.64 | -56.20 |
| P10 | -137.534 | +0.02 | -42.42 | -55.98 |
| P11 | -137.559 | +0.04 | -42.58 | -56.11 |
| P12 | -137.525 | +0.01 | -42.61 | -56.22 |
| O1 | -121.231 | -0.78 | +22.07 | +29.30 |
| O2 | -123.418 | +1.41 | +27.83 | +37.40 |
| O3 | -123.483 | +1.48 | +28.15 | +37.67 |
| O4 | -121.357 | -0.65 | +20.99 | +28.23 |
| O5 | -121.399 | -0.61 | +21.73 | +28.96 |
| O6 | -121.402 | -0.61 | +21.68 | +28.91 |
| O7 | -121.211 | -0.80 | +21.12 | +28.42 |
| O8 | -123.452 | +1.44 | +28.09 | +37.65 |
| O9 | -123.456 | +1.45 | +27.97 | +37.53 |
| O10 | -121.323 | -0.68 | +22.03 | +29.41 |
| O11 | -121.169 | -0.84 | +21.10 | +28.29 |
| O12 | -121.296 | -0.71 | +21.85 | +28.92 |
| O13 | -121.303 | -0.70 | +21.92 | +29.32 |
| O14 | -123.468 | +1.46 | +28.03 | +37.66 |
| O15 | -123.480 | +1.47 | +28.41 | +38.09 |
| O16 | -121.159 | -0.85 | +22.08 | +29.33 |
| O17 | -121.183 | -0.82 | +21.18 | +28.25 |
| O18 | -121.173 | -0.83 | +21.28 | +28.56 |
| O19 | -121.354 | -0.65 | +20.89 | +28.26 |
| O20 | -123.535 | +1.53 | +28.19 | +37.87 |
| O21 | -123.483 | +1.48 | +28.13 | +37.76 |
| O22 | -121.283 | -0.72 | +22.03 | +29.46 |
| O23 | -121.197 | -0.81 | +21.37 | +28.58 |
| O24 | -121.222 | -0.79 | +21.02 | +28.22 |
| O25 | -121.284 | -0.72 | +22.00 | +29.38 |
| O26 | -123.456 | +1.45 | +27.88 | +37.50 |
| O27 | -121.242 | -0.77 | +21.71 | +28.74 |
| O28 | -123.466 | +1.46 | +28.19 | +37.79 |
| O29 | -121.345 | -0.66 | +21.08 | +28.31 |
| O30 | -121.347 | -0.66 | +20.98 | +28.41 |
| O31 | -121.285 | -0.72 | +20.92 | +28.15 |
| O32 | -123.468 | +1.46 | +28.19 | +37.81 |
| O33 | -123.396 | +1.39 | +27.81 | +37.31 |
| O34 | -121.275 | -0.73 | +20.98 | +28.30 |
| O35 | -121.379 | -0.63 | +21.56 | +28.86 |
| O36 | -121.287 | -0.72 | +21.62 | +28.79 |

The Madelung potentials are Ewald sums over point charges at the other nuclei. A higher one binds electrons more tightly, but it leaves out the atom's own charge and the shapes of its neighbours, so it need not follow small shifts. Their energy, E = ½ Σ qV, is -27.48 eV per atom with the Bader charges and -48.22 with the nominal ones.

### Ordering F3-243 (P1)

The cell has 60 atoms, and these vectors in Å, which fix the axes x, y and z and all fractional coordinates: a₁ = (8.4658, 0.0037, -0.0283); a₂ = (1.6114, 10.3562, -0.0232); a₃ = (1.1031, 1.1338, 11.4379). The density is that of r²SCAN+rVV10 in VASP at 600 eV, on a 2×2×2 mesh of k-points, and is tabulated on a grid of 128×150×180 points.

```
       N       E                     dE             d eps       ncg     rms          rms(c)
DAV:   1     0.746539415324E+04    0.74654E+04   -0.18808E+05  4304   0.182E+03
DAV:   2     0.104012533542E+04   -0.64253E+04   -0.60786E+04  5328   0.838E+02
DAV:   3    -0.720687486338E+03   -0.17608E+04   -0.16624E+04  6616   0.415E+02
DAV:   4    -0.939624996391E+03   -0.21894E+03   -0.21597E+03  7328   0.177E+02
DAV:   5    -0.954301384161E+03   -0.14676E+02   -0.14574E+02  7744   0.524E+01
DAV:   6    -0.955908794771E+03   -0.16074E+01   -0.16018E+01  7496   0.144E+01    0.152E+02
DAV:   7    -0.801843071166E+03    0.15407E+03   -0.20222E+01  6568   0.316E+01    0.102E+02
DAV:   8    -0.775367282641E+03    0.26476E+02   -0.27471E+01  7984   0.263E+01    0.429E+01
DAV:   9    -0.761843175633E+03    0.13524E+02   -0.31685E+01  7872   0.244E+01    0.181E+01
DAV:  10    -0.759754653565E+03    0.20885E+01   -0.91146E+00  7952   0.107E+01    0.193E+01
DAV:  11    -0.759571353016E+03    0.18330E+00   -0.59947E-01  8128   0.391E+00    0.181E+01
DAV:  12    -0.759543067811E+03    0.28285E-01   -0.50294E+00  7384   0.120E+01    0.923E+00
DAV:  13    -0.759424621873E+03    0.11845E+00   -0.20585E+00  6840   0.515E+00    0.782E+00
DAV:  14    -0.759477307453E+03   -0.52686E-01   -0.21405E-01  7424   0.192E+00    0.953E+00
DAV:  15    -0.759425862780E+03    0.51445E-01   -0.85387E-02  7720   0.148E+00    0.872E+00
DAV:  16    -0.759397909181E+03    0.27954E-01   -0.10790E+00  7576   0.642E+00    0.130E+01
DAV:  17    -0.759486490308E+03   -0.88581E-01   -0.32631E-01  6304   0.189E+00    0.121E+01
DAV:  18    -0.759465269057E+03    0.21221E-01   -0.51589E-02  8008   0.130E+00    0.889E+00
DAV:  19    -0.759381012932E+03    0.84256E-01   -0.19926E-01  7704   0.177E+00    0.556E+00
DAV:  20    -0.759384337033E+03   -0.33241E-02   -0.18730E-02  6928   0.811E-01    0.546E+00
DAV:  21    -0.759387293945E+03   -0.29569E-02   -0.10915E-02  8224   0.435E-01    0.387E+00
DAV:  22    -0.759387712400E+03   -0.41845E-03   -0.72098E-03  7752   0.364E-01    0.485E+00
DAV:  23    -0.759377451714E+03    0.10261E-01   -0.10757E-02  7112   0.591E-01    0.281E+00
DAV:  24    -0.759370401507E+03    0.70502E-02   -0.17155E-02  7672   0.661E-01    0.122E+00
DAV:  25    -0.759370040988E+03    0.36052E-03   -0.29024E-03  6520   0.174E-01    0.120E+00
DAV:  26    -0.759369194471E+03    0.84652E-03   -0.14866E-03  7192   0.170E-01    0.110E+00
DAV:  27    -0.759368882000E+03    0.31247E-03   -0.60634E-03  7632   0.352E-01    0.749E-01
DAV:  28    -0.759369291144E+03   -0.40914E-03   -0.32544E-03  7744   0.275E-01    0.534E-01
DAV:  29    -0.759369161925E+03    0.12922E-03   -0.31066E-04  6744   0.857E-02    0.491E-01
DAV:  30    -0.759368764286E+03    0.39764E-03   -0.91852E-04  7456   0.139E-01    0.254E-01
DAV:  31    -0.759368738768E+03    0.25518E-04   -0.94737E-05  4336   0.563E-02    0.309E-01
DAV:  32    -0.759368646126E+03    0.92642E-04   -0.31892E-04  6168   0.787E-02    0.275E-01
DAV:  33    -0.759368644089E+03    0.20363E-05   -0.49231E-04  7104   0.111E-01    0.539E-02
DAV:  34    -0.759368648755E+03   -0.46655E-05   -0.43848E-05  3544   0.321E-02
   1 F= -.75936865E+03 E0= -.75936865E+03  d E =-.137428E-12
```

This is critic2's table, with the atoms in order of atomic number. Volumes are in bohr³, each of 0.14818 Å³. The last column has the valence electrons in each basin, and the columns cp, ncp and mult, which label the sites, aren't used. Nor are Pop and Lap, the sums of the whole density and its Laplacian, which the cusps spoil.

```
* Integrated atomic properties
# Integrable properties 1 to 4
# Id   cp   ncp   Name  Z   mult     Volume            Pop             Lap          electrons
  1    1    1      O    8   --   1.30328299E+02  9.47102812E+00 -2.73580870E-02  7.49991763E+00
  2    2    2      O    8   --   1.07135559E+02  9.55601612E+00 -3.35350925E-01  7.57041666E+00
  3    3    3      O    8   --   1.03908859E+02  9.59700707E+00  2.68428566E-02  7.58103228E+00
  4    4    4      O    8   --   1.37317272E+02  9.51119199E+00 -2.27042464E-01  7.51060248E+00
  5    5    5      O    8   --   1.18401087E+02  9.53234480E+00  6.45657889E-02  7.49938026E+00
  6    6    6      O    8   --   1.22263988E+02  9.50281971E+00  4.11305644E+00  7.50452195E+00
  7    7    7      O    8   --   1.38117351E+02  9.50161138E+00 -7.85819886E-01  7.51036213E+00
  8    8    8      O    8   --   1.00100203E+02  9.62332606E+00  5.66569394E-02  7.57650535E+00
  9    9    9      O    8   --   1.08120986E+02  9.69397489E+00  7.61310400E-01  7.57575624E+00
  10   10   10     O    8   --   1.21132241E+02  9.48774160E+00 -1.97617534E-02  7.49273429E+00
  11   11   11     O    8   --   1.36013967E+02  9.49916468E+00 -9.32027884E-01  7.51040310E+00
  12   12   12     O    8   --   1.23375348E+02  9.47373194E+00  8.07918885E-02  7.50410856E+00
  13   13   13     O    8   --   1.33522556E+02  9.48303821E+00 -2.67848780E-01  7.49881309E+00
  14   14   14     O    8   --   1.05114202E+02  9.54671936E+00  5.68294393E-01  7.56984775E+00
  15   15   15     O    8   --   1.04964514E+02  9.57426090E+00 -2.06715751E-01  7.57863109E+00
  16   16   16     O    8   --   1.25106916E+02  9.49173652E+00  1.96851727E-01  7.49882139E+00
  17   17   17     O    8   --   1.34382515E+02  9.46029711E+00 -2.59956962E-01  7.50494891E+00
  18   18   18     O    8   --   1.32468403E+02  9.48430968E+00  6.90876490E-02  7.50114766E+00
  19   19   19     O    8   --   1.35397536E+02  9.50230264E+00  2.71111212E-01  7.51197297E+00
  20   20   20     O    8   --   9.94014826E+01  9.55552782E+00  2.42164987E-01  7.57777289E+00
  21   21   21     O    8   --   1.05903812E+02  9.64210829E+00  1.24005957E+00  7.57762106E+00
  22   22   22     O    8   --   1.29033318E+02  9.51523083E+00 -2.47137188E-01  7.49831157E+00
  23   23   23     O    8   --   1.39660389E+02  9.49262413E+00 -4.40514081E-02  7.51217856E+00
  24   24   24     O    8   --   1.32214389E+02  9.51027276E+00 -3.68838996E-02  7.50223303E+00
  25   25   25     O    8   --   1.37702049E+02  9.50272270E+00  1.81151666E-01  7.50569112E+00
  26   26   26     O    8   --   1.04757785E+02  9.57159394E+00 -7.07164428E-02  7.57104705E+00
  27   27   27     O    8   --   1.19389652E+02  9.51174329E+00  7.60481570E-01  7.50285408E+00
  28   28   28     O    8   --   1.02885842E+02  9.62042418E+00  1.09496059E-01  7.58209410E+00
  29   29   29     O    8   --   1.45093232E+02  9.46848918E+00 -1.11497477E-01  7.50913448E+00
  30   30   30     O    8   --   1.33607879E+02  9.57535748E+00  5.40681169E-01  7.50335851E+00
  31   31   31     O    8   --   1.33055988E+02  9.48437458E+00 -8.65849347E-01  7.51197916E+00
  32   32   32     O    8   --   1.02968804E+02  9.59727193E+00  5.08552190E-01  7.57519772E+00
  33   33   33     O    8   --   1.08961603E+02  9.62982849E+00 -3.18350052E-01  7.57931920E+00
  34   34   34     O    8   --   1.32119574E+02  9.49073790E+00 -4.11124783E-01  7.51285245E+00
  35   35   35     O    8   --   1.17744998E+02  9.52964493E+00 -7.53380796E-01  7.50362435E+00
  36   36   36     O    8   --   1.26189057E+02  9.53276216E+00  3.19372872E+00  7.50950295E+00
  37   37   37     P    15  --   2.20232871E+01  1.11878162E+01  6.54234791E-02  1.29077223E+00
  38   38   38     P    15  --   2.23878450E+01  1.09880803E+01 -6.14273310E-02  1.29400323E+00
  39   39   39     P    15  --   2.23785184E+01  1.13355621E+01  4.73496896E-02  1.29474469E+00
  40   40   40     P    15  --   2.21959673E+01  1.14169939E+01  4.97989306E-02  1.29224554E+00
  41   41   41     P    15  --   2.22577350E+01  1.13010275E+01  7.06296815E-01  1.29178556E+00
  42   42   42     P    15  --   2.25194760E+01  1.12269330E+01  3.97911753E-01  1.29997109E+00
  43   43   43     P    15  --   2.24567720E+01  1.08768265E+01  1.77367536E-01  1.29553760E+00
  44   44   44     P    15  --   2.21515754E+01  1.09868397E+01 -9.39949685E-01  1.29197851E+00
  45   45   45     P    15  --   2.20896853E+01  1.18720898E+01  9.78154784E-01  1.29161231E+00
  46   46   46     P    15  --   2.24926681E+01  1.09184720E+01  6.81627403E-02  1.29714336E+00
  47   47   47     P    15  --   2.18194122E+01  1.11574318E+01  4.91203101E-01  1.29009064E+00
  48   48   48     P    15  --   2.21331019E+01  1.09430174E+01  2.75103834E-01  1.28983338E+00
  49   49   49     K    19  --   1.39206684E+02  1.81539826E+01  1.06633875E+00  8.10702022E+00
  50   50   50     K    19  --   1.42025948E+02  1.83731719E+01  6.18823896E-01  8.10469314E+00
  51   51   51     K    19  --   1.40878995E+02  1.79276309E+01  1.29086920E-01  8.10520723E+00
  52   52   52     K    19  --   1.41475329E+02  1.79800019E+01  3.30006464E-01  8.10465585E+00
  53   53   53     Rb   37  --   1.77703195E+02  3.90595164E+01 -1.61133782E+00  8.10602448E+00
  54   54   54     Rb   37  --   1.77332648E+02  3.68477155E+01 -1.05973802E+00  8.10458542E+00
  55   55   55     Rb   37  --   1.78037507E+02  3.54992055E+01  2.19868772E-01  8.10487681E+00
  56   56   56     Rb   37  --   1.79362167E+02  3.46770779E+01 -5.05868557E-01  8.10377930E+00
  57   57   57     Tl   81  --   2.09958034E+02  7.58514166E+01 -5.80885113E-01  1.41518116E+01
  58   58   58     Tl   81  --   2.09610198E+02  1.01172934E+02 -4.36858247E+00  1.41507702E+01
  59   59   59     Tl   81  --   2.09895032E+02  7.36690221E+01  1.75001608E-01  1.41508988E+01
  60   60   60     Tl   81  --   2.09930193E+02  8.81705771E+01 -3.73212141E+00  1.41512606E+01
------------------------------------------------------------------------------------------------
  Sum                            6.77018363E+03  1.03481668E+03 -2.99937852E-12  4.07999998E+02
```

critic2 took 12.4 s, reading the grids included, with 16 threads (AMD EPYC).

The basins hold 408.000 of the cell's 408 valence electrons, and fill 1003.24 of its 1003.24 Å³. An atom's charge is the valence count that the calculation gives it, less the electrons N in its basin. Its radius is that of a sphere of the basin's volume.

| Site | Atoms | Fractional position | Valence | N | Charge (e) | Volume (Å³) | Radius (Å) |
| --- | --- | --- | --- | --- | --- | --- | --- |
| Rb1 | 1 | 0.361 0.567 0.294 | 9 | 8.106 | +0.894 | 26.33 | 1.85 |
| K1 | 1 | 0.025 0.566 0.626 | 9 | 8.107 | +0.893 | 20.63 | 1.70 |
| Rb2 | 1 | 0.751 0.105 0.504 | 9 | 8.105 | +0.895 | 26.28 | 1.84 |
| K2 | 1 | 0.573 0.900 0.162 | 9 | 8.105 | +0.895 | 21.05 | 1.71 |
| K3 | 1 | 0.421 0.104 0.839 | 9 | 8.105 | +0.895 | 20.88 | 1.71 |
| Rb3 | 1 | 0.249 0.898 0.499 | 9 | 8.105 | +0.895 | 26.38 | 1.85 |
| K4 | 1 | 0.092 0.105 0.171 | 9 | 8.105 | +0.895 | 20.96 | 1.71 |
| Rb4 | 1 | 0.909 0.894 0.831 | 9 | 8.104 | +0.896 | 26.58 | 1.85 |
| Tl1 | 1 | 0.700 0.568 0.965 | 15 | 14.152 | +0.848 | 31.11 | 1.95 |
| Tl2 | 1 | 0.647 0.434 0.689 | 15 | 14.151 | +0.849 | 31.06 | 1.95 |
| Tl3 | 1 | 0.308 0.430 0.018 | 15 | 14.151 | +0.849 | 31.10 | 1.95 |
| Tl4 | 1 | 0.978 0.433 0.354 | 15 | 14.151 | +0.849 | 31.11 | 1.95 |
| P1 | 1 | 0.726 0.191 0.960 | 5 | 1.291 | +3.709 | 3.26 | 0.92 |
| P2 | 1 | 0.698 0.283 0.194 | 5 | 1.294 | +3.706 | 3.32 | 0.93 |
| P3 | 1 | 0.344 0.711 0.771 | 5 | 1.295 | +3.705 | 3.32 | 0.93 |
| P4 | 1 | 0.308 0.814 0.000 | 5 | 1.292 | +3.708 | 3.29 | 0.92 |
| P5 | 1 | 0.011 0.719 0.106 | 5 | 1.292 | +3.708 | 3.30 | 0.92 |
| P6 | 1 | 0.027 0.280 0.862 | 5 | 1.300 | +3.700 | 3.34 | 0.93 |
| P7 | 1 | 0.676 0.725 0.431 | 5 | 1.296 | +3.704 | 3.33 | 0.93 |
| P8 | 1 | 0.638 0.810 0.666 | 5 | 1.292 | +3.708 | 3.28 | 0.92 |
| P9 | 1 | 0.397 0.194 0.293 | 5 | 1.292 | +3.708 | 3.27 | 0.92 |
| P10 | 1 | 0.356 0.285 0.530 | 5 | 1.297 | +3.703 | 3.33 | 0.93 |
| P11 | 1 | 0.062 0.191 0.629 | 5 | 1.290 | +3.710 | 3.23 | 0.92 |
| P12 | 1 | 0.977 0.816 0.336 | 5 | 1.290 | +3.710 | 3.28 | 0.92 |
| O1 | 1 | 0.613 0.417 0.168 | 6 | 7.500 | -1.500 | 19.31 | 1.66 |
| O2 | 1 | 0.569 0.182 0.219 | 6 | 7.570 | -1.570 | 15.88 | 1.56 |
| O3 | 1 | 0.792 0.228 0.077 | 6 | 7.581 | -1.581 | 15.40 | 1.54 |
| O4 | 1 | 0.683 0.058 0.978 | 6 | 7.511 | -1.511 | 20.35 | 1.69 |
| O5 | 1 | 0.607 0.299 0.912 | 6 | 7.499 | -1.499 | 17.55 | 1.61 |
| O6 | 1 | 0.752 0.704 0.723 | 6 | 7.505 | -1.505 | 18.12 | 1.63 |
| O7 | 1 | 0.297 0.949 0.030 | 6 | 7.510 | -1.510 | 20.47 | 1.70 |
| O8 | 1 | 0.131 0.772 0.001 | 6 | 7.577 | -1.577 | 14.83 | 1.52 |
| O9 | 1 | 0.351 0.820 0.860 | 6 | 7.576 | -1.576 | 16.02 | 1.56 |
| O10 | 1 | 0.416 0.582 0.824 | 6 | 7.493 | -1.493 | 17.95 | 1.62 |
| O11 | 1 | 0.356 0.060 0.309 | 6 | 7.510 | -1.510 | 20.16 | 1.69 |
| O12 | 1 | 0.416 0.710 0.064 | 6 | 7.504 | -1.504 | 18.28 | 1.63 |
| O13 | 1 | 0.949 0.415 0.832 | 6 | 7.499 | -1.499 | 19.79 | 1.68 |
| O14 | 1 | 0.894 0.181 0.880 | 6 | 7.570 | -1.570 | 15.58 | 1.55 |
| O15 | 1 | 0.128 0.222 0.749 | 6 | 7.579 | -1.579 | 15.55 | 1.55 |
| O16 | 1 | 0.075 0.585 0.151 | 6 | 7.499 | -1.499 | 18.54 | 1.64 |
| O17 | 1 | 0.848 0.750 0.064 | 6 | 7.505 | -1.505 | 19.91 | 1.68 |
| O18 | 1 | 0.138 0.248 0.957 | 6 | 7.501 | -1.501 | 19.63 | 1.67 |
| O19 | 1 | 0.620 0.942 0.705 | 6 | 7.512 | -1.512 | 20.06 | 1.69 |
| O20 | 1 | 0.464 0.763 0.666 | 6 | 7.578 | -1.578 | 14.73 | 1.52 |
| O21 | 1 | 0.678 0.827 0.527 | 6 | 7.578 | -1.578 | 15.69 | 1.55 |
| O22 | 1 | 0.747 0.593 0.479 | 6 | 7.498 | -1.498 | 19.12 | 1.66 |
| O23 | 1 | 0.519 0.748 0.380 | 6 | 7.512 | -1.512 | 20.70 | 1.70 |
| O24 | 1 | 0.816 0.254 0.284 | 6 | 7.502 | -1.502 | 19.59 | 1.67 |
| O25 | 1 | 0.270 0.419 0.506 | 6 | 7.506 | -1.506 | 20.41 | 1.70 |
| O26 | 1 | 0.229 0.182 0.549 | 6 | 7.571 | -1.571 | 15.52 | 1.55 |
| O27 | 1 | 0.280 0.301 0.242 | 6 | 7.503 | -1.503 | 17.69 | 1.62 |
| O28 | 1 | 0.454 0.234 0.413 | 6 | 7.582 | -1.582 | 15.25 | 1.54 |
| O29 | 1 | 0.184 0.730 0.724 | 6 | 7.509 | -1.509 | 21.50 | 1.72 |
| O30 | 1 | 0.470 0.254 0.623 | 6 | 7.503 | -1.503 | 19.80 | 1.68 |
| O31 | 1 | 0.973 0.952 0.364 | 6 | 7.512 | -1.512 | 19.72 | 1.68 |
| O32 | 1 | 0.797 0.785 0.330 | 6 | 7.575 | -1.575 | 15.26 | 1.54 |
| O33 | 1 | 0.033 0.819 0.199 | 6 | 7.579 | -1.579 | 16.15 | 1.57 |
| O34 | 1 | 0.019 0.058 0.643 | 6 | 7.513 | -1.513 | 19.58 | 1.67 |
| O35 | 1 | 0.945 0.302 0.585 | 6 | 7.504 | -1.504 | 17.45 | 1.61 |
| O36 | 1 | 0.072 0.708 0.405 | 6 | 7.510 | -1.510 | 18.70 | 1.65 |

For an error bar the charges were found again in r²SCAN with lighter settings: 500 eV, a 1×1×1 mesh, a grid of 100×128×144 points and no rVV10.

```
* Integrated atomic properties
# Integrable properties 1 to 4
# Id   cp   ncp   Name  Z   mult     Volume            Pop             Lap          electrons
  1    1    1      O    8   --   1.30381351E+02  9.45217871E+00  1.36369055E+00  7.49312351E+00
  2    2    2      O    8   --   1.06819915E+02  9.52672966E+00  4.49026570E-01  7.56180376E+00
  3    3    3      O    8   --   1.03244385E+02  9.65588402E+00  1.46931542E-02  7.57401152E+00
  4    4    4      O    8   --   1.37760574E+02  9.47598707E+00 -1.65809637E+00  7.50438735E+00
  5    5    5      O    8   --   1.18259739E+02  9.47823470E+00  4.13293625E+00  7.49158258E+00
  6    6    6      O    8   --   1.22142508E+02  9.64264700E+00 -9.22200226E-01  7.49710121E+00
  7    7    7      O    8   --   1.38300722E+02  9.43937037E+00  4.72130980E-01  7.50350989E+00
  8    8    8      O    8   --   9.96385846E+01  9.79637643E+00  1.24297704E+00  7.56710635E+00
  9    9    9      O    8   --   1.08061385E+02  9.86823835E+00  5.10705823E-01  7.56940257E+00
  10   10   10     O    8   --   1.21263720E+02  9.39237030E+00 -3.12083264E-01  7.48625008E+00
  11   11   11     O    8   --   1.36388267E+02  9.42123422E+00  2.01320315E-01  7.50408783E+00
  12   12   12     O    8   --   1.23226412E+02  9.46668668E+00 -8.02573545E-01  7.49660348E+00
  13   13   13     O    8   --   1.33656040E+02  9.65805407E+00 -3.87834128E-01  7.49145951E+00
  14   14   14     O    8   --   1.04978077E+02  9.53632811E+00 -1.04210898E-01  7.56181645E+00
  15   15   15     O    8   --   1.04339545E+02  9.57736363E+00  2.80195440E-01  7.57121218E+00
  16   16   16     O    8   --   1.25432494E+02  9.46709773E+00  1.75393057E-01  7.49315694E+00
  17   17   17     O    8   --   1.33544672E+02  9.66050335E+00 -1.41247944E+00  7.49723001E+00
  18   18   18     O    8   --   1.31904586E+02  9.53725629E+00  3.85989977E-02  7.49225294E+00
  19   19   19     O    8   --   1.35680285E+02  9.46305375E+00 -6.03239390E-01  7.50544608E+00
  20   20   20     O    8   --   9.88246715E+01  9.55488555E+00  5.25192814E-01  7.56878941E+00
  21   21   21     O    8   --   1.05894042E+02  9.65895581E+00  1.37050093E+00  7.57076279E+00
  22   22   22     O    8   --   1.29206575E+02  9.52889627E+00  1.34108408E-01  7.49219101E+00
  23   23   23     O    8   --   1.38965915E+02  9.51325627E+00  4.26648366E-03  7.50381496E+00
  24   24   24     O    8   --   1.31716175E+02  9.43459478E+00  9.30661703E-03  7.49410832E+00
  25   25   25     O    8   --   1.37913474E+02  9.53546663E+00 -6.67115290E-02  7.49856612E+00
  26   26   26     O    8   --   1.04628115E+02  9.68748665E+00  3.53384198E+00  7.56280513E+00
  27   27   27     O    8   --   1.19272923E+02  9.51055656E+00 -1.63046125E-01  7.49556535E+00
  28   28   28     O    8   --   1.02691687E+02  9.53050979E+00 -1.52294488E-01  7.57538822E+00
  29   29   29     O    8   --   1.44085851E+02  9.42049159E+00 -3.79461175E-01  7.50137883E+00
  30   30   30     O    8   --   1.32861786E+02  9.47109355E+00  6.99654307E-02  7.49473161E+00
  31   31   31     O    8   --   1.33303304E+02  9.46219275E+00  2.61826110E-02  7.50488404E+00
  32   32   32     O    8   --   1.02294550E+02  9.47642929E+00  2.94815577E-01  7.56542912E+00
  33   33   33     O    8   --   1.08986196E+02  9.55037421E+00 -1.10514438E-01  7.57295838E+00
  34   34   34     O    8   --   1.32331946E+02  9.45979401E+00 -2.71776101E-01  7.50627379E+00
  35   35   35     O    8   --   1.17633127E+02  9.43748900E+00  2.11350164E-01  7.49607657E+00
  36   36   36     O    8   --   1.26091497E+02  9.46124633E+00  4.73593475E-02  7.50178650E+00
  37   37   37     P    15  --   2.25966991E+01  1.07502579E+01  1.44915873E+00  1.31554323E+00
  38   38   38     P    15  --   2.27374975E+01  1.16083447E+01 -6.35822320E-01  1.31639261E+00
  39   39   39     P    15  --   2.26592562E+01  1.13563498E+01  4.52828563E-01  1.31546658E+00
  40   40   40     P    15  --   2.27904139E+01  1.22129848E+01 -2.58678461E+00  1.31766284E+00
  41   41   41     P    15  --   2.25897964E+01  1.18134653E+01  1.41135282E+00  1.31300064E+00
  42   42   42     P    15  --   2.28868658E+01  1.13907332E+01  3.97652043E-02  1.32311883E+00
  43   43   43     P    15  --   2.27676856E+01  1.10983724E+01 -5.39050909E-01  1.31763961E+00
  44   44   44     P    15  --   2.27612319E+01  1.10793908E+01 -5.38646421E-01  1.31719558E+00
  45   45   45     P    15  --   2.26987729E+01  1.12492699E+01 -2.22310569E-01  1.31695469E+00
  46   46   46     P    15  --   2.28478894E+01  1.05862157E+01  1.52917046E-01  1.32005440E+00
  47   47   47     P    15  --   2.23903555E+01  1.07466768E+01  1.22882886E-01  1.31547689E+00
  48   48   48     P    15  --   2.27508021E+01  1.06319444E+01 -2.99825267E-01  1.31580807E+00
  49   49   49     K    19  --   1.39403473E+02  1.72018241E+01 -1.12494633E-03  8.10601331E+00
  50   50   50     K    19  --   1.42057653E+02  1.75056743E+01 -3.41037710E-01  8.10340401E+00
  51   51   51     K    19  --   1.40942331E+02  1.86869715E+01  2.05536914E-01  8.10417678E+00
  52   52   52     K    19  --   1.41427338E+02  1.73076673E+01 -3.49876310E-03  8.10348216E+00
  53   53   53     Rb   37  --   1.77802935E+02  3.45390183E+01 -1.30359114E-01  8.10485773E+00
  54   54   54     Rb   37  --   1.77323906E+02  3.45239728E+01 -1.17887987E-01  8.10383387E+00
  55   55   55     Rb   37  --   1.77941161E+02  4.81474795E+01 -4.35778376E+00  8.10389650E+00
  56   56   56     Rb   37  --   1.79349752E+02  3.46986220E+01  4.07621718E-01  8.10282786E+00
  57   57   57     Tl   81  --   2.10127410E+02  9.45346902E+01 -2.26639786E+00  1.41499498E+01
  58   58   58     Tl   81  --   2.09665943E+02  7.35469339E+01  3.25207715E-01  1.41484757E+01
  59   59   59     Tl   81  --   2.09992574E+02  7.63759408E+01 -2.00358029E-01  1.41497700E+01
  60   60   60     Tl   81  --   2.09946789E+02  7.53619348E+01 -8.84207493E-02  1.41479413E+01
------------------------------------------------------------------------------------------------
  Sum                            6.77018363E+03  1.02016405E+03 -1.60002706E-11  4.07999997E+02
```

critic2 took 6.8 s, reading the grids included, with 16 threads (AMD EPYC).

Then they were found with those settings in the hybrid HSE06.

```
       N       E                     dE             d eps       ncg     rms          rms(c)
DAV:   1    -0.502103347597E+03   -0.50210E+03   -0.52774E+00   560   0.837E+00    0.717E+00
DAV:   2    -0.502162600544E+03   -0.59253E-01   -0.52153E-01   816   0.315E+00    0.842E+00
DAV:   3    -0.502161818633E+03    0.78191E-03   -0.75253E-02   896   0.104E+00    0.721E+00
DAV:   4    -0.502160737181E+03    0.10815E-02   -0.16761E-02   720   0.454E-01    0.565E+00
DAV:   5    -0.502159598250E+03    0.11389E-02   -0.42525E-03   368   0.222E-01    0.449E+00
DAV:   6    -0.502158809669E+03    0.78858E-03   -0.19529E-03   368   0.196E-01    0.345E+00
DAV:   7    -0.502158366988E+03    0.44268E-03   -0.12366E-03   320   0.174E-01    0.264E+00
DAV:   8    -0.502158138351E+03    0.22864E-03   -0.81607E-04   272   0.172E-01    0.197E+00
DAV:   9    -0.502158044061E+03    0.94290E-04   -0.73984E-04   272   0.163E-01    0.147E+00
DAV:  10    -0.502158021808E+03    0.22254E-04   -0.62341E-04   272   0.154E-01    0.110E+00
DAV:  11    -0.502158031779E+03   -0.99714E-05   -0.52218E-04   272   0.137E-01    0.814E-01
DAV:  12    -0.502158053472E+03   -0.21694E-04   -0.40977E-04   272   0.127E-01    0.604E-01
DAV:  13    -0.502158077472E+03   -0.24000E-04   -0.32681E-04   272   0.109E-01    0.443E-01
DAV:  14    -0.502158098688E+03   -0.21216E-04   -0.24550E-04   272   0.996E-02
   1 F= -.50215810E+03 E0= -.50215810E+03  d E =-.591258E-57
```

```
* Integrated atomic properties
# Integrable properties 1 to 4
# Id   cp   ncp   Name  Z   mult     Volume            Pop             Lap          electrons
  1    1    1      O    8   --   1.30680006E+02  9.45642726E+00  1.35338133E+00  7.49743941E+00
  2    2    2      O    8   --   1.06845851E+02  9.52231043E+00  4.73939113E-01  7.55732531E+00
  3    3    3      O    8   --   1.03199609E+02  9.65123326E+00  2.23392941E-02  7.56938574E+00
  4    4    4      O    8   --   1.37695272E+02  9.47518802E+00 -1.67234766E+00  7.50345612E+00
  5    5    5      O    8   --   1.18466732E+02  9.48410402E+00  4.41952369E+00  7.49735226E+00
  6    6    6      O    8   --   1.22241654E+02  9.64594205E+00 -9.32350181E-01  7.50033676E+00
  7    7    7      O    8   --   1.38218126E+02  9.43844905E+00  4.64452761E-01  7.50242125E+00
  8    8    8      O    8   --   9.95938034E+01  9.79171046E+00  1.23787661E+00  7.56251032E+00
  9    9    9      O    8   --   1.08099187E+02  9.86376458E+00  5.17590054E-01  7.56499729E+00
  10   10   10     O    8   --   1.21646508E+02  9.39924433E+00 -3.59512615E-01  7.49305356E+00
  11   11   11     O    8   --   1.36296909E+02  9.42025756E+00  2.66016206E-01  7.50294631E+00
  12   12   12     O    8   --   1.23320097E+02  9.46995883E+00 -6.95112357E-01  7.49975838E+00
  13   13   13     O    8   --   1.33936178E+02  9.66225838E+00 -4.05549388E-01  7.49580356E+00
  14   14   14     O    8   --   1.04998226E+02  9.53195085E+00 -1.08050896E-01  7.55738749E+00
  15   15   15     O    8   --   1.04300180E+02  9.57262507E+00  2.74573953E-01  7.56644444E+00
  16   16   16     O    8   --   1.25747426E+02  9.47215016E+00  1.98915802E-01  7.49827153E+00
  17   17   17     O    8   --   1.33546166E+02  9.66230325E+00 -1.39045265E+00  7.49910255E+00
  18   18   18     O    8   --   1.31921984E+02  9.53934708E+00  2.24608213E-02  7.49434319E+00
  19   19   19     O    8   --   1.35615759E+02  9.46230447E+00 -6.02177305E-01  7.50453722E+00
  20   20   20     O    8   --   9.87808528E+01  9.55028019E+00  5.23225752E-01  7.56411035E+00
  21   21   21     O    8   --   1.05896980E+02  9.65448914E+00  1.36635103E+00  7.56623480E+00
  22   22   22     O    8   --   1.29532039E+02  9.53357568E+00  1.57677526E-01  7.49686861E+00
  23   23   23     O    8   --   1.38797034E+02  9.51202485E+00  2.03646690E-02  7.50252860E+00
  24   24   24     O    8   --   1.31728754E+02  9.43667878E+00  1.80957240E-02  7.49613877E+00
  25   25   25     O    8   --   1.38073720E+02  9.53703736E+00 -8.30660602E-02  7.50020020E+00
  26   26   26     O    8   --   1.04651589E+02  9.68292895E+00  3.51477381E+00  7.55824512E+00
  27   27   27     O    8   --   1.19409933E+02  9.51471613E+00 -1.53107486E-01  7.49965142E+00
  28   28   28     O    8   --   1.02643500E+02  9.52581929E+00 -1.54692949E-01  7.57061967E+00
  29   29   29     O    8   --   1.43930201E+02  9.41960460E+00 -3.61141400E-01  7.50044629E+00
  30   30   30     O    8   --   1.32872287E+02  9.47299601E+00  8.65514344E-02  7.49657224E+00
  31   31   31     O    8   --   1.33211036E+02  9.46130933E+00  3.93329781E-02  7.50378631E+00
  32   32   32     O    8   --   1.02243878E+02  9.47175988E+00  3.11168875E-01  7.56062874E+00
  33   33   33     O    8   --   1.09025835E+02  9.54584367E+00 -1.20721672E-01  7.56833703E+00
  34   34   34     O    8   --   1.32243219E+02  9.45888512E+00 -2.56389580E-01  7.50519705E+00
  35   35   35     O    8   --   1.17759499E+02  9.44176033E+00  1.85155546E-01  7.50022706E+00
  36   36   36     O    8   --   1.26072197E+02  9.46226490E+00  9.16172214E-02  7.50262017E+00
  37   37   37     P    15  --   2.25572880E+01  1.07600922E+01  1.44831527E+00  1.32529081E+00
  38   38   38     P    15  --   2.26977336E+01  1.16182856E+01 -6.38441570E-01  1.32624203E+00
  39   39   39     P    15  --   2.26154382E+01  1.13660659E+01  4.56664336E-01  1.32508236E+00
  40   40   40     P    15  --   2.27512595E+01  1.22226917E+01 -2.61977961E+00  1.32721395E+00
  41   41   41     P    15  --   2.25452934E+01  1.18231573E+01  1.37306089E+00  1.32260997E+00
  42   42   42     P    15  --   2.28399510E+01  1.14003265E+01  3.04746349E-02  1.33264327E+00
  43   43   43     P    15  --   2.27178428E+01  1.11078422E+01 -5.27132155E-01  1.32700266E+00
  44   44   44     P    15  --   2.27090198E+01  1.10888657E+01 -5.46432000E-01  1.32654246E+00
  45   45   45     P    15  --   2.26541169E+01  1.12589429E+01 -2.31681941E-01  1.32649192E+00
  46   46   46     P    15  --   2.27897734E+01  1.05958652E+01  1.47264384E-01  1.32960786E+00
  47   47   47     P    15  --   2.23560524E+01  1.07563487E+01  1.25384443E-01  1.32503376E+00
  48   48   48     P    15  --   2.27052558E+01  1.06414883E+01 -3.01396830E-01  1.32521201E+00
  49   49   49     K    19  --   1.39602703E+02  1.71998998E+01  1.01309649E-03  8.10428830E+00
  50   50   50     K    19  --   1.42311110E+02  1.75032688E+01 -3.36726211E-01  8.10101793E+00
  51   51   51     K    19  --   1.41194144E+02  1.86847131E+01  2.17648776E-01  8.10187719E+00
  52   52   52     K    19  --   1.41706618E+02  1.73053601E+01 -1.46566709E-02  8.10123396E+00
  53   53   53     Rb   37  --   1.78027282E+02  3.45372149E+01 -1.36599653E-01  8.10302440E+00
  54   54   54     Rb   37  --   1.77567237E+02  3.45214449E+01 -1.20561445E-01  8.10109578E+00
  55   55   55     Rb   37  --   1.78170471E+02  4.81448795E+01 -4.34610741E+00  8.10084306E+00
  56   56   56     Rb   37  --   1.79584565E+02  3.46960472E+01  4.13671796E-01  8.10004964E+00
  57   57   57     Tl   81  --   2.09438769E+02  9.45119219E+01 -2.58537458E+00  1.41282750E+01
  58   58   58     Tl   81  --   2.08915137E+02  7.35239426E+01  3.02622730E-01  1.41264646E+01
  59   59   59     Tl   81  --   2.09286114E+02  7.63531006E+01 -2.41485918E-01  1.41279691E+01
  60   60   60     Tl   81  --   2.09198226E+02  7.53386027E+01 -1.40456363E-01  1.41256001E+01
------------------------------------------------------------------------------------------------
  Sum                            6.77018363E+03  1.02016387E+03  2.45772847E-12  4.07999997E+02
```

The error bar is the root of the sum of the squares of the two changes in each element's mean. It covers the settings and the choice between these two functionals, and not the choice of how to divide space.

| Element | First run (e) | Lighter settings (e) | HSE06 (e) | ± |
| --- | --- | --- | --- | --- |
| Rb | +0.895 | +0.896 | +0.899 | 0.003 |
| K | +0.895 | +0.896 | +0.898 | 0.002 |
| Tl | +0.849 | +0.851 | +0.873 | 0.022 |
| P | +3.707 | +3.683 | +3.673 | 0.026 |
| O | -1.529 | -1.521 | -1.521 | 0.007 |

Hirshfeld's rule divides space otherwise. It shares the density at each point among the atoms in proportion to their free, neutral densities, and usually gives smaller charges. Here it was applied to the smooth valence density of the first run.

```
* Integrated atomic properties
# Integrable properties 1 to 4
# Id   cp   ncp   Name  Z   mult     Volume            Pop             Lap          electrons
  1    1    1      O    8   --   7.29946644E+01  8.30132319E+00 -2.32333581E+00  6.31920682E+00
  2    2    2      O    8   --   5.93795951E+01  8.15695563E+00 -3.00969943E+00  6.15918897E+00
  3    3    3      O    8   --   5.83880146E+01  8.19488840E+00 -3.00804814E+00  6.16645640E+00
  4    4    4      O    8   --   7.54428122E+01  8.33865360E+00 -2.31386650E+00  6.32776144E+00
  5    5    5      O    8   --   6.85350355E+01  8.35309894E+00 -2.39275257E+00  6.30943616E+00
  6    6    6      O    8   --   7.07609683E+01  8.32644428E+00 -2.35656984E+00  6.31783966E+00
  7    7    7      O    8   --   7.57246311E+01  8.32627318E+00 -2.31646539E+00  6.32484161E+00
  8    8    8      O    8   --   5.73559617E+01  8.22959980E+00 -3.01511217E+00  6.17034422E+00
  9    9    9      O    8   --   5.94581669E+01  8.29089603E+00 -3.02889951E+00  6.16046969E+00
  10   10   10     O    8   --   6.82572296E+01  8.31274667E+00 -2.38754556E+00  6.30637354E+00
  11   11   11     O    8   --   7.48477291E+01  8.32363309E+00 -2.31913344E+00  6.32450547E+00
  12   12   12     O    8   --   7.06941920E+01  8.29477577E+00 -2.36647909E+00  6.31472576E+00
  13   13   13     O    8   --   7.44384101E+01  8.31354979E+00 -2.30899196E+00  6.31849725E+00
  14   14   14     O    8   --   5.87797350E+01  8.15233573E+00 -3.00385732E+00  6.16333568E+00
  15   15   15     O    8   --   5.84717539E+01  8.17283128E+00 -3.00249750E+00  6.16500871E+00
  16   16   16     O    8   --   7.09790827E+01  8.31758706E+00 -2.36592346E+00  6.31355732E+00
  17   17   17     O    8   --   7.42803584E+01  8.28881162E+00 -2.31487035E+00  6.32262717E+00
  18   18   18     O    8   --   7.35923989E+01  8.31383012E+00 -2.33125640E+00  6.31992127E+00
  19   19   19     O    8   --   7.49997903E+01  8.32996312E+00 -2.31976471E+00  6.32930867E+00
  20   20   20     O    8   --   5.69903899E+01  8.15936041E+00 -3.01079650E+00  6.16911698E+00
  21   21   21     O    8   --   5.86746045E+01  8.23851133E+00 -3.03830009E+00  6.16188861E+00
  22   22   22     O    8   --   7.14610357E+01  8.33552457E+00 -2.38313107E+00  6.30766568E+00
  23   23   23     O    8   --   7.55090848E+01  8.32238328E+00 -2.32201371E+00  6.33133134E+00
  24   24   24     O    8   --   7.29867909E+01  8.33866750E+00 -2.35256805E+00  6.31970942E+00
  25   25   25     O    8   --   7.52763689E+01  8.33064904E+00 -2.31126094E+00  6.32308470E+00
  26   26   26     O    8   --   5.86078441E+01  8.17276997E+00 -3.01601518E+00  6.16003935E+00
  27   27   27     O    8   --   6.90199426E+01  8.32766630E+00 -2.40173638E+00  6.30820357E+00
  28   28   28     O    8   --   5.77953291E+01  8.21999741E+00 -3.02607935E+00  6.16946273E+00
  29   29   29     O    8   --   7.74175301E+01  8.29725806E+00 -2.29999951E+00  6.32730314E+00
  30   30   30     O    8   --   7.37809829E+01  8.40450146E+00 -2.35562734E+00  6.32175878E+00
  31   31   31     O    8   --   7.41192199E+01  8.31200367E+00 -2.32166781E+00  6.32919765E+00
  32   32   32     O    8   --   5.81015475E+01  8.19775723E+00 -3.02049013E+00  6.16336894E+00
  33   33   33     O    8   --   5.90850504E+01  8.22004624E+00 -3.04032948E+00  6.15723402E+00
  34   34   34     O    8   --   7.36782580E+01  8.31990618E+00 -2.32813836E+00  6.33144496E+00
  35   35   35     O    8   --   6.88025834E+01  8.34517459E+00 -2.40559202E+00  6.30861755E+00
  36   36   36     O    8   --   7.20685696E+01  8.35114241E+00 -2.37136511E+00  6.31777707E+00
  37   37   37     P    15  --   1.15248681E+02  1.44260262E+01  5.84776362E+00  4.56589242E+00
  38   38   38     P    15  --   1.20082557E+02  1.42187334E+01  5.85913025E+00  4.56092972E+00
  39   39   39     P    15  --   1.19819243E+02  1.45632622E+01  5.83629330E+00  4.55870902E+00
  40   40   40     P    15  --   1.15169373E+02  1.46495767E+01  5.83483187E+00  4.56239981E+00
  41   41   41     P    15  --   1.19220619E+02  1.45353739E+01  5.84848072E+00  4.56248451E+00
  42   42   42     P    15  --   1.19845133E+02  1.44516037E+01  5.83730555E+00  4.56079765E+00
  43   43   43     P    15  --   1.20339288E+02  1.41000317E+01  5.84121329E+00  4.55555103E+00
  44   44   44     P    15  --   1.13750291E+02  1.42242913E+01  5.83272068E+00  4.56692643E+00
  45   45   45     P    15  --   1.15421290E+02  1.51042905E+01  5.81184881E+00  4.56126889E+00
  46   46   46     P    15  --   1.19950746E+02  1.41430800E+01  5.84580785E+00  4.55841502E+00
  47   47   47     P    15  --   1.13747498E+02  1.43951960E+01  5.82836899E+00  4.56510736E+00
  48   48   48     P    15  --   1.14851175E+02  1.41771073E+01  5.81325993E+00  4.56184407E+00
  49   49   49     K    19  --   2.21026016E+02  1.87594161E+01  2.08385938E+00  8.70220810E+00
  50   50   50     K    19  --   2.25487257E+02  1.89472763E+01  2.00973595E+00  8.67109562E+00
  51   51   51     K    19  --   2.23701155E+02  1.85105291E+01  2.03717387E+00  8.67970316E+00
  52   52   52     K    19  --   2.24450249E+02  1.85621011E+01  2.03938989E+00  8.67842861E+00
  53   53   53     Rb   37  --   2.52984098E+02  3.96484989E+01  2.15340482E+00  8.68668643E+00
  54   54   54     Rb   37  --   2.52654406E+02  3.74182135E+01  2.11455805E+00  8.66831840E+00
  55   55   55     Rb   37  --   2.53609904E+02  3.60536180E+01  2.07422636E+00  8.65412563E+00
  56   56   56     Rb   37  --   2.56588053E+02  3.52394624E+01  2.09278492E+00  8.66030240E+00
  57   57   57     Tl   81  --   2.50526345E+02  7.62530806E+01  1.46548004E+00  1.45571668E+01
  58   58   58     Tl   81  --   2.49399717E+02  1.01570152E+02  1.46489509E+00  1.45529144E+01
  59   59   59     Tl   81  --   2.50676760E+02  7.40741076E+01  1.48466174E+00  1.45607895E+01
  60   60   60     Tl   81  --   2.50878112E+02  8.85601350E+01  1.43298518E+00  1.45473226E+01
------------------------------------------------------------------------------------------------
  Sum                            6.77018363E+03  1.03481668E+03  3.24940963E-10  4.07999998E+02
```

critic2 took 24.0 s, reading the grids included, with 16 threads (AMD EPYC).

| Element | Valence | Mean N | Hirshfeld charge (e) | Bader charge (e) |
| --- | --- | --- | --- | --- |
| Rb | 9 | 8.667 | +0.333 | +0.895 |
| K | 9 | 8.683 | +0.317 | +0.895 |
| Tl | 15 | 14.555 | +0.445 | +0.849 |
| P | 5 | 4.562 | +0.438 | +3.707 |
| O | 6 | 6.268 | -0.268 | -1.529 |

The nominal charges are oxidation states that were assumed with the composition, and not calculated, so they need not be this structure's. Against them the mean Bader charges are Rb +0.90 for +1 (90%), K +0.89 for +1 (89%), Tl +0.85 for +1 (85%), P +3.71 for +5 (74%) and O -1.53 for -2 (76%).

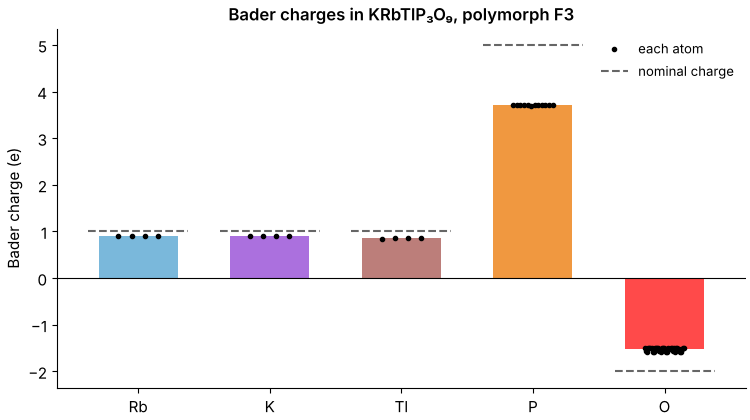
Ordering F3-243 (P1). The Bader charge of each atom (dots) and each element's mean (bars), with the assumed nominal charges (dashed).

Neighbours are pairs with no third atom in the sphere that they span, and within 1.2 times either atom's nearest distance, with each distance scaled by the two covalent radii. A contact with under a fifth of the density of the densest one between the same elements is left out, as is one whose line dips twice. Along each pair's straight line the density of all electrons was interpolated, and its least value found. That lies close to the bond critical point of an unbent bond. It is low where closed shells touch, and higher where electrons are shared. Its place divides the distance into two radii.

| Pair | Distance (Å) | In the cell | Least density (e/Å³) | First radius (Å) | Second radius (Å) |
| --- | --- | --- | --- | --- | --- |
| P3–O29 | 1.482 | 1 | 1.716 | 0.61 | 0.87 |
| P7–O23 | 1.483 | 1 | 1.715 | 0.61 | 0.87 |
| P9–O11 | 1.483 | 1 | 1.714 | 0.61 | 0.87 |
| P10–O25 | 1.483 | 1 | 1.710 | 0.61 | 0.87 |
| P11–O34 | 1.483 | 1 | 1.714 | 0.61 | 0.87 |
| P1–O4 | 1.484 | 1 | 1.709 | 0.61 | 0.88 |
| P12–O31 | 1.484 | 1 | 1.713 | 0.61 | 0.88 |
| P2–O1 | 1.485 | 1 | 1.702 | 0.61 | 0.88 |
| P4–O7 | 1.485 | 1 | 1.708 | 0.61 | 0.88 |
| P5–O17 | 1.485 | 1 | 1.704 | 0.61 | 0.88 |
| P6–O13 | 1.485 | 1 | 1.704 | 0.61 | 0.88 |
| P8–O19 | 1.485 | 1 | 1.708 | 0.61 | 0.88 |
| P2–O24 | 1.487 | 1 | 1.698 | 0.61 | 0.88 |
| P5–O16 | 1.487 | 1 | 1.694 | 0.61 | 0.88 |
| P7–O22 | 1.487 | 1 | 1.693 | 0.61 | 0.88 |
| P10–O30 | 1.487 | 1 | 1.697 | 0.61 | 0.88 |
| P6–O18 | 1.488 | 1 | 1.694 | 0.61 | 0.88 |
| P12–O36 | 1.488 | 1 | 1.694 | 0.61 | 0.88 |
| P3–O10 | 1.489 | 1 | 1.688 | 0.61 | 0.88 |
| P8–O6 | 1.489 | 1 | 1.690 | 0.61 | 0.88 |
| P4–O12 | 1.490 | 1 | 1.685 | 0.61 | 0.88 |
| P9–O27 | 1.490 | 1 | 1.683 | 0.61 | 0.88 |
| P11–O35 | 1.490 | 1 | 1.682 | 0.61 | 0.88 |
| P1–O5 | 1.492 | 1 | 1.677 | 0.61 | 0.88 |
| P1–O14 | 1.611 | 1 | 1.236 | 0.64 | 0.97 |
| P11–O26 | 1.611 | 1 | 1.238 | 0.64 | 0.97 |
| P2–O3 | 1.613 | 1 | 1.225 | 0.65 | 0.97 |
| P3–O20 | 1.613 | 1 | 1.223 | 0.65 | 0.97 |
| P9–O2 | 1.613 | 1 | 1.227 | 0.65 | 0.97 |
| P12–O33 | 1.613 | 1 | 1.228 | 0.65 | 0.97 |
| P4–O9 | 1.614 | 1 | 1.229 | 0.65 | 0.97 |
| P8–O21 | 1.614 | 1 | 1.228 | 0.65 | 0.97 |
| P5–O8 | 1.615 | 1 | 1.221 | 0.65 | 0.97 |
| P7–O32 | 1.615 | 1 | 1.220 | 0.65 | 0.97 |
| P1–O3 | 1.617 | 1 | 1.219 | 0.65 | 0.97 |
| P6–O15 | 1.617 | 1 | 1.220 | 0.65 | 0.97 |
| P8–O20 | 1.617 | 1 | 1.216 | 0.65 | 0.97 |
| P12–O32 | 1.617 | 1 | 1.223 | 0.65 | 0.97 |
| P11–O15 | 1.618 | 1 | 1.221 | 0.65 | 0.97 |
| P4–O8 | 1.619 | 1 | 1.212 | 0.65 | 0.97 |
| P5–O33 | 1.619 | 1 | 1.219 | 0.65 | 0.97 |
| P9–O28 | 1.620 | 1 | 1.209 | 0.65 | 0.97 |
| P2–O2 | 1.621 | 1 | 1.211 | 0.65 | 0.97 |
| P10–O28 | 1.621 | 1 | 1.202 | 0.65 | 0.97 |
| P10–O26 | 1.622 | 1 | 1.212 | 0.65 | 0.97 |
| P3–O9 | 1.625 | 1 | 1.204 | 0.65 | 0.97 |
| P7–O21 | 1.626 | 1 | 1.199 | 0.65 | 0.98 |
| P6–O14 | 1.628 | 1 | 1.194 | 0.65 | 0.98 |
| Tl1–O1 | 2.785 | 1 | 0.153 | 1.50 | 1.28 |
| Tl1–O17 | 2.822 | 1 | 0.143 | 1.52 | 1.30 |
| Tl1–O12 | 2.838 | 1 | 0.136 | 1.53 | 1.31 |
| Tl1–O13 | 2.884 | 1 | 0.125 | 1.56 | 1.33 |
| Tl1–O10 | 3.007 | 1 | 0.101 | 1.62 | 1.38 |
| Tl1–O6 | 3.021 | 1 | 0.097 | 1.63 | 1.39 |
| Tl1–O5 | 3.184 | 1 | 0.074 | 1.72 | 1.46 |
| Rb1–O23 | 2.790 | 1 | 0.124 | 1.48 | 1.31 |
| Rb2–O31 | 2.795 | 1 | 0.121 | 1.48 | 1.31 |
| Rb4–O34 | 2.801 | 1 | 0.118 | 1.48 | 1.32 |
| Rb3–O11 | 2.802 | 1 | 0.118 | 1.49 | 1.32 |
| Rb1–O1 | 2.836 | 1 | 0.111 | 1.50 | 1.33 |
| Rb2–O34 | 2.847 | 1 | 0.117 | 1.51 | 1.34 |
| Rb1–O25 | 2.867 | 1 | 0.106 | 1.52 | 1.35 |
| Rb3–O31 | 2.875 | 1 | 0.111 | 1.52 | 1.35 |
| Rb3–O20 | 2.877 | 1 | 0.103 | 1.52 | 1.35 |
| Rb3–O34 | 2.890 | 1 | 0.103 | 1.53 | 1.36 |
| Rb3–O23 | 2.893 | 1 | 0.100 | 1.53 | 1.36 |
| Rb4–O8 | 2.894 | 1 | 0.099 | 1.53 | 1.36 |
| Rb2–O24 | 2.897 | 1 | 0.098 | 1.54 | 1.36 |
| Rb2–O28 | 2.899 | 1 | 0.098 | 1.54 | 1.36 |
| Rb4–O19 | 2.918 | 1 | 0.101 | 1.55 | 1.37 |
| Rb1–O36 | 2.922 | 1 | 0.094 | 1.55 | 1.37 |
| Rb4–O4 | 2.925 | 1 | 0.096 | 1.55 | 1.37 |
| Rb4–O29 | 2.928 | 1 | 0.092 | 1.55 | 1.38 |
| Rb1–O12 | 2.936 | 1 | 0.089 | 1.56 | 1.38 |
| Rb2–O30 | 2.943 | 1 | 0.094 | 1.56 | 1.38 |
| Rb2–O19 | 2.954 | 1 | 0.090 | 1.57 | 1.39 |
| Rb4–O17 | 2.974 | 1 | 0.088 | 1.58 | 1.40 |
| Rb4–O6 | 2.993 | 1 | 0.087 | 1.56 | 1.44 |
| Rb3–O36 | 3.008 | 1 | 0.085 | 1.56 | 1.44 |
| Rb1–O16 | 3.024 | 1 | 0.079 | 1.60 | 1.42 |
| Rb3–O29 | 3.030 | 1 | 0.079 | 1.61 | 1.42 |
| Rb2–O21 | 3.048 | 1 | 0.068 | 1.62 | 1.43 |
| Rb3–O26 | 3.068 | 1 | 0.065 | 1.63 | 1.44 |
| Rb2–O35 | 3.091 | 1 | 0.072 | 1.61 | 1.48 |
| Rb1–O27 | 3.106 | 1 | 0.067 | 1.62 | 1.49 |
| Rb4–O14 | 3.111 | 1 | 0.060 | 1.65 | 1.46 |
| K3–O19 | 2.704 | 1 | 0.110 | 1.38 | 1.32 |
| K2–O4 | 2.727 | 1 | 0.105 | 1.39 | 1.34 |
| K1–O29 | 2.731 | 1 | 0.106 | 1.39 | 1.34 |
| K4–O7 | 2.742 | 1 | 0.102 | 1.40 | 1.34 |
| K1–O25 | 2.743 | 1 | 0.102 | 1.40 | 1.34 |
| K1–O6 | 2.749 | 1 | 0.102 | 1.40 | 1.35 |
| K4–O18 | 2.776 | 1 | 0.096 | 1.42 | 1.36 |
| K1–O13 | 2.787 | 1 | 0.094 | 1.42 | 1.37 |
| K3–O4 | 2.804 | 1 | 0.098 | 1.43 | 1.37 |
| K4–O31 | 2.805 | 1 | 0.093 | 1.43 | 1.37 |
| K4–O11 | 2.808 | 1 | 0.096 | 1.43 | 1.38 |
| K3–O7 | 2.812 | 1 | 0.092 | 1.43 | 1.38 |
| K2–O17 | 2.816 | 1 | 0.087 | 1.44 | 1.38 |
| K3–O30 | 2.833 | 1 | 0.084 | 1.44 | 1.39 |
| K3–O15 | 2.834 | 1 | 0.083 | 1.45 | 1.39 |
| K1–O36 | 2.837 | 1 | 0.082 | 1.45 | 1.39 |
| K2–O7 | 2.857 | 1 | 0.087 | 1.43 | 1.43 |
| K2–O11 | 2.860 | 1 | 0.082 | 1.46 | 1.40 |
| K2–O23 | 2.872 | 1 | 0.082 | 1.46 | 1.41 |
| K2–O32 | 2.877 | 1 | 0.075 | 1.47 | 1.41 |
| K4–O24 | 2.893 | 1 | 0.078 | 1.48 | 1.42 |
| K4–O3 | 2.918 | 1 | 0.068 | 1.49 | 1.43 |
| K2–O12 | 2.936 | 1 | 0.074 | 1.47 | 1.47 |
| K3–O18 | 2.945 | 1 | 0.070 | 1.47 | 1.47 |
| K1–O22 | 2.996 | 1 | 0.061 | 1.50 | 1.50 |
| K3–O5 | 2.997 | 1 | 0.066 | 1.50 | 1.50 |
| K4–O27 | 3.007 | 1 | 0.064 | 1.50 | 1.50 |
| K1–O35 | 3.046 | 1 | 0.055 | 1.52 | 1.52 |
| K4–O33 | 3.084 | 1 | 0.046 | 1.57 | 1.51 |
| K2–O2 | 3.096 | 1 | 0.045 | 1.58 | 1.52 |
| K3–O9 | 3.103 | 1 | 0.044 | 1.58 | 1.52 |
| Tl1–Tl2 | 3.717 | 1 | 0.048 | 1.86 | 1.86 |
| Tl1–Tl3 | 3.791 | 1 | 0.042 | 1.90 | 1.90 |
| Rb1–Tl4 | 3.709 | 1 | 0.037 | 1.78 | 1.93 |
| Rb1–Tl3 | 3.728 | 1 | 0.035 | 1.79 | 1.94 |
| K1–Tl4 | 3.644 | 1 | 0.030 | 1.68 | 1.97 |
| K1–Tl2 | 3.663 | 1 | 0.029 | 1.68 | 1.98 |

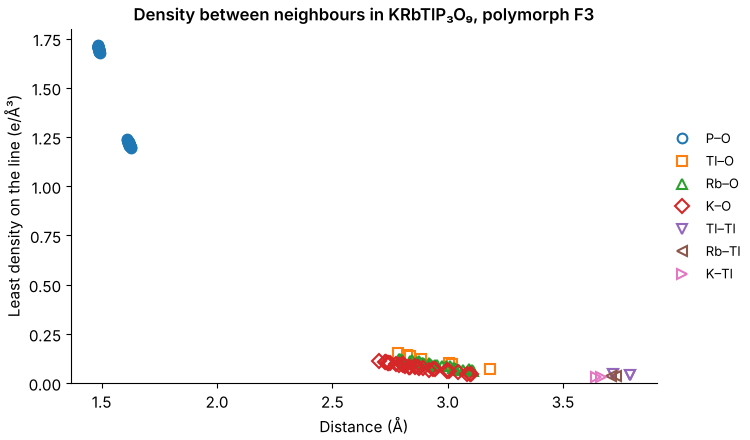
Ordering F3-243 (P1). The least electron density on the straight line between each pair of neighbours, against their distance.

This is the density in e/Å³ along the densest contact of each pair of elements, against the share of the way from the first atom to the second.

| Share | P–O, 1.48 Å | Tl–O, 2.78 Å | Rb–O, 2.79 Å | K–O, 2.70 Å | Tl–Tl, 3.72 Å | Rb–Tl, 3.71 Å | K–Tl, 3.64 Å |
| --- | --- | --- | --- | --- | --- | --- | --- |
| 0.15 | 47.3 | 22.4 | 10.6 | 4.85 | 9.6 | 3.49 | 3.38 |
| 0.20 | 19.4 | 9.68 | 3.44 | 3.42 | 3.05 | 1.76 | 1.67 |
| 0.25 | 7.61 | 4.08 | 2.03 | 2.09 | 1.07 | 0.85 | 0.682 |
| 0.30 | 3.35 | 1.77 | 1.21 | 1.11 | 0.439 | 0.373 | 0.261 |
| 0.35 | 2.01 | 0.833 | 0.674 | 0.559 | 0.201 | 0.159 | 0.102 |
| 0.40 | 1.72 | 0.43 | 0.363 | 0.279 | 0.101 | 0.0713 | 0.0457 |
| 0.45 | 1.79 | 0.247 | 0.202 | 0.153 | 0.0601 | 0.0409 | 0.0307 |
| 0.50 | 2.02 | 0.168 | 0.134 | 0.112 | 0.0483 | 0.0378 | 0.035 |
| 0.55 | 2.36 | 0.155 | 0.128 | 0.125 | 0.059 | 0.055 | 0.057 |
| 0.60 | 2.81 | 0.2 | 0.181 | 0.194 | 0.0988 | 0.101 | 0.108 |
| 0.65 | 3.41 | 0.326 | 0.312 | 0.345 | 0.196 | 0.204 | 0.22 |
| 0.70 | 4.18 | 0.597 | 0.589 | 0.653 | 0.432 | 0.447 | 0.483 |
| 0.75 | 5.11 | 1.17 | 1.17 | 1.28 | 1.06 | 1.09 | 1.18 |
| 0.80 | 6.23 | 2.29 | 2.3 | 2.47 | 3.05 | 3.08 | 3.33 |
| 0.85 | 9.29 | 4.3 | 4.33 | 4.52 | 9.6 | 9.67 | 10.3 |

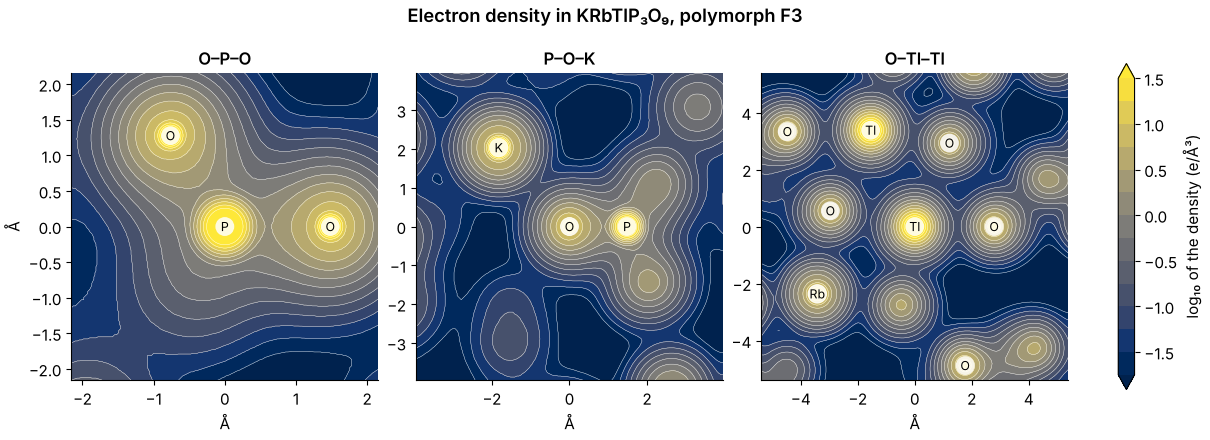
Ordering F3-243 (P1). The density of all electrons in planes through O–P–O, P–O–K and O–Tl–Tl, with contours a quarter of a decade apart. Atoms within 0.35 Å of a plane are labelled.

The electron localisation function, ELF, is near 1 where electrons pair, 0.5 in a uniform gas, and near 0 between closed shells. It was found from the smooth valence orbitals on a grid of 54×64×70 points, so it is only qualitative near a nucleus, and means nothing inside the cores. These are its values along the same lines.

| Share | P–O | Tl–O | Rb–O | K–O | Tl–Tl | Rb–Tl | K–Tl |
| --- | --- | --- | --- | --- | --- | --- | --- |
| 0.25 | 0.30 | 0.18 | 0.89 | 0.87 | 0.39 | 0.88 | 0.82 |
| 0.30 | 0.49 | 0.30 | 0.88 | 0.85 | 0.42 | 0.78 | 0.64 |
| 0.35 | 0.65 | 0.38 | 0.82 | 0.74 | 0.35 | 0.50 | 0.23 |
| 0.40 | 0.75 | 0.33 | 0.61 | 0.40 | 0.22 | 0.12 | 0.03 |
| 0.45 | 0.80 | 0.19 | 0.23 | 0.09 | 0.07 | 0.02 | 0.01 |
| 0.50 | 0.83 | 0.09 | 0.05 | 0.03 | 0.03 | 0.02 | 0.02 |
| 0.55 | 0.83 | 0.07 | 0.05 | 0.06 | 0.06 | 0.09 | 0.13 |
| 0.60 | 0.82 | 0.20 | 0.21 | 0.32 | 0.20 | 0.28 | 0.30 |
| 0.65 | 0.80 | 0.52 | 0.58 | 0.67 | 0.33 | 0.38 | 0.38 |
| 0.70 | 0.74 | 0.76 | 0.80 | 0.81 | 0.40 | 0.43 | 0.42 |
| 0.75 | 0.64 | 0.85 | 0.86 | 0.86 | 0.38 | 0.39 | 0.38 |

| Pair | Mean ELF where the density is least |
| --- | --- |
| P–O | 0.79 |
| Tl–O | 0.06 |
| Rb–O | 0.03 |
| K–O | 0.02 |
| Tl–Tl | 0.03 |
| Rb–Tl | 0.02 |
| K–Tl | 0.01 |

Its maxima above 0.6 that lie over 0.45 Å from every nucleus mark bonding pairs, lone pairs, or the closed outer shell of an anion or a cation. One this close to a heavy atom can lie inside its core. In a void with almost no density the function is unreliable. Those over 0.5 Å beyond the nearest atom's covalent radius aren't listed. This is the highest beside each site.

| Nearest site | ELF | Fractional position | Distance (Å) | Next nearest | Its distance (Å) |
| --- | --- | --- | --- | --- | --- |
| Rb2 | 0.90 | 0.833 0.109 0.471 | 0.77 | O31 | 2.29 |
| Rb4 | 0.90 | 0.944 0.875 0.771 | 0.76 | O29 | 2.40 |
| Rb3 | 0.90 | 0.185 0.953 0.486 | 0.74 | O31 | 2.38 |
| Rb1 | 0.90 | 0.333 0.641 0.286 | 0.77 | O23 | 2.46 |
| O32 | 0.89 | 0.759 0.828 0.300 | 0.60 | P7 | 1.90 |
| O26 | 0.89 | 0.259 0.125 0.543 | 0.62 | P11 | 1.93 |
| O14 | 0.89 | 0.926 0.125 0.886 | 0.61 | P1 | 1.89 |
| O2 | 0.89 | 0.593 0.125 0.214 | 0.61 | P9 | 1.89 |
| O3 | 0.89 | 0.852 0.188 0.086 | 0.62 | P1 | 1.87 |
| O33 | 0.89 | 0.019 0.875 0.171 | 0.63 | P5 | 1.88 |
| O20 | 0.89 | 0.426 0.797 0.629 | 0.61 | P8 | 1.91 |
| O9 | 0.89 | 0.333 0.875 0.843 | 0.59 | P4 | 1.86 |
| O15 | 0.89 | 0.185 0.188 0.757 | 0.57 | P11 | 1.88 |
| O8 | 0.89 | 0.093 0.812 0.971 | 0.59 | P5 | 1.88 |
| O28 | 0.89 | 0.519 0.203 0.429 | 0.63 | P10 | 1.89 |
| O21 | 0.89 | 0.648 0.875 0.500 | 0.59 | P7 | 1.82 |
| K4 | 0.88 | 0.167 0.109 0.143 | 0.69 | O7 | 2.32 |
| K3 | 0.88 | 0.500 0.109 0.814 | 0.71 | O19 | 2.33 |
| K2 | 0.88 | 0.500 0.891 0.186 | 0.67 | O11 | 2.49 |
| K1 | 0.88 | 0.093 0.547 0.657 | 0.69 | O29 | 2.40 |
| O27 | 0.88 | 0.278 0.359 0.243 | 0.61 | P9 | 1.93 |
| O35 | 0.88 | 0.944 0.359 0.586 | 0.60 | P11 | 1.93 |
| O24 | 0.88 | 0.852 0.203 0.300 | 0.59 | P2 | 1.91 |
| O22 | 0.87 | 0.796 0.578 0.514 | 0.61 | P7 | 1.92 |
| O23 | 0.87 | 0.463 0.719 0.386 | 0.59 | P7 | 1.94 |
| O30 | 0.87 | 0.519 0.203 0.629 | 0.62 | P10 | 1.91 |
| O6 | 0.87 | 0.778 0.656 0.700 | 0.59 | P8 | 1.87 |
| O1 | 0.87 | 0.611 0.469 0.186 | 0.60 | P2 | 1.96 |
| O7 | 0.87 | 0.259 0.000 0.014 | 0.60 | P4 | 1.96 |
| O4 | 0.87 | 0.704 0.016 0.014 | 0.59 | P1 | 1.91 |
| O11 | 0.87 | 0.389 0.016 0.343 | 0.63 | P9 | 1.90 |
| O29 | 0.87 | 0.148 0.688 0.714 | 0.60 | P3 | 1.90 |
| O25 | 0.87 | 0.278 0.469 0.529 | 0.62 | P10 | 1.93 |
| O10 | 0.87 | 0.389 0.531 0.829 | 0.60 | P3 | 1.92 |
| O19 | 0.87 | 0.574 0.984 0.686 | 0.58 | P8 | 1.86 |
| O31 | 0.87 | 0.963 0.969 0.414 | 0.62 | P12 | 1.90 |
| O12 | 0.87 | 0.407 0.656 0.071 | 0.57 | P4 | 1.88 |
| O13 | 0.87 | 0.963 0.469 0.843 | 0.62 | P6 | 1.96 |
| O34 | 0.87 | 0.056 0.016 0.671 | 0.59 | P11 | 1.86 |
| O17 | 0.87 | 0.815 0.797 0.043 | 0.57 | P5 | 1.91 |
| O18 | 0.87 | 0.185 0.203 0.971 | 0.59 | P6 | 1.95 |
| O16 | 0.87 | 0.056 0.531 0.143 | 0.63 | P5 | 1.96 |
| O36 | 0.87 | 0.093 0.656 0.386 | 0.61 | P12 | 1.87 |
| O5 | 0.87 | 0.611 0.359 0.914 | 0.65 | P1 | 1.93 |

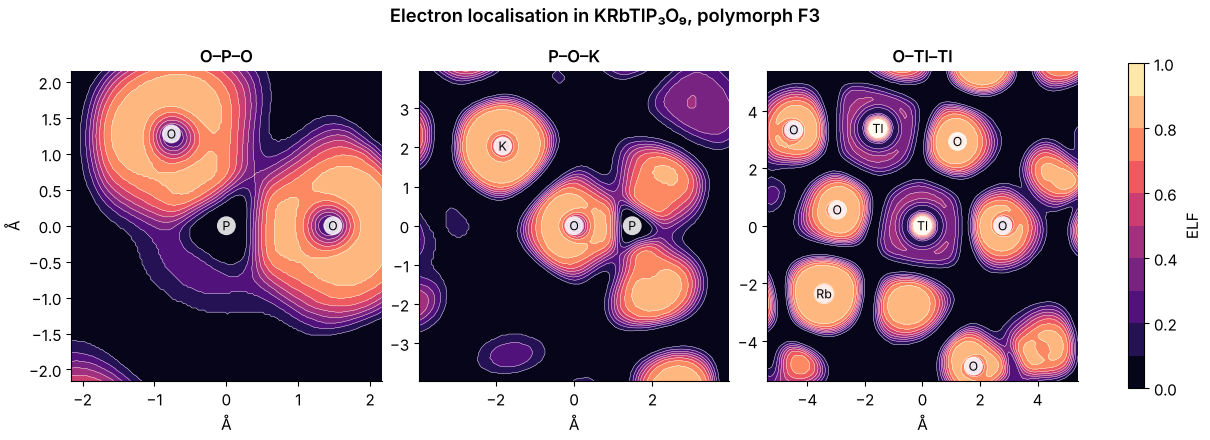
Ordering F3-243 (P1). The electron localisation function of the valence electrons in planes through O–P–O, P–O–K and O–Tl–Tl. Atoms within 0.35 Å of a plane are labelled, and values inside their cores mean nothing. Any specks or ragged edges where the density is low are numerical noise.

VASP averages an electron's electrostatic energy in the smooth density over a small sphere round each nucleus. Between atoms of one element, a lower energy tends to bind the core electrons more tightly. It isn't a core level, which also feels exchange and correlation, and the true shape of the atom's own shells inside its sphere. So calculated core levels can split by more or less. These are VASP's values in eV, with the atoms in order of atomic number.

```
 average (electrostatic) potential at core
       1-121.3315       2-123.4816       3-123.5198       4-121.2305       5-121.4118
       6-121.2750       7-121.1911       8-123.4598       9-123.4267      10-121.3639
      11-121.2162      12-121.3244      13-121.2487      14-123.4509      15-123.4804
      16-121.3184      17-121.2448      18-121.2939      19-121.1669      20-123.4673
      21-123.4121      22-121.2855      23-121.1522      24-121.3209      25-121.2338
      26-123.4599      27-121.3889      28-123.5029      29-121.1827      30-121.2675
      31-121.1255      32-123.4438      33-123.4194      34-121.1964      35-121.3643
      36-121.2346      37-137.5532      38-137.5563      39-137.5038      40-137.5083
      41-137.5041      42-137.5183      43-137.4615      44-137.4738      45-137.5574
      46-137.5133      47-137.5070      48-137.4316      49 -82.4985      50 -82.7111
      51 -82.7216      52 -82.6977      53 -57.1966      54 -57.2792      55 -57.2362
      56 -57.2897      57 -55.4013      58 -55.4070      59 -55.3670      60 -55.3994
```

| Site | Energy at the core (eV) | Below the element's mean (eV) | Madelung potential of the Bader charges (V) | Of the nominal charges (V) |
| --- | --- | --- | --- | --- |
| Rb1 | -57.197 | -0.05 | -9.48 | -11.76 |
| K1 | -82.499 | -0.16 | -10.27 | -12.85 |
| Rb2 | -57.279 | +0.03 | -9.36 | -11.08 |
| K2 | -82.711 | +0.05 | -10.01 | -11.98 |
| K3 | -82.722 | +0.06 | -9.94 | -11.88 |
| Rb3 | -57.236 | -0.01 | -9.48 | -11.24 |
| K4 | -82.698 | +0.04 | -10.04 | -12.01 |
| Rb4 | -57.290 | +0.04 | -9.39 | -11.15 |
| Tl1 | -55.401 | +0.01 | -9.19 | -11.69 |
| Tl2 | -55.407 | +0.01 | -9.21 | -11.73 |
| Tl3 | -55.367 | -0.03 | -9.31 | -11.88 |
| Tl4 | -55.399 | +0.01 | -9.23 | -11.80 |
| P1 | -137.553 | +0.05 | -42.51 | -56.08 |
| P2 | -137.556 | +0.05 | -42.42 | -56.01 |
| P3 | -137.504 | 0.00 | -42.43 | -56.04 |
| P4 | -137.508 | 0.00 | -42.63 | -56.23 |
| P5 | -137.504 | 0.00 | -42.46 | -56.02 |
| P6 | -137.518 | +0.01 | -42.29 | -55.92 |
| P7 | -137.462 | -0.05 | -42.44 | -56.01 |
| P8 | -137.474 | -0.03 | -42.52 | -56.06 |
| P9 | -137.557 | +0.05 | -42.58 | -56.19 |
| P10 | -137.513 | +0.01 | -42.33 | -55.90 |
| P11 | -137.507 | 0.00 | -42.46 | -55.98 |
| P12 | -137.432 | -0.08 | -42.61 | -56.16 |
| O1 | -121.332 | -0.67 | +21.92 | +29.38 |
| O2 | -123.482 | +1.48 | +27.90 | +37.48 |
| O3 | -123.520 | +1.52 | +28.28 | +37.85 |
| O4 | -121.231 | -0.77 | +21.19 | +28.38 |
| O5 | -121.412 | -0.59 | +21.53 | +28.80 |
| O6 | -121.275 | -0.72 | +21.66 | +28.87 |
| O7 | -121.191 | -0.81 | +21.00 | +28.16 |
| O8 | -123.460 | +1.46 | +28.19 | +37.77 |
| O9 | -123.427 | +1.43 | +27.86 | +37.40 |
| O10 | -121.364 | -0.63 | +21.78 | +29.29 |
| O11 | -121.216 | -0.78 | +21.10 | +28.29 |
| O12 | -121.324 | -0.67 | +21.53 | +28.73 |
| O13 | -121.249 | -0.75 | +21.84 | +29.31 |
| O14 | -123.451 | +1.45 | +27.91 | +37.52 |
| O15 | -123.480 | +1.48 | +28.15 | +37.70 |
| O16 | -121.318 | -0.68 | +21.89 | +29.33 |
| O17 | -121.245 | -0.75 | +21.18 | +28.43 |
| O18 | -121.294 | -0.70 | +21.02 | +28.27 |
| O19 | -121.167 | -0.83 | +21.22 | +28.49 |
| O20 | -123.467 | +1.47 | +28.27 | +37.87 |
| O21 | -123.412 | +1.42 | +27.91 | +37.43 |
| O22 | -121.285 | -0.71 | +21.89 | +29.37 |
| O23 | -121.152 | -0.84 | +21.21 | +28.35 |
| O24 | -121.321 | -0.68 | +21.11 | +28.34 |
| O25 | -121.234 | -0.76 | +22.02 | +29.40 |
| O26 | -123.460 | +1.46 | +27.97 | +37.58 |
| O27 | -121.389 | -0.61 | +21.59 | +28.81 |
| O28 | -123.503 | +1.51 | +28.25 | +37.78 |
| O29 | -121.183 | -0.81 | +21.19 | +28.33 |
| O30 | -121.267 | -0.73 | +21.17 | +28.46 |
| O31 | -121.126 | -0.87 | +21.08 | +28.27 |
| O32 | -123.444 | +1.45 | +28.15 | +37.76 |
| O33 | -123.419 | +1.42 | +28.00 | +37.50 |
| O34 | -121.196 | -0.80 | +21.35 | +28.61 |
| O35 | -121.364 | -0.63 | +21.76 | +29.05 |
| O36 | -121.235 | -0.76 | +21.74 | +28.89 |

The Madelung potentials are Ewald sums over point charges at the other nuclei. A higher one binds electrons more tightly, but it leaves out the atom's own charge and the shapes of its neighbours, so it need not follow small shifts. Their energy, E = ½ Σ qV, is -27.47 eV per atom with the Bader charges and -48.22 with the nominal ones.

### Ordering F3-1 (P1)

The cell has 60 atoms, and these vectors in Å, which fix the axes x, y and z and all fractional coordinates: a₁ = (8.5403, -0.0307, -0.0048); a₂ = (1.5079, 10.2469, -0.0245); a₃ = (1.1353, 1.0159, 11.4776). The density is that of r²SCAN+rVV10 in VASP at 600 eV, on a 2×2×2 mesh of k-points, and is tabulated on a grid of 128×150×180 points.

```
       N       E                     dE             d eps       ncg     rms          rms(c)
DAV:   1    -0.759799062989E+03   -0.75980E+03   -0.16685E+01  7280   0.251E+01    0.568E+01
DAV:   2    -0.759622782230E+03    0.17628E+00   -0.31404E+00  6896   0.935E+00    0.341E+01
DAV:   3    -0.759453234677E+03    0.16955E+00   -0.13234E+00  7696   0.748E+00    0.639E+00
DAV:   4    -0.759433538727E+03    0.19696E-01   -0.33027E-01  6688   0.324E+00    0.164E+00
DAV:   5    -0.759429009544E+03    0.45292E-02   -0.17458E-01  8272   0.166E+00    0.204E+00
DAV:   6    -0.759426817704E+03    0.21918E-02   -0.38126E-02  7880   0.115E+00    0.232E+00
DAV:   7    -0.759422759246E+03    0.40585E-02   -0.21066E-02  8080   0.931E-01    0.734E-01
DAV:   8    -0.759421654608E+03    0.11046E-02   -0.66458E-03  7680   0.481E-01    0.263E-01
DAV:   9    -0.759421633869E+03    0.20739E-04   -0.47205E-03  8320   0.252E-01    0.179E-01
DAV:  10    -0.759421591628E+03    0.42241E-04   -0.70522E-04  8184   0.170E-01    0.307E-01
DAV:  11    -0.759421613449E+03   -0.21821E-04   -0.29085E-04  6384   0.769E-02    0.200E-01
DAV:  12    -0.759421610607E+03    0.28421E-05   -0.10446E-04  5176   0.642E-02
   1 F= -.75942161E+03 E0= -.75942161E+03  d E =-.666746E-34
```

This is critic2's table, with the atoms in order of atomic number. Volumes are in bohr³, each of 0.14818 Å³. The last column has the valence electrons in each basin, and the columns cp, ncp and mult, which label the sites, aren't used. Nor are Pop and Lap, the sums of the whole density and its Laplacian, which the cusps spoil.

```
* Integrated atomic properties
# Integrable properties 1 to 4
# Id   cp   ncp   Name  Z   mult     Volume            Pop             Lap          electrons
  1    1    1      O    8   --   1.37142611E+02  9.48856838E+00 -2.11590799E-01  7.50717751E+00
  2    2    2      O    8   --   1.05942093E+02  9.58266981E+00  5.68458607E-01  7.56867705E+00
  3    3    3      O    8   --   1.00872819E+02  9.55326461E+00  9.70553669E-02  7.58130131E+00
  4    4    4      O    8   --   1.30105340E+02  9.48343867E+00 -5.38963184E-01  7.50601086E+00
  5    5    5      O    8   --   1.22293625E+02  9.54021924E+00  3.05357075E-01  7.50699440E+00
  6    6    6      O    8   --   1.21878805E+02  9.48807481E+00 -7.19605043E-01  7.50547104E+00
  7    7    7      O    8   --   1.28143696E+02  9.62490456E+00 -4.87283802E-01  7.50220663E+00
  8    8    8      O    8   --   1.01076875E+02  9.58281126E+00  3.12973030E-01  7.57428132E+00
  9    9    9      O    8   --   1.04356951E+02  9.61915361E+00 -4.70598104E-01  7.57807471E+00
  10   10   10     O    8   --   1.37633520E+02  9.47817898E+00 -1.55857335E-01  7.50698881E+00
  11   11   11     O    8   --   1.31752675E+02  9.49193110E+00  1.48185868E-01  7.50478702E+00
  12   12   12     O    8   --   1.27172397E+02  9.47684432E+00 -3.18853397E-01  7.51045175E+00
  13   13   13     O    8   --   1.32495199E+02  9.63929189E+00  5.66821018E-01  7.50026774E+00
  14   14   14     O    8   --   1.05402086E+02  9.59000376E+00 -1.95732672E-01  7.56873323E+00
  15   15   15     O    8   --   9.93502016E+01  9.54672223E+00  4.24629554E-02  7.58129358E+00
  16   16   16     O    8   --   1.31199222E+02  9.45733554E+00  1.58472767E-01  7.50042412E+00
  17   17   17     O    8   --   1.45579011E+02  9.48861514E+00  1.29757686E-01  7.51327709E+00
  18   18   18     O    8   --   1.38518296E+02  9.47982335E+00 -2.12408491E-01  7.50129534E+00
  19   19   19     O    8   --   1.30396565E+02  9.56584504E+00 -4.52865272E-01  7.50693296E+00
  20   20   20     O    8   --   1.01980705E+02  9.68214127E+00  5.39135008E-01  7.57433577E+00
  21   21   21     O    8   --   1.07541067E+02  9.61034433E+00 -3.57660210E-03  7.57655537E+00
  22   22   22     O    8   --   1.32639797E+02  9.69816825E+00 -4.22070489E-01  7.49858607E+00
  23   23   23     O    8   --   1.43895667E+02  9.59267528E+00 -5.37988223E-01  7.51038476E+00
  24   24   24     O    8   --   1.32051565E+02  9.47694969E+00  5.49673362E-02  7.50083720E+00
  25   25   25     O    8   --   1.32193410E+02  9.51711063E+00 -3.45877762E-01  7.49728843E+00
  26   26   26     O    8   --   1.04962067E+02  9.57073618E+00 -1.50342451E-01  7.57191897E+00
  27   27   27     O    8   --   1.17736213E+02  9.60844706E+00 -1.04503831E-01  7.50145619E+00
  28   28   28     O    8   --   1.03147745E+02  9.59912871E+00  5.60987659E-02  7.58027379E+00
  29   29   29     O    8   --   1.33576215E+02  9.55491526E+00 -3.16457923E-01  7.50590676E+00
  30   30   30     O    8   --   1.39342507E+02  9.48044119E+00  2.40681380E-01  7.50525301E+00
  31   31   31     O    8   --   1.33984681E+02  9.54848594E+00 -5.71204528E-01  7.50918844E+00
  32   32   32     O    8   --   1.00086180E+02  9.54318179E+00  7.72078112E-02  7.57784512E+00
  33   33   33     O    8   --   1.04504449E+02  9.61243013E+00  1.84653423E+00  7.57982871E+00
  34   34   34     O    8   --   1.35314718E+02  9.50221139E+00 -8.06130103E-01  7.51417541E+00
  35   35   35     O    8   --   1.19309078E+02  9.47883131E+00 -1.71259942E+00  7.50422041E+00
  36   36   36     O    8   --   1.20127033E+02  9.51978547E+00 -2.73891763E+00  7.50453732E+00
  37   37   37     P    15  --   2.18946555E+01  1.10727581E+01  4.74211852E-01  1.28817609E+00
  38   38   38     P    15  --   2.25831130E+01  1.10883730E+01  3.29083593E-01  1.29730092E+00
  39   39   39     P    15  --   2.24777557E+01  1.10042217E+01  4.36501275E-01  1.29497954E+00
  40   40   40     P    15  --   2.22885853E+01  1.09867183E+01  1.13590172E-01  1.29161152E+00
  41   41   41     P    15  --   2.26264442E+01  1.23182334E+01  5.08163041E-01  1.29461848E+00
  42   42   42     P    15  --   2.26426178E+01  1.09788375E+01 -1.60949669E-01  1.29929128E+00
  43   43   43     P    15  --   2.25079668E+01  1.15468789E+01  8.65878913E-01  1.29550233E+00
  44   44   44     P    15  --   2.21614434E+01  1.12120781E+01  2.18566913E-02  1.29229262E+00
  45   45   45     P    15  --   2.19125975E+01  1.08575112E+01  7.37622012E-02  1.29003346E+00
  46   46   46     P    15  --   2.26798916E+01  1.15812061E+01  6.91597896E-02  1.29696752E+00
  47   47   47     P    15  --   2.18483674E+01  1.11586679E+01  2.86670904E-01  1.28839607E+00
  48   48   48     P    15  --   2.21486493E+01  1.09374537E+01  3.19156950E-01  1.28991580E+00
  49   49   49     K    19  --   1.38283262E+02  1.77735883E+01 -3.27159497E-01  8.10874034E+00
  50   50   50     K    19  --   1.37573109E+02  1.95394035E+01  2.23753830E-02  8.10923159E+00
  51   51   51     K    19  --   1.38156823E+02  1.89495039E+01 -3.77182796E-01  8.10919977E+00
  52   52   52     K    19  --   1.38233912E+02  1.91583981E+01  8.16677025E-02  8.10848034E+00
  53   53   53     Rb   37  --   1.82719620E+02  3.45485690E+01  5.17140567E-02  8.10075545E+00
  54   54   54     Rb   37  --   1.84042838E+02  3.66953941E+01 -5.16742741E-01  8.09999543E+00
  55   55   55     Rb   37  --   1.83997910E+02  3.52783274E+01  2.83416151E-01  8.10040799E+00
  56   56   56     Rb   37  --   1.81771374E+02  3.71452097E+01  1.69828944E-01  8.10182478E+00
  57   57   57     Tl   81  --   2.04269020E+02  8.15252778E+01  2.38829501E+00  1.41559607E+01
  58   58   58     Tl   81  --   2.03187967E+02  8.49350765E+01  2.34253639E+00  1.41536191E+01
  59   59   59     Tl   81  --   2.15924337E+02  7.50061293E+01  5.77122129E-01  1.41478668E+01
  60   60   60     Tl   81  --   2.13905556E+02  8.29316573E+01 -1.70369828E+00  1.41475938E+01
------------------------------------------------------------------------------------------------
  Sum                            6.78354290E+03  1.02200315E+03 -6.24611474E-13  4.08000000E+02
```

critic2 took 15.7 s, reading the grids included, with 16 threads (AMD EPYC).

The basins hold 408.000 of the cell's 408 valence electrons, and fill 1005.22 of its 1005.22 Å³. An atom's charge is the valence count that the calculation gives it, less the electrons N in its basin. Its radius is that of a sphere of the basin's volume.

| Site | Atoms | Fractional position | Valence | N | Charge (e) | Volume (Å³) | Radius (Å) |
| --- | --- | --- | --- | --- | --- | --- | --- |
| K1 | 1 | 0.690 0.567 0.958 | 9 | 8.109 | +0.891 | 20.49 | 1.70 |
| K2 | 1 | 0.656 0.434 0.690 | 9 | 8.109 | +0.891 | 20.39 | 1.69 |
| K3 | 1 | 0.359 0.568 0.290 | 9 | 8.109 | +0.891 | 20.47 | 1.70 |
| K4 | 1 | 0.327 0.433 0.021 | 9 | 8.108 | +0.892 | 20.48 | 1.70 |
| Rb1 | 1 | 0.753 0.109 0.503 | 9 | 8.101 | +0.899 | 27.08 | 1.86 |
| Rb2 | 1 | 0.587 0.894 0.165 | 9 | 8.100 | +0.900 | 27.27 | 1.87 |
| Rb3 | 1 | 0.243 0.895 0.498 | 9 | 8.100 | +0.900 | 27.27 | 1.87 |
| Rb4 | 1 | 0.913 0.895 0.832 | 9 | 8.102 | +0.898 | 26.94 | 1.86 |
| Tl1 | 1 | 0.031 0.568 0.626 | 15 | 14.156 | +0.844 | 30.27 | 1.93 |
| Tl2 | 1 | 0.985 0.433 0.354 | 15 | 14.154 | +0.846 | 30.11 | 1.93 |
| Tl3 | 1 | 0.426 0.105 0.835 | 15 | 14.148 | +0.852 | 32.00 | 1.97 |
| Tl4 | 1 | 0.092 0.105 0.167 | 15 | 14.148 | +0.852 | 31.70 | 1.96 |
| P1 | 1 | 0.729 0.199 0.959 | 5 | 1.288 | +3.712 | 3.24 | 0.92 |
| P2 | 1 | 0.685 0.293 0.193 | 5 | 1.297 | +3.703 | 3.35 | 0.93 |
| P3 | 1 | 0.346 0.709 0.773 | 5 | 1.295 | +3.705 | 3.33 | 0.93 |
| P4 | 1 | 0.310 0.805 0.003 | 5 | 1.292 | +3.708 | 3.30 | 0.92 |
| P5 | 1 | 0.014 0.707 0.100 | 5 | 1.295 | +3.705 | 3.35 | 0.93 |
| P6 | 1 | 0.022 0.296 0.863 | 5 | 1.299 | +3.701 | 3.36 | 0.93 |
| P7 | 1 | 0.674 0.706 0.438 | 5 | 1.296 | +3.704 | 3.34 | 0.93 |
| P8 | 1 | 0.639 0.805 0.668 | 5 | 1.292 | +3.708 | 3.28 | 0.92 |
| P9 | 1 | 0.394 0.196 0.292 | 5 | 1.290 | +3.710 | 3.25 | 0.92 |
| P10 | 1 | 0.359 0.293 0.526 | 5 | 1.297 | +3.703 | 3.36 | 0.93 |
| P11 | 1 | 0.062 0.198 0.631 | 5 | 1.288 | +3.712 | 3.24 | 0.92 |
| P12 | 1 | 0.972 0.804 0.333 | 5 | 1.290 | +3.710 | 3.28 | 0.92 |
| O1 | 1 | 0.596 0.423 0.162 | 6 | 7.507 | -1.507 | 20.32 | 1.69 |
| O2 | 1 | 0.562 0.184 0.216 | 6 | 7.569 | -1.569 | 15.70 | 1.55 |
| O3 | 1 | 0.785 0.236 0.079 | 6 | 7.581 | -1.581 | 14.95 | 1.53 |
| O4 | 1 | 0.684 0.064 0.973 | 6 | 7.506 | -1.506 | 19.28 | 1.66 |
| O5 | 1 | 0.615 0.308 0.910 | 6 | 7.507 | -1.507 | 18.12 | 1.63 |
| O6 | 1 | 0.738 0.698 0.733 | 6 | 7.505 | -1.505 | 18.06 | 1.63 |
| O7 | 1 | 0.305 0.941 0.038 | 6 | 7.502 | -1.502 | 18.99 | 1.66 |
| O8 | 1 | 0.132 0.770 0.999 | 6 | 7.574 | -1.574 | 14.98 | 1.53 |
| O9 | 1 | 0.360 0.815 0.865 | 6 | 7.578 | -1.578 | 15.46 | 1.55 |
| O10 | 1 | 0.416 0.577 0.819 | 6 | 7.507 | -1.507 | 20.40 | 1.69 |
| O11 | 1 | 0.347 0.062 0.306 | 6 | 7.505 | -1.505 | 19.52 | 1.67 |
| O12 | 1 | 0.410 0.696 0.065 | 6 | 7.511 | -1.511 | 18.84 | 1.65 |
| O13 | 1 | 0.929 0.427 0.834 | 6 | 7.500 | -1.500 | 19.63 | 1.67 |
| O14 | 1 | 0.900 0.187 0.886 | 6 | 7.569 | -1.569 | 15.62 | 1.55 |
| O15 | 1 | 0.121 0.242 0.748 | 6 | 7.581 | -1.581 | 14.72 | 1.52 |
| O16 | 1 | 0.090 0.577 0.147 | 6 | 7.500 | -1.500 | 19.44 | 1.67 |
| O17 | 1 | 0.857 0.725 0.052 | 6 | 7.513 | -1.513 | 21.57 | 1.73 |
| O18 | 1 | 0.135 0.276 0.954 | 6 | 7.501 | -1.501 | 20.53 | 1.70 |
| O19 | 1 | 0.632 0.942 0.701 | 6 | 7.507 | -1.507 | 19.32 | 1.66 |
| O20 | 1 | 0.462 0.768 0.667 | 6 | 7.574 | -1.574 | 15.11 | 1.53 |
| O21 | 1 | 0.687 0.813 0.530 | 6 | 7.577 | -1.577 | 15.94 | 1.56 |
| O22 | 1 | 0.735 0.574 0.489 | 6 | 7.499 | -1.499 | 19.66 | 1.67 |
| O23 | 1 | 0.518 0.733 0.389 | 6 | 7.510 | -1.510 | 21.32 | 1.72 |
| O24 | 1 | 0.795 0.271 0.286 | 6 | 7.501 | -1.501 | 19.57 | 1.67 |
| O25 | 1 | 0.278 0.427 0.494 | 6 | 7.497 | -1.497 | 19.59 | 1.67 |
| O26 | 1 | 0.229 0.192 0.552 | 6 | 7.572 | -1.572 | 15.55 | 1.55 |
| O27 | 1 | 0.282 0.307 0.243 | 6 | 7.502 | -1.502 | 17.45 | 1.61 |
| O28 | 1 | 0.453 0.231 0.412 | 6 | 7.580 | -1.580 | 15.28 | 1.54 |
| O29 | 1 | 0.186 0.734 0.729 | 6 | 7.506 | -1.506 | 19.79 | 1.68 |
| O30 | 1 | 0.473 0.270 0.617 | 6 | 7.505 | -1.505 | 20.65 | 1.70 |
| O31 | 1 | 0.958 0.940 0.367 | 6 | 7.509 | -1.509 | 19.85 | 1.68 |
| O32 | 1 | 0.799 0.757 0.336 | 6 | 7.578 | -1.578 | 14.83 | 1.52 |
| O33 | 1 | 0.013 0.814 0.194 | 6 | 7.580 | -1.580 | 15.49 | 1.55 |
| O34 | 1 | 0.025 0.062 0.648 | 6 | 7.514 | -1.514 | 20.05 | 1.69 |
| O35 | 1 | 0.941 0.303 0.583 | 6 | 7.504 | -1.504 | 17.68 | 1.62 |
| O36 | 1 | 0.084 0.700 0.391 | 6 | 7.505 | -1.505 | 17.80 | 1.62 |

For an error bar the charges were found again in r²SCAN with lighter settings: 500 eV, a 1×1×1 mesh, a grid of 108×128×144 points and no rVV10.

```
* Integrated atomic properties
# Integrable properties 1 to 4
# Id   cp   ncp   Name  Z   mult     Volume            Pop             Lap          electrons
  1    1    1      O    8   --   1.37336203E+02  9.46100270E+00 -5.20424476E-03  7.50102078E+00
  2    2    2      O    8   --   1.06055752E+02  9.53780751E+00  1.12780500E-01  7.56448365E+00
  3    3    3      O    8   --   1.00338311E+02  9.56862119E+00  6.73888712E-03  7.57226171E+00
  4    4    4      O    8   --   1.30193932E+02  9.69186045E+00 -5.60930772E-01  7.49988751E+00
  5    5    5      O    8   --   1.22186250E+02  9.45436442E+00  2.67894955E-02  7.50068094E+00
  6    6    6      O    8   --   1.21784194E+02  9.44465102E+00  1.73036551E-01  7.49950338E+00
  7    7    7      O    8   --   1.28160486E+02  9.44270169E+00  1.62350218E-01  7.49629431E+00
  8    8    8      O    8   --   1.01033029E+02  9.56544634E+00  2.11199416E-01  7.57043145E+00
  9    9    9      O    8   --   1.03912939E+02  9.53667940E+00 -3.93441367E-01  7.56946098E+00
  10   10   10     O    8   --   1.37849488E+02  9.75017311E+00  3.64133907E-01  7.50047837E+00
  11   11   11     O    8   --   1.31747016E+02  9.51210063E+00 -2.54845219E-01  7.49871888E+00
  12   12   12     O    8   --   1.27069859E+02  9.48692853E+00  2.56606617E-01  7.50454482E+00
  13   13   13     O    8   --   1.32351519E+02  9.45466059E+00  3.21599289E-01  7.49412289E+00
  14   14   14     O    8   --   1.05505837E+02  9.57058307E+00  3.89515809E-01  7.56470334E+00
  15   15   15     O    8   --   9.89894106E+01  9.64177345E+00  1.54028066E-01  7.57231425E+00
  16   16   16     O    8   --   1.31188679E+02  9.55308705E+00  4.33573841E-02  7.49396487E+00
  17   17   17     O    8   --   1.45206888E+02  9.43283183E+00 -4.00780692E-02  7.50761434E+00
  18   18   18     O    8   --   1.37875201E+02  9.41540379E+00  1.00827261E-01  7.49345456E+00
  19   19   19     O    8   --   1.30508958E+02  9.47333001E+00  5.87035048E-01  7.50108454E+00
  20   20   20     O    8   --   1.01912223E+02  9.68702626E+00  1.47438773E+00  7.57013830E+00
  21   21   21     O    8   --   1.07091184E+02  9.60499349E+00 -6.04888987E-01  7.56831431E+00
  22   22   22     O    8   --   1.32665539E+02  9.40459636E+00 -1.96619254E-01  7.49225733E+00
  23   23   23     O    8   --   1.43591856E+02  9.77062535E+00  5.30899282E-01  7.50532543E+00
  24   24   24     O    8   --   1.31689207E+02  9.52644304E+00  4.41373618E-02  7.49305863E+00
  25   25   25     O    8   --   1.32283168E+02  9.54788556E+00 -9.52180352E-02  7.49141136E+00
  26   26   26     O    8   --   1.04946901E+02  9.48821878E+00  1.16759588E-01  7.56834722E+00
  27   27   27     O    8   --   1.17718233E+02  9.48886152E+00  3.77560256E-01  7.49457556E+00
  28   28   28     O    8   --   1.02482391E+02  9.53172509E+00 -6.09152543E-02  7.57158471E+00
  29   29   29     O    8   --   1.33433754E+02  9.85420426E+00 -3.49940949E-01  7.50109147E+00
  30   30   30     O    8   --   1.38722806E+02  9.49772159E+00  5.47798741E-02  7.49806598E+00
  31   31   31     O    8   --   1.34059390E+02  9.46765185E+00 -1.03303174E+00  7.50317865E+00
  32   32   32     O    8   --   1.00060438E+02  9.56596623E+00  1.34326595E+00  7.57425118E+00
  33   33   33     O    8   --   1.04025741E+02  9.56397922E+00  1.42769813E+00  7.56992080E+00
  34   34   34     O    8   --   1.35299053E+02  9.54262892E+00 -1.26767371E-01  7.50762290E+00
  35   35   35     O    8   --   1.19165636E+02  9.52724181E+00 -4.51356138E-01  7.49766850E+00
  36   36   36     O    8   --   1.20108446E+02  9.46870036E+00  8.66927004E-01  7.49823110E+00
  37   37   37     P    15  --   2.23912005E+01  1.10435377E+01  3.39527710E-01  1.31009326E+00
  38   38   38     P    15  --   2.28738360E+01  1.10363042E+01 -1.29621751E-01  1.31685737E+00
  39   39   39     P    15  --   2.28190970E+01  1.09747818E+01 -1.32859449E-01  1.31492171E+00
  40   40   40     P    15  --   2.27364973E+01  1.07836281E+01 -2.55644507E-01  1.31155186E+00
  41   41   41     P    15  --   2.29524063E+01  1.05785779E+01  8.24568226E-02  1.31426730E+00
  42   42   42     P    15  --   2.29112165E+01  1.12929993E+01 -3.60918994E-01  1.31855254E+00
  43   43   43     P    15  --   2.28410743E+01  1.11949050E+01 -3.07678474E-01  1.31426508E+00
  44   44   44     P    15  --   2.25728790E+01  1.21433752E+01 -1.95950651E+00  1.31252366E+00
  45   45   45     P    15  --   2.24327177E+01  1.12376847E+01  3.14319191E-02  1.31237224E+00
  46   46   46     P    15  --   2.29688098E+01  1.07950103E+01  1.14246072E-01  1.31570732E+00
  47   47   47     P    15  --   2.22973914E+01  1.09891634E+01 -4.36383579E-01  1.30964273E+00
  48   48   48     P    15  --   2.26133158E+01  1.38370937E+01 -1.77234015E+00  1.31055717E+00
  49   49   49     K    19  --   1.38459680E+02  1.73566443E+01 -1.12457336E-01  8.10816204E+00
  50   50   50     K    19  --   1.37694090E+02  1.72901783E+01 -2.49211915E-01  8.10855895E+00
  51   51   51     K    19  --   1.38187450E+02  1.76017267E+01 -5.02779580E-01  8.10830583E+00
  52   52   52     K    19  --   1.38338618E+02  1.75239271E+01 -2.97894210E-01  8.10787508E+00
  53   53   53     Rb   37  --   1.82808311E+02  3.45109704E+01  4.89371038E-01  8.09985109E+00
  54   54   54     Rb   37  --   1.84099832E+02  3.44187183E+01  6.45582887E-02  8.09874789E+00
  55   55   55     Rb   37  --   1.83994400E+02  3.45122345E+01  2.94674118E-01  8.09894884E+00
  56   56   56     Rb   37  --   1.81834791E+02  3.44371173E+01 -1.54571693E-01  8.10074828E+00
  57   57   57     Tl   81  --   2.04168941E+02  7.88301431E+01  6.65668675E-01  1.41525530E+01
  58   58   58     Tl   81  --   2.03232288E+02  7.38341853E+01 -8.43421364E-01  1.41514623E+01
  59   59   59     Tl   81  --   2.15828699E+02  7.45090311E+01  2.73807228E-01  1.41464937E+01
  60   60   60     Tl   81  --   2.13935440E+02  7.63926236E+01  1.86371417E-01  1.41469111E+01
------------------------------------------------------------------------------------------------
  Sum                            6.78354290E+03  9.90657038E+02 -7.12443993E-12  4.07999999E+02
```

critic2 took 5.5 s, reading the grids included, with 16 threads (AMD EPYC).

Then they were found with those settings in the hybrid HSE06.

```
       N       E                     dE             d eps       ncg     rms          rms(c)
DAV:   1    -0.502173158500E+03   -0.50217E+03   -0.52737E+00   544   0.837E+00    0.715E+00
DAV:   2    -0.502231934755E+03   -0.58776E-01   -0.51104E-01   848   0.309E+00    0.794E+00
DAV:   3    -0.502230991488E+03    0.94327E-03   -0.72707E-02   896   0.997E-01    0.704E+00
DAV:   4    -0.502229989654E+03    0.10018E-02   -0.17176E-02   688   0.438E-01    0.554E+00
DAV:   5    -0.502228900044E+03    0.10896E-02   -0.47316E-03   368   0.221E-01    0.447E+00
DAV:   6    -0.502228136746E+03    0.76330E-03   -0.21846E-03   320   0.197E-01    0.345E+00
DAV:   7    -0.502227710569E+03    0.42618E-03   -0.14272E-03   352   0.180E-01    0.266E+00
DAV:   8    -0.502227492048E+03    0.21852E-03   -0.84358E-04   272   0.175E-01    0.199E+00
DAV:   9    -0.502227405125E+03    0.86923E-04   -0.73764E-04   272   0.161E-01    0.148E+00
DAV:  10    -0.502227388610E+03    0.16515E-04   -0.62745E-04   272   0.154E-01    0.111E+00
DAV:  11    -0.502227402499E+03   -0.13890E-04   -0.51394E-04   272   0.135E-01    0.823E-01
DAV:  12    -0.502227427071E+03   -0.24571E-04   -0.40358E-04   272   0.127E-01    0.611E-01
DAV:  13    -0.502227452580E+03   -0.25509E-04   -0.31480E-04   272   0.107E-01    0.450E-01
DAV:  14    -0.502227474638E+03   -0.22058E-04   -0.23586E-04   272   0.987E-02
   1 F= -.50222747E+03 E0= -.50222747E+03  d E =-.150059E-84
```

```
* Integrated atomic properties
# Integrable properties 1 to 4
# Id   cp   ncp   Name  Z   mult     Volume            Pop             Lap          electrons
  1    1    1      O    8   --   1.37426697E+02  9.46048648E+00  4.46953701E-03  7.50076188E+00
  2    2    2      O    8   --   1.06058544E+02  9.53356931E+00  1.21158798E-01  7.56021238E+00
  3    3    3      O    8   --   1.00345879E+02  9.56564325E+00 -2.05069907E-03  7.56896243E+00
  4    4    4      O    8   --   1.30241400E+02  9.69374520E+00 -5.70524535E-01  7.50186599E+00
  5    5    5      O    8   --   1.22184527E+02  9.45549429E+00  2.19269019E-02  7.50228422E+00
  6    6    6      O    8   --   1.21801417E+02  9.44631085E+00  1.60476036E-01  7.50119109E+00
  7    7    7      O    8   --   1.28330942E+02  9.44703311E+00  1.57146710E-01  7.50006709E+00
  8    8    8      O    8   --   1.00952410E+02  9.56105520E+00  2.04701516E-01  7.56530129E+00
  9    9    9      O    8   --   1.03958139E+02  9.53365479E+00 -3.92348333E-01  7.56569070E+00
  10   10   10     O    8   --   1.37941436E+02  9.74952907E+00  3.59349563E-01  7.49983490E+00
  11   11   11     O    8   --   1.31824203E+02  9.51404006E+00 -2.39370951E-01  7.50098942E+00
  12   12   12     O    8   --   1.26944755E+02  9.48608874E+00  2.54475856E-01  7.50370553E+00
  13   13   13     O    8   --   1.32593613E+02  9.45680858E+00  3.11350482E-01  7.49655662E+00
  14   14   14     O    8   --   1.05533149E+02  9.56654770E+00  3.88086667E-01  7.56045860E+00
  15   15   15     O    8   --   9.90115886E+01  9.63906785E+00  1.42768407E-01  7.56940161E+00
  16   16   16     O    8   --   1.31379086E+02  9.55516929E+00  2.69491798E-02  7.49575678E+00
  17   17   17     O    8   --   1.44998500E+02  9.43156301E+00  2.39267009E-03  7.50575882E+00
  18   18   18     O    8   --   1.37951467E+02  9.41875531E+00  9.50729869E-02  7.49684220E+00
  19   19   19     O    8   --   1.30538755E+02  9.47504750E+00  6.04242372E-01  7.50270608E+00
  20   20   20     O    8   --   1.01851943E+02  9.68238863E+00  1.43336974E+00  7.56494648E+00
  21   21   21     O    8   --   1.07090515E+02  9.60092256E+00 -5.84070817E-01  7.56378528E+00
  22   22   22     O    8   --   1.32955001E+02  9.40865805E+00 -1.89512558E-01  7.49599173E+00
  23   23   23     O    8   --   1.43387645E+02  9.76917434E+00  5.19697980E-01  7.50387511E+00
  24   24   24     O    8   --   1.31772695E+02  9.53025329E+00  4.84365843E-02  7.49677301E+00
  25   25   25     O    8   --   1.32605437E+02  9.55195322E+00 -7.36233402E-02  7.49561412E+00
  26   26   26     O    8   --   1.04961530E+02  9.48406330E+00  1.14085544E-01  7.56409057E+00
  27   27   27     O    8   --   1.17847188E+02  9.49268922E+00  3.82672775E-01  7.49869858E+00
  28   28   28     O    8   --   1.02396049E+02  9.52704219E+00 -6.76350289E-02  7.56701290E+00
  29   29   29     O    8   --   1.33380807E+02  9.85604823E+00 -3.56175536E-01  7.50249661E+00
  30   30   30     O    8   --   1.38683883E+02  9.49872979E+00  6.10752830E-02  7.49955173E+00
  31   31   31     O    8   --   1.34108602E+02  9.46900074E+00 -9.97952375E-01  7.50480536E+00
  32   32   32     O    8   --   1.00004640E+02  9.56155718E+00  1.29030052E+00  7.56947555E+00
  33   33   33     O    8   --   1.04062322E+02  9.56070634E+00  1.43464666E+00  7.56615995E+00
  34   34   34     O    8   --   1.35241708E+02  9.54162449E+00 -1.27443008E-01  7.50734777E+00
  35   35   35     O    8   --   1.19265423E+02  9.53079772E+00 -5.85928871E-01  7.50162513E+00
  36   36   36     O    8   --   1.20212331E+02  9.47221902E+00  8.28682383E-01  7.50179876E+00
  37   37   37     P    15  --   2.23547077E+01  1.10535688E+01  3.39738041E-01  1.32001892E+00
  38   38   38     P    15  --   2.28203162E+01  1.10458046E+01 -1.34078475E-01  1.32633639E+00
  39   39   39     P    15  --   2.27653590E+01  1.09842015E+01 -1.34779392E-01  1.32433359E+00
  40   40   40     P    15  --   2.26881473E+01  1.07933974E+01 -2.66576879E-01  1.32129939E+00
  41   41   41     P    15  --   2.28991099E+01  1.05881384E+01  7.87120258E-02  1.32379349E+00
  42   42   42     P    15  --   2.28555360E+01  1.13025438E+01 -3.53365049E-01  1.32805093E+00
  43   43   43     P    15  --   2.27937092E+01  1.12044606E+01 -3.01210339E-01  1.32380177E+00
  44   44   44     P    15  --   2.25318422E+01  1.21531881E+01 -1.96713093E+00  1.32223761E+00
  45   45   45     P    15  --   2.23953957E+01  1.12474988E+01  1.92717094E-02  1.32213828E+00
  46   46   46     P    15  --   2.29191230E+01  1.08046669E+01  1.12616269E-01  1.32534331E+00
  47   47   47     P    15  --   2.22668044E+01  1.09990945E+01 -4.26987634E-01  1.31950106E+00
  48   48   48     P    15  --   2.25668925E+01  1.38469752E+01 -1.80472815E+00  1.32033009E+00
  49   49   49     K    19  --   1.38640624E+02  1.73544715E+01 -1.24034058E-01  8.10541024E+00
  50   50   50     K    19  --   1.37895930E+02  1.72880227E+01 -2.22200516E-01  8.10650933E+00
  51   51   51     K    19  --   1.38388183E+02  1.75996907E+01 -5.07240185E-01  8.10604371E+00
  52   52   52     K    19  --   1.38562097E+02  1.75217536E+01 -2.98970905E-01  8.10561985E+00
  53   53   53     Rb   37  --   1.83138200E+02  3.45084289E+01  4.87985785E-01  8.09799897E+00
  54   54   54     Rb   37  --   1.84414611E+02  3.44162527E+01  7.58360767E-02  8.09589386E+00
  55   55   55     Rb   37  --   1.84329005E+02  3.45097720E+01  3.03818884E-01  8.09675198E+00
  56   56   56     Rb   37  --   1.82145762E+02  3.44346808E+01 -1.44364016E-01  8.09804764E+00
  57   57   57     Tl   81  --   2.03392053E+02  7.88069465E+01  7.50398311E-01  1.41298176E+01
  58   58   58     Tl   81  --   2.02482412E+02  7.38111277E+01 -7.58443907E-01  1.41293573E+01
  59   59   59     Tl   81  --   2.15185034E+02  7.44854695E+01  2.90317073E-01  1.41241022E+01
  60   60   60     Tl   81  --   2.13267821E+02  7.63691210E+01  2.04517166E-01  1.41248654E+01
------------------------------------------------------------------------------------------------
  Sum                            6.78354290E+03  9.90656714E+02 -8.73612294E-12  4.07999999E+02
```

The error bar is the root of the sum of the squares of the two changes in each element's mean. It covers the settings and the choice between these two functionals, and not the choice of how to divide space.

| Element | First run (e) | Lighter settings (e) | HSE06 (e) | ± |
| --- | --- | --- | --- | --- |
| Rb | +0.899 | +0.900 | +0.903 | 0.003 |
| K | +0.891 | +0.892 | +0.894 | 0.002 |
| Tl | +0.849 | +0.851 | +0.873 | 0.022 |
| P | +3.707 | +3.687 | +3.677 | 0.022 |
| O | -1.529 | -1.523 | -1.522 | 0.006 |

Hirshfeld's rule divides space otherwise. It shares the density at each point among the atoms in proportion to their free, neutral densities, and usually gives smaller charges. Here it was applied to the smooth valence density of the first run.

```
* Integrated atomic properties
# Integrable properties 1 to 4
# Id   cp   ncp   Name  Z   mult     Volume            Pop             Lap          electrons
  1    1    1      O    8   --   7.47600037E+01  8.30960960E+00 -2.32839255E+00  6.31796688E+00
  2    2    2      O    8   --   5.94995499E+01  8.19076167E+00 -3.00266255E+00  6.16491138E+00
  3    3    3      O    8   --   5.70288566E+01  8.14560508E+00 -3.01898038E+00  6.16106654E+00
  4    4    4      O    8   --   7.31978076E+01  8.31440916E+00 -2.33392509E+00  6.32619259E+00
  5    5    5      O    8   --   7.08169193E+01  8.35593309E+00 -2.37965756E+00  6.31273837E+00
  6    6    6      O    8   --   7.03553829E+01  8.30192832E+00 -2.39035792E+00  6.30902833E+00
  7    7    7      O    8   --   7.16371420E+01  8.45208192E+00 -2.37941784E+00  6.31822227E+00
  8    8    8      O    8   --   5.76616309E+01  8.18781470E+00 -3.00838148E+00  6.16701640E+00
  9    9    9      O    8   --   5.80633631E+01  8.21413286E+00 -3.02850507E+00  6.16079152E+00
  10   10   10     O    8   --   7.53449518E+01  8.29969357E+00 -2.32527430E+00  6.31815387E+00
  11   11   11     O    8   --   7.35426286E+01  8.32209488E+00 -2.33461220E+00  6.32418630E+00
  12   12   12     O    8   --   7.21245328E+01  8.28878692E+00 -2.37733565E+00  6.31244696E+00
  13   13   13     O    8   --   7.27684379E+01  8.46171462E+00 -2.37746571E+00  6.31199798E+00
  14   14   14     O    8   --   5.95584014E+01  8.19919753E+00 -2.99755534E+00  6.16601893E+00
  15   15   15     O    8   --   5.70164720E+01  8.14399632E+00 -3.00214980E+00  6.16601228E+00
  16   16   16     O    8   --   7.27713397E+01  8.27888429E+00 -2.32763646E+00  6.31116541E+00
  17   17   17     O    8   --   7.71269767E+01  8.31736972E+00 -2.30953143E+00  6.33134946E+00
  18   18   18     O    8   --   7.52912925E+01  8.31581993E+00 -2.29860934E+00  6.32625591E+00
  19   19   19     O    8   --   7.24230272E+01  8.39183501E+00 -2.37089874E+00  6.32202080E+00
  20   20   20     O    8   --   5.79587275E+01  8.28605149E+00 -3.03328442E+00  6.16602441E+00
  21   21   21     O    8   --   5.94702977E+01  8.20859527E+00 -3.01041710E+00  6.16276635E+00
  22   22   22     O    8   --   7.26039642E+01  8.52278888E+00 -2.36972602E+00  6.31228996E+00
  23   23   23     O    8   --   7.70331100E+01  8.42252872E+00 -2.32184184E+00  6.32964460E+00
  24   24   24     O    8   --   7.28611960E+01  8.30645033E+00 -2.33510678E+00  6.31901518E+00
  25   25   25     O    8   --   7.25838381E+01  8.34267072E+00 -2.34195107E+00  6.31184737E+00
  26   26   26     O    8   --   5.93434108E+01  8.17903480E+00 -2.99564563E+00  6.16810542E+00
  27   27   27     O    8   --   6.93751028E+01  8.42735022E+00 -2.39146370E+00  6.30992518E+00
  28   28   28     O    8   --   5.78717976E+01  8.19775720E+00 -3.01867590E+00  6.16671684E+00
  29   29   29     O    8   --   7.32989059E+01  8.38102746E+00 -2.36230524E+00  6.32082293E+00
  30   30   30     O    8   --   7.54019149E+01  8.31243690E+00 -2.30811958E+00  6.32652134E+00
  31   31   31     O    8   --   7.46410577E+01  8.38052531E+00 -2.32378587E+00  6.33041381E+00
  32   32   32     O    8   --   5.73256346E+01  8.14835028E+00 -3.01165227E+00  6.17069370E+00
  33   33   33     O    8   --   5.83320421E+01  8.20847886E+00 -3.02038556E+00  6.16343923E+00
  34   34   34     O    8   --   7.54619660E+01  8.33559931E+00 -2.30688264E+00  6.33694349E+00
  35   35   35     O    8   --   6.92398325E+01  8.29894782E+00 -2.37758186E+00  6.31391114E+00
  36   36   36     O    8   --   6.96670447E+01  8.34174864E+00 -2.37526125E+00  6.31598252E+00
  37   37   37     P    15  --   1.13543147E+02  1.43118579E+01  5.83240681E+00  4.56394470E+00
  38   38   38     P    15  --   1.20793403E+02  1.43094172E+01  5.81275137E+00  4.55487490E+00
  39   39   39     P    15  --   1.20678022E+02  1.42253404E+01  5.83973696E+00  4.55313976E+00
  40   40   40     P    15  --   1.14841975E+02  1.42209769E+01  5.83734657E+00  4.56315026E+00
  41   41   41     P    15  --   1.21856184E+02  1.55398967E+01  5.77941486E+00  4.55346157E+00
  42   42   42     P    15  --   1.21074234E+02  1.42018840E+01  5.86167456E+00  4.55825404E+00
  43   43   43     P    15  --   1.20990809E+02  1.47696515E+01  5.84488784E+00  4.55494219E+00
  44   44   44     P    15  --   1.14463756E+02  1.44470388E+01  5.84220346E+00  4.56459198E+00
  45   45   45     P    15  --   1.13962617E+02  1.40968738E+01  5.85433311E+00  4.56599142E+00
  46   46   46     P    15  --   1.21699358E+02  1.48051858E+01  5.83080996E+00  4.55731439E+00
  47   47   47     P    15  --   1.14564638E+02  1.44063664E+01  5.84206806E+00  4.57284134E+00
  48   48   48     P    15  --   1.14369393E+02  1.41819239E+01  5.86238259E+00  4.57144561E+00
  49   49   49     K    19  --   2.17813324E+02  1.83556077E+01  2.04361757E+00  8.68396025E+00
  50   50   50     K    19  --   2.15931360E+02  2.01380728E+01  2.07950573E+00  8.69886277E+00
  51   51   51     K    19  --   2.16777752E+02  1.95431528E+01  2.06624502E+00  8.69428025E+00
  52   52   52     K    19  --   2.17796094E+02  1.97544236E+01  2.08074912E+00  8.69676337E+00
  53   53   53     Rb   37  --   2.61824159E+02  3.51205093E+01  2.11332565E+00  8.66598394E+00
  54   54   54     Rb   37  --   2.62765565E+02  3.72578628E+01  2.08630617E+00  8.65622631E+00
  55   55   55     Rb   37  --   2.63313538E+02  3.58465402E+01  2.09333171E+00  8.66182845E+00
  56   56   56     Rb   37  --   2.61142528E+02  3.77176489E+01  2.11503521E+00  8.66761406E+00
  57   57   57     Tl   81  --   2.43213837E+02  8.19160354E+01  1.44302440E+00  1.45526550E+01
  58   58   58     Tl   81  --   2.43418534E+02  8.53377094E+01  1.48371182E+00  1.45613902E+01
  59   59   59     Tl   81  --   2.56675208E+02  7.53849190E+01  1.40779157E+00  1.45316337E+01
  60   60   60     Tl   81  --   2.56574905E+02  8.33222463E+01  1.44277601E+00  1.45422438E+01
------------------------------------------------------------------------------------------------
  Sum                            6.78354290E+03  1.02200315E+03 -8.53415116E-11  4.08000000E+02
```

critic2 took 34.2 s, reading the grids included, with 16 threads (AMD EPYC).

| Element | Valence | Mean N | Hirshfeld charge (e) | Bader charge (e) |
| --- | --- | --- | --- | --- |
| Rb | 9 | 8.663 | +0.337 | +0.899 |
| K | 9 | 8.694 | +0.307 | +0.891 |
| Tl | 15 | 14.547 | +0.453 | +0.849 |
| P | 5 | 4.561 | +0.439 | +3.707 |
| O | 6 | 6.268 | -0.268 | -1.529 |

The nominal charges are oxidation states that were assumed with the composition, and not calculated, so they need not be this structure's. Against them the mean Bader charges are Rb +0.90 for +1 (90%), K +0.89 for +1 (89%), Tl +0.85 for +1 (85%), P +3.71 for +5 (74%) and O -1.53 for -2 (76%).

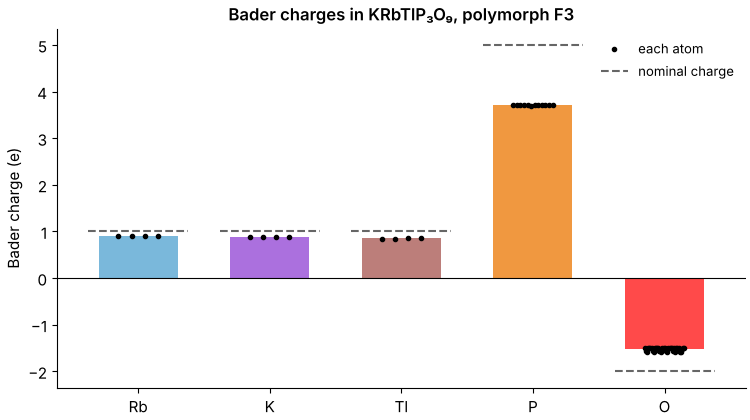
Ordering F3-1 (P1). The Bader charge of each atom (dots) and each element's mean (bars), with the assumed nominal charges (dashed).

Neighbours are pairs with no third atom in the sphere that they span, and within 1.2 times either atom's nearest distance, with each distance scaled by the two covalent radii. A contact with under a fifth of the density of the densest one between the same elements is left out, as is one whose line dips twice. Along each pair's straight line the density of all electrons was interpolated, and its least value found. That lies close to the bond critical point of an unbent bond. It is low where closed shells touch, and higher where electrons are shared. Its place divides the distance into two radii.

| Pair | Distance (Å) | In the cell | Least density (e/Å³) | First radius (Å) | Second radius (Å) |
| --- | --- | --- | --- | --- | --- |
| P3–O10 | 1.483 | 1 | 1.710 | 0.61 | 0.87 |
| P2–O1 | 1.484 | 1 | 1.709 | 0.61 | 0.88 |
| P5–O17 | 1.484 | 1 | 1.708 | 0.61 | 0.88 |
| P5–O16 | 1.484 | 1 | 1.707 | 0.61 | 0.88 |
| P7–O23 | 1.484 | 1 | 1.710 | 0.61 | 0.88 |
| P10–O25 | 1.484 | 1 | 1.705 | 0.61 | 0.88 |
| P11–O34 | 1.484 | 1 | 1.711 | 0.61 | 0.88 |
| P2–O24 | 1.485 | 1 | 1.704 | 0.61 | 0.88 |
| P6–O18 | 1.485 | 1 | 1.706 | 0.61 | 0.88 |
| P7–O22 | 1.485 | 1 | 1.703 | 0.61 | 0.88 |
| P10–O30 | 1.485 | 1 | 1.704 | 0.61 | 0.88 |
| P12–O31 | 1.485 | 1 | 1.708 | 0.61 | 0.88 |
| P3–O29 | 1.486 | 1 | 1.702 | 0.61 | 0.88 |
| P6–O13 | 1.486 | 1 | 1.699 | 0.61 | 0.88 |
| P1–O4 | 1.488 | 1 | 1.695 | 0.61 | 0.88 |
| P4–O12 | 1.488 | 1 | 1.693 | 0.61 | 0.88 |
| P8–O19 | 1.488 | 1 | 1.694 | 0.61 | 0.88 |
| P9–O11 | 1.488 | 1 | 1.698 | 0.61 | 0.88 |
| P4–O7 | 1.489 | 1 | 1.689 | 0.61 | 0.88 |
| P9–O27 | 1.489 | 1 | 1.690 | 0.61 | 0.88 |
| P12–O36 | 1.489 | 1 | 1.689 | 0.61 | 0.88 |
| P1–O5 | 1.490 | 1 | 1.688 | 0.61 | 0.88 |
| P8–O6 | 1.490 | 1 | 1.688 | 0.61 | 0.88 |
| P11–O35 | 1.492 | 1 | 1.679 | 0.61 | 0.88 |
| P12–O33 | 1.609 | 1 | 1.242 | 0.64 | 0.97 |
| P1–O14 | 1.610 | 1 | 1.244 | 0.64 | 0.97 |
| P9–O2 | 1.610 | 1 | 1.244 | 0.64 | 0.97 |
| P11–O26 | 1.610 | 1 | 1.234 | 0.64 | 0.97 |
| P4–O9 | 1.611 | 1 | 1.241 | 0.64 | 0.97 |
| P8–O21 | 1.611 | 1 | 1.238 | 0.64 | 0.97 |
| P1–O3 | 1.613 | 1 | 1.231 | 0.65 | 0.97 |
| P2–O3 | 1.613 | 1 | 1.226 | 0.65 | 0.97 |
| P4–O8 | 1.614 | 1 | 1.228 | 0.65 | 0.97 |
| P9–O28 | 1.614 | 1 | 1.226 | 0.65 | 0.97 |
| P6–O15 | 1.615 | 1 | 1.221 | 0.65 | 0.97 |
| P8–O20 | 1.615 | 1 | 1.229 | 0.65 | 0.97 |
| P11–O15 | 1.615 | 1 | 1.227 | 0.65 | 0.97 |
| P7–O32 | 1.616 | 1 | 1.211 | 0.65 | 0.97 |
| P3–O20 | 1.617 | 1 | 1.218 | 0.65 | 0.97 |
| P12–O32 | 1.617 | 1 | 1.213 | 0.65 | 0.97 |
| P5–O8 | 1.618 | 1 | 1.212 | 0.65 | 0.97 |
| P10–O28 | 1.618 | 1 | 1.209 | 0.65 | 0.97 |
| P5–O33 | 1.624 | 1 | 1.202 | 0.65 | 0.97 |
| P10–O26 | 1.624 | 1 | 1.202 | 0.65 | 0.97 |
| P3–O9 | 1.626 | 1 | 1.201 | 0.65 | 0.98 |
| P7–O21 | 1.628 | 1 | 1.195 | 0.65 | 0.98 |
| P2–O2 | 1.629 | 1 | 1.196 | 0.65 | 0.98 |
| P6–O14 | 1.629 | 1 | 1.193 | 0.65 | 0.98 |
| Tl3–O19 | 2.746 | 1 | 0.161 | 1.48 | 1.26 |
| Tl4–O7 | 2.746 | 1 | 0.161 | 1.48 | 1.26 |
| Tl4–O11 | 2.800 | 1 | 0.155 | 1.48 | 1.32 |
| Tl3–O4 | 2.804 | 1 | 0.154 | 1.49 | 1.32 |
| Tl4–O18 | 2.911 | 1 | 0.118 | 1.57 | 1.34 |
| Tl3–O30 | 2.930 | 1 | 0.114 | 1.58 | 1.35 |
| Tl3–O7 | 2.954 | 1 | 0.112 | 1.60 | 1.36 |
| Tl4–O31 | 2.977 | 1 | 0.108 | 1.61 | 1.37 |
| Tl4–O3 | 2.991 | 1 | 0.102 | 1.62 | 1.38 |
| Tl3–O15 | 2.996 | 1 | 0.101 | 1.62 | 1.38 |
| Tl4–O27 | 3.058 | 1 | 0.098 | 1.62 | 1.44 |
| Tl3–O5 | 3.062 | 1 | 0.097 | 1.62 | 1.44 |
| Tl3–O9 | 3.120 | 1 | 0.076 | 1.68 | 1.44 |
| Tl3–O18 | 3.126 | 1 | 0.084 | 1.69 | 1.44 |
| Tl4–O24 | 3.135 | 1 | 0.082 | 1.69 | 1.44 |
| Tl4–O33 | 3.159 | 1 | 0.070 | 1.71 | 1.45 |
| K4–O18 | 2.676 | 1 | 0.120 | 1.36 | 1.31 |
| K1–O17 | 2.681 | 1 | 0.119 | 1.37 | 1.31 |
| K2–O22 | 2.695 | 1 | 0.115 | 1.37 | 1.32 |
| K2–O30 | 2.711 | 1 | 0.112 | 1.38 | 1.33 |
| K1–O13 | 2.714 | 1 | 0.110 | 1.38 | 1.33 |
| K3–O23 | 2.728 | 1 | 0.107 | 1.39 | 1.34 |
| K3–O25 | 2.730 | 1 | 0.107 | 1.39 | 1.34 |
| K4–O16 | 2.733 | 1 | 0.107 | 1.39 | 1.34 |
| K3–O1 | 2.747 | 1 | 0.103 | 1.40 | 1.35 |
| K4–O10 | 2.755 | 1 | 0.101 | 1.41 | 1.35 |
| K2–O10 | 2.758 | 1 | 0.101 | 1.41 | 1.35 |
| K2–O5 | 2.759 | 1 | 0.101 | 1.41 | 1.35 |
| K3–O36 | 2.761 | 1 | 0.099 | 1.41 | 1.35 |
| K1–O1 | 2.771 | 1 | 0.099 | 1.41 | 1.36 |
| K4–O27 | 2.783 | 1 | 0.095 | 1.42 | 1.36 |
| K1–O12 | 2.805 | 1 | 0.091 | 1.43 | 1.37 |
| K3–O12 | 2.829 | 1 | 0.085 | 1.44 | 1.39 |
| Rb1–O31 | 2.787 | 1 | 0.121 | 1.48 | 1.31 |
| Rb4–O34 | 2.796 | 1 | 0.119 | 1.48 | 1.31 |
| Rb3–O11 | 2.827 | 1 | 0.112 | 1.50 | 1.33 |
| Rb2–O4 | 2.833 | 1 | 0.110 | 1.50 | 1.33 |
| Rb4–O29 | 2.893 | 1 | 0.099 | 1.53 | 1.36 |
| Rb2–O7 | 2.903 | 1 | 0.103 | 1.54 | 1.36 |
| Rb1–O24 | 2.904 | 1 | 0.096 | 1.54 | 1.36 |
| Rb4–O8 | 2.906 | 1 | 0.095 | 1.54 | 1.37 |
| Rb3–O34 | 2.915 | 1 | 0.097 | 1.54 | 1.37 |
| Rb4–O19 | 2.918 | 1 | 0.101 | 1.55 | 1.37 |
| Rb4–O4 | 2.920 | 1 | 0.096 | 1.55 | 1.37 |
| Rb1–O19 | 2.923 | 1 | 0.096 | 1.55 | 1.37 |
| Rb3–O20 | 2.925 | 1 | 0.091 | 1.55 | 1.37 |
| Rb1–O28 | 2.932 | 1 | 0.090 | 1.55 | 1.38 |
| Rb2–O32 | 2.934 | 1 | 0.091 | 1.56 | 1.38 |
| Rb3–O23 | 2.936 | 1 | 0.090 | 1.56 | 1.38 |
| Rb1–O34 | 2.949 | 1 | 0.095 | 1.53 | 1.42 |
| Rb3–O31 | 2.952 | 1 | 0.094 | 1.54 | 1.42 |
| Rb2–O11 | 2.965 | 1 | 0.088 | 1.57 | 1.39 |
| Rb2–O17 | 2.969 | 1 | 0.085 | 1.57 | 1.40 |
| Rb1–O30 | 2.985 | 1 | 0.086 | 1.58 | 1.40 |
| Rb4–O17 | 2.991 | 1 | 0.085 | 1.59 | 1.41 |
| Rb2–O23 | 2.999 | 1 | 0.084 | 1.59 | 1.41 |
| Rb3–O36 | 3.010 | 1 | 0.084 | 1.57 | 1.44 |
| Rb1–O35 | 3.014 | 1 | 0.083 | 1.57 | 1.45 |
| Rb3–O29 | 3.049 | 1 | 0.075 | 1.62 | 1.43 |
| Rb4–O6 | 3.058 | 1 | 0.077 | 1.59 | 1.47 |
| Rb2–O12 | 3.087 | 1 | 0.073 | 1.61 | 1.48 |
| Rb2–O2 | 3.090 | 1 | 0.062 | 1.64 | 1.45 |
| Rb4–O14 | 3.137 | 1 | 0.056 | 1.66 | 1.47 |
| Rb1–O21 | 3.172 | 1 | 0.052 | 1.68 | 1.49 |
| Rb3–O26 | 3.174 | 1 | 0.052 | 1.68 | 1.49 |
| K2–Tl1 | 3.648 | 1 | 0.030 | 1.68 | 1.97 |
| K3–Tl2 | 3.651 | 1 | 0.030 | 1.68 | 1.97 |
| K1–K4 | 3.558 | 1 | 0.019 | 1.78 | 1.78 |
| K1–K2 | 3.573 | 1 | 0.018 | 1.79 | 1.79 |
| K3–K4 | 3.587 | 1 | 0.018 | 1.79 | 1.79 |

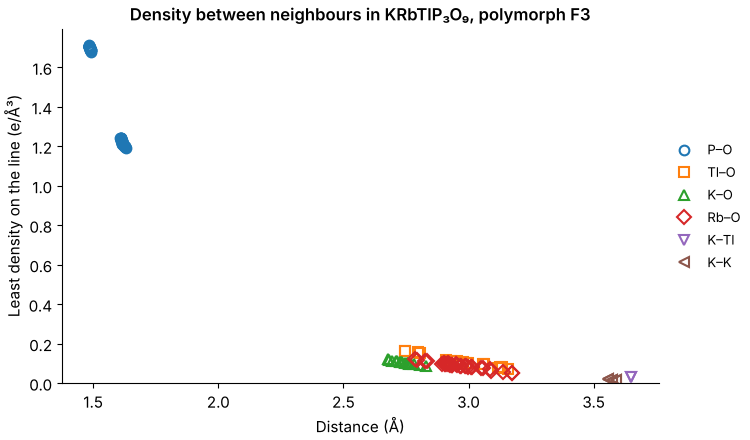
Ordering F3-1 (P1). The least electron density on the straight line between each pair of neighbours, against their distance.

This is the density in e/Å³ along the densest contact of each pair of elements, against the share of the way from the first atom to the second.

| Share | P–O, 1.48 Å | Tl–O, 2.75 Å | K–O, 2.68 Å | Rb–O, 2.79 Å | K–Tl, 3.65 Å | K–K, 3.56 Å |
| --- | --- | --- | --- | --- | --- | --- |
| 0.15 | 47.5 | 23.3 | 4.92 | 10.6 | 3.37 | 3.51 |
| 0.20 | 19.3 | 10.1 | 3.47 | 3.46 | 1.66 | 1.81 |
| 0.25 | 7.57 | 4.33 | 2.15 | 2.04 | 0.673 | 0.761 |
| 0.30 | 3.34 | 1.89 | 1.16 | 1.22 | 0.256 | 0.298 |
| 0.35 | 2.01 | 0.889 | 0.588 | 0.677 | 0.0996 | 0.116 |
| 0.40 | 1.72 | 0.458 | 0.297 | 0.363 | 0.045 | 0.0481 |
| 0.45 | 1.79 | 0.261 | 0.165 | 0.202 | 0.0306 | 0.0243 |
| 0.50 | 2.02 | 0.177 | 0.121 | 0.132 | 0.0351 | 0.0186 |
| 0.55 | 2.35 | 0.163 | 0.137 | 0.125 | 0.057 | 0.0243 |
| 0.60 | 2.81 | 0.21 | 0.21 | 0.176 | 0.108 | 0.0483 |
| 0.65 | 3.4 | 0.341 | 0.369 | 0.305 | 0.22 | 0.117 |
| 0.70 | 4.18 | 0.625 | 0.691 | 0.58 | 0.483 | 0.299 |
| 0.75 | 5.11 | 1.22 | 1.34 | 1.16 | 1.18 | 0.763 |
| 0.80 | 6.23 | 2.37 | 2.56 | 2.29 | 3.31 | 1.81 |
| 0.85 | 9.24 | 4.39 | 4.63 | 4.31 | 10.2 | 3.51 |

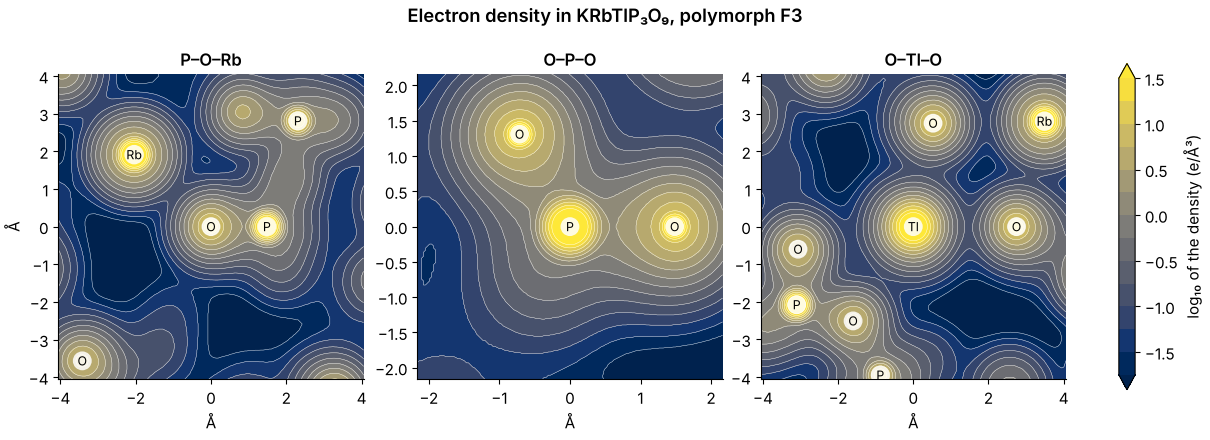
Ordering F3-1 (P1). The density of all electrons in planes through P–O–Rb, O–P–O and O–Tl–O, with contours a quarter of a decade apart. Atoms within 0.35 Å of a plane are labelled.

The electron localisation function, ELF, is near 1 where electrons pair, 0.5 in a uniform gas, and near 0 between closed shells. It was found from the smooth valence orbitals on a grid of 54×64×70 points, so it is only qualitative near a nucleus, and means nothing inside the cores. These are its values along the same lines.

| Share | P–O | Tl–O | K–O | Rb–O | K–Tl | K–K |
| --- | --- | --- | --- | --- | --- | --- |
| 0.25 | 0.29 | 0.17 | 0.87 | 0.89 | 0.82 | 0.83 |
| 0.30 | 0.49 | 0.29 | 0.85 | 0.88 | 0.62 | 0.69 |
| 0.35 | 0.65 | 0.37 | 0.74 | 0.82 | 0.22 | 0.35 |
| 0.40 | 0.75 | 0.33 | 0.41 | 0.62 | 0.02 | 0.07 |
| 0.45 | 0.80 | 0.19 | 0.10 | 0.23 | 0.01 | 0.01 |
| 0.50 | 0.83 | 0.09 | 0.03 | 0.05 | 0.02 | 0.00 |
| 0.55 | 0.84 | 0.08 | 0.07 | 0.04 | 0.13 | 0.01 |
| 0.60 | 0.83 | 0.20 | 0.34 | 0.19 | 0.31 | 0.07 |
| 0.65 | 0.80 | 0.52 | 0.68 | 0.56 | 0.39 | 0.36 |
| 0.70 | 0.74 | 0.77 | 0.82 | 0.79 | 0.43 | 0.69 |
| 0.75 | 0.64 | 0.85 | 0.87 | 0.86 | 0.39 | 0.83 |

| Pair | Mean ELF where the density is least |
| --- | --- |
| P–O | 0.79 |
| Tl–O | 0.05 |
| K–O | 0.03 |
| Rb–O | 0.03 |
| K–Tl | 0.01 |
| K–K | 0.00 |

Its maxima above 0.6 that lie over 0.45 Å from every nucleus mark bonding pairs, lone pairs, or the closed outer shell of an anion or a cation. One this close to a heavy atom can lie inside its core. In a void with almost no density the function is unreliable. Those over 0.5 Å beyond the nearest atom's covalent radius aren't listed. This is the highest beside each site.

| Nearest site | ELF | Fractional position | Distance (Å) | Next nearest | Its distance (Å) |
| --- | --- | --- | --- | --- | --- |
| Rb1 | 0.90 | 0.833 0.125 0.471 | 0.78 | O31 | 2.43 |
| Rb4 | 0.90 | 0.944 0.875 0.771 | 0.76 | O29 | 2.39 |
| Rb2 | 0.90 | 0.593 0.891 0.100 | 0.75 | O4 | 2.38 |
| Rb3 | 0.90 | 0.259 0.859 0.443 | 0.76 | O23 | 2.46 |
| O20 | 0.89 | 0.426 0.797 0.629 | 0.60 | P3 | 1.93 |
| O2 | 0.89 | 0.593 0.125 0.214 | 0.63 | P9 | 1.93 |
| O8 | 0.89 | 0.093 0.812 0.971 | 0.60 | P5 | 1.89 |
| O28 | 0.89 | 0.500 0.188 0.429 | 0.59 | P10 | 1.88 |
| O9 | 0.89 | 0.352 0.875 0.843 | 0.65 | P4 | 1.94 |
| O15 | 0.89 | 0.185 0.219 0.757 | 0.58 | P6 | 1.91 |
| O26 | 0.89 | 0.259 0.141 0.543 | 0.57 | P10 | 1.88 |
| O14 | 0.89 | 0.926 0.125 0.886 | 0.65 | P1 | 1.90 |
| O33 | 0.89 | 0.000 0.875 0.171 | 0.65 | P12 | 1.94 |
| O32 | 0.89 | 0.759 0.797 0.300 | 0.64 | P7 | 1.91 |
| O21 | 0.89 | 0.722 0.859 0.514 | 0.61 | P8 | 1.92 |
| O3 | 0.89 | 0.852 0.219 0.086 | 0.58 | P2 | 1.92 |
| K4 | 0.88 | 0.259 0.469 0.000 | 0.70 | O16 | 2.39 |
| K1 | 0.88 | 0.741 0.547 0.000 | 0.68 | O17 | 2.36 |
| K2 | 0.88 | 0.593 0.453 0.657 | 0.69 | O30 | 2.38 |
| K3 | 0.88 | 0.426 0.531 0.314 | 0.70 | O1 | 2.43 |
| O27 | 0.88 | 0.296 0.359 0.229 | 0.58 | P9 | 1.89 |
| O6 | 0.88 | 0.741 0.641 0.729 | 0.60 | P8 | 1.90 |
| O18 | 0.88 | 0.148 0.312 0.986 | 0.58 | P6 | 1.90 |
| O31 | 0.88 | 0.907 0.984 0.357 | 0.60 | P12 | 1.91 |
| O5 | 0.88 | 0.630 0.359 0.886 | 0.60 | P1 | 1.92 |
| O11 | 0.88 | 0.389 0.016 0.329 | 0.60 | P9 | 1.88 |
| O12 | 0.88 | 0.407 0.641 0.057 | 0.59 | P4 | 1.87 |
| O4 | 0.87 | 0.722 0.016 0.986 | 0.57 | P1 | 1.90 |
| O22 | 0.87 | 0.704 0.531 0.514 | 0.58 | P7 | 1.93 |
| O34 | 0.87 | 0.074 0.016 0.657 | 0.60 | P11 | 1.88 |
| O23 | 0.87 | 0.463 0.703 0.400 | 0.60 | P7 | 1.91 |
| O7 | 0.87 | 0.352 0.953 0.071 | 0.62 | P4 | 1.88 |
| O36 | 0.87 | 0.093 0.641 0.386 | 0.62 | P12 | 1.93 |
| O17 | 0.87 | 0.815 0.688 0.043 | 0.59 | P5 | 1.93 |
| O24 | 0.87 | 0.833 0.219 0.300 | 0.61 | P2 | 1.89 |
| O13 | 0.87 | 0.907 0.469 0.871 | 0.64 | P6 | 1.92 |
| O16 | 0.87 | 0.148 0.562 0.171 | 0.59 | P5 | 1.92 |
| O30 | 0.87 | 0.500 0.312 0.643 | 0.64 | P10 | 1.94 |
| O35 | 0.87 | 0.944 0.359 0.586 | 0.59 | P11 | 1.87 |
| O25 | 0.87 | 0.315 0.469 0.471 | 0.60 | P10 | 1.86 |
| O10 | 0.87 | 0.389 0.531 0.843 | 0.59 | P3 | 1.94 |
| O19 | 0.87 | 0.593 0.984 0.671 | 0.61 | P8 | 1.84 |
| O1 | 0.87 | 0.593 0.469 0.186 | 0.56 | P2 | 1.88 |
| O29 | 0.87 | 0.167 0.781 0.700 | 0.58 | P3 | 1.85 |

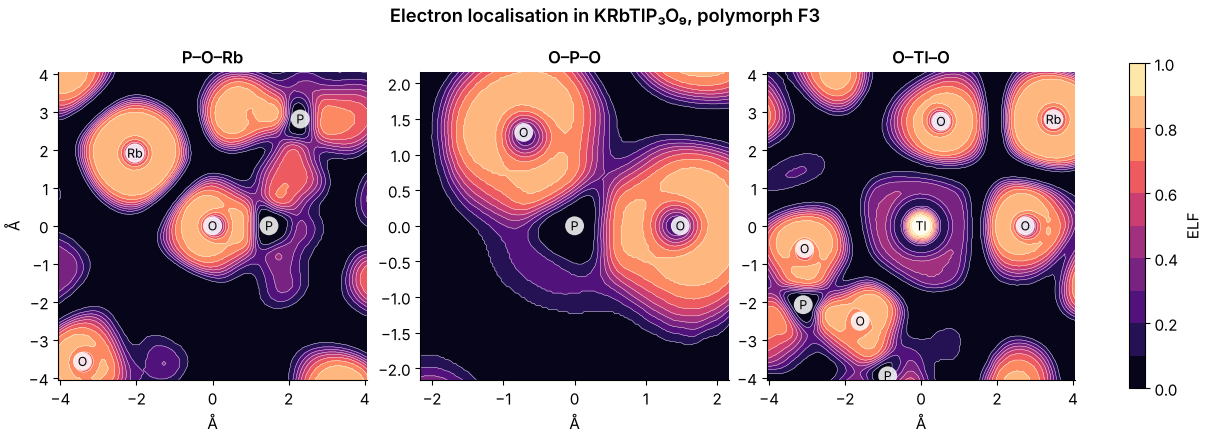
Ordering F3-1 (P1). The electron localisation function of the valence electrons in planes through P–O–Rb, O–P–O and O–Tl–O. Atoms within 0.35 Å of a plane are labelled, and values inside their cores mean nothing. Any specks or ragged edges where the density is low are numerical noise.

VASP averages an electron's electrostatic energy in the smooth density over a small sphere round each nucleus. Between atoms of one element, a lower energy tends to bind the core electrons more tightly. It isn't a core level, which also feels exchange and correlation, and the true shape of the atom's own shells inside its sphere. So calculated core levels can split by more or less. These are VASP's values in eV, with the atoms in order of atomic number.

```
 average (electrostatic) potential at core
       1-121.2253       2-123.4394       3-123.4889       4-121.3596       5-121.3744
       6-121.3663       7-121.3614       8-123.4664       9-123.4437      10-121.2391
      11-121.3506      12-121.3234      13-121.2547      14-123.4377      15-123.4580
      16-121.2287      17-121.2094      18-121.2284      19-121.3355      20-123.4959
      21-123.4533      22-121.2723      23-121.1914      24-121.2669      25-121.2541
      26-123.4355      27-121.3688      28-123.4734      29-121.2792      30-121.2379
      31-121.2319      32-123.4744      33-123.4145      34-121.1961      35-121.3628
      36-121.3256      37-137.5732      38-137.4800      39-137.4981      40-137.5507
      41-137.4631      42-137.4811      43-137.4938      44-137.5662      45-137.5564
      46-137.4960      47-137.5140      48-137.5081      49 -82.5556      50 -82.5273
      51 -82.4826      52 -82.5354      53 -57.3606      54 -57.4725      55 -57.4225
      56 -57.3533      57 -55.3562      58 -55.3184      59 -55.5526      60 -55.5326
```

| Site | Energy at the core (eV) | Below the element's mean (eV) | Madelung potential of the Bader charges (V) | Of the nominal charges (V) |
| --- | --- | --- | --- | --- |
| K1 | -82.556 | +0.03 | -10.16 | -12.73 |
| K2 | -82.527 | 0.00 | -10.15 | -12.70 |
| K3 | -82.483 | -0.04 | -10.20 | -12.77 |
| K4 | -82.535 | +0.01 | -10.10 | -12.65 |
| Rb1 | -57.361 | -0.04 | -9.55 | -11.39 |
| Rb2 | -57.472 | +0.07 | -9.33 | -11.06 |
| Rb3 | -57.422 | +0.02 | -9.37 | -11.13 |
| Rb4 | -57.353 | -0.05 | -9.53 | -11.34 |
| Tl1 | -55.356 | -0.08 | -9.12 | -11.61 |
| Tl2 | -55.318 | -0.12 | -9.19 | -11.68 |
| Tl3 | -55.553 | +0.11 | -9.23 | -11.25 |
| Tl4 | -55.533 | +0.09 | -9.18 | -11.17 |
| P1 | -137.573 | +0.06 | -42.50 | -56.07 |
| P2 | -137.480 | -0.04 | -42.37 | -55.98 |
| P3 | -137.498 | -0.02 | -42.39 | -55.96 |
| P4 | -137.551 | +0.04 | -42.53 | -56.12 |
| P5 | -137.463 | -0.05 | -42.46 | -56.04 |
| P6 | -137.481 | -0.03 | -42.32 | -55.91 |
| P7 | -137.494 | -0.02 | -42.42 | -56.01 |
| P8 | -137.566 | +0.05 | -42.49 | -56.08 |
| P9 | -137.556 | +0.04 | -42.50 | -56.13 |
| P10 | -137.496 | -0.02 | -42.44 | -56.07 |
| P11 | -137.514 | 0.00 | -42.55 | -56.04 |
| P12 | -137.508 | -0.01 | -42.59 | -56.12 |
| O1 | -121.225 | -0.78 | +21.98 | +29.25 |
| O2 | -123.439 | +1.43 | +27.81 | +37.32 |
| O3 | -123.489 | +1.48 | +28.30 | +37.90 |
| O4 | -121.360 | -0.65 | +21.12 | +28.36 |
| O5 | -121.374 | -0.63 | +21.72 | +28.80 |
| O6 | -121.366 | -0.64 | +21.65 | +28.81 |
| O7 | -121.361 | -0.65 | +20.94 | +28.27 |
| O8 | -123.466 | +1.46 | +28.15 | +37.75 |
| O9 | -123.444 | +1.43 | +27.92 | +37.44 |
| O10 | -121.239 | -0.77 | +21.97 | +29.25 |
| O11 | -121.351 | -0.66 | +21.07 | +28.31 |
| O12 | -121.323 | -0.69 | +21.71 | +28.75 |
| O13 | -121.255 | -0.75 | +21.82 | +29.21 |
| O14 | -123.438 | +1.43 | +27.88 | +37.49 |
| O15 | -123.458 | +1.45 | +28.27 | +37.93 |
| O16 | -121.229 | -0.78 | +21.85 | +29.23 |
| O17 | -121.209 | -0.80 | +21.30 | +28.44 |
| O18 | -121.228 | -0.78 | +21.11 | +28.46 |
| O19 | -121.335 | -0.67 | +21.06 | +28.32 |
| O20 | -123.496 | +1.49 | +28.18 | +37.77 |
| O21 | -123.453 | +1.44 | +27.95 | +37.47 |
| O22 | -121.272 | -0.74 | +21.85 | +29.31 |
| O23 | -121.191 | -0.82 | +21.22 | +28.35 |
| O24 | -121.267 | -0.74 | +21.12 | +28.47 |
| O25 | -121.254 | -0.75 | +21.83 | +29.30 |
| O26 | -123.436 | +1.43 | +28.00 | +37.64 |
| O27 | -121.369 | -0.64 | +21.64 | +28.83 |
| O28 | -123.473 | +1.46 | +28.18 | +37.67 |
| O29 | -121.279 | -0.73 | +21.22 | +28.51 |
| O30 | -121.238 | -0.77 | +21.10 | +28.32 |
| O31 | -121.232 | -0.78 | +21.17 | +28.48 |
| O32 | -123.474 | +1.47 | +28.29 | +37.90 |
| O33 | -123.415 | +1.41 | +27.98 | +37.53 |
| O34 | -121.196 | -0.81 | +21.29 | +28.52 |
| O35 | -121.363 | -0.65 | +21.68 | +28.91 |
| O36 | -121.326 | -0.68 | +21.70 | +28.92 |

The Madelung potentials are Ewald sums over point charges at the other nuclei. A higher one binds electrons more tightly, but it leaves out the atom's own charge and the shapes of its neighbours, so it need not follow small shifts. Their energy, E = ½ Σ qV, is -27.47 eV per atom with the Bader charges and -48.22 with the nominal ones.

### Means over the orderings

The weights are scaled to add to one: 0.540, 0.373 and 0.087. The spread is the weighted standard deviation.

| Element | Bader charge (e) | Spread between orderings (e) | Volume (Å³) |
| --- | --- | --- | --- |
| Rb | +0.897 | 0.001 | 26.70 |
| K | +0.894 | 0.001 | 20.84 |
| Tl | +0.849 | 0.000 | 30.99 |
| P | +3.707 | 0.000 | 3.30 |
| O | -1.529 | 0.000 | 18.08 |

| Pair | Distance (Å) | Least density (e/Å³) | Orderings that have it |
| --- | --- | --- | --- |
| P–O | 1.552 | 1.459 | F3-880 (P1), F3-243 (P1) and F3-1 (P1) |
| Tl–O | 2.939 | 0.118 | F3-880 (P1), F3-243 (P1) and F3-1 (P1) |
| Rb–O | 2.912 | 0.098 | F3-880 (P1), F3-243 (P1) and F3-1 (P1) |
| K–O | 2.853 | 0.085 | F3-880 (P1), F3-243 (P1) and F3-1 (P1) |
| Rb–Tl | 3.737 | 0.034 | F3-880 (P1) and F3-243 (P1) |
| K–Tl | 3.660 | 0.029 | F3-880 (P1), F3-243 (P1) and F3-1 (P1) |
| Rb–Rb | 3.758 | 0.023 | F3-880 (P1) |
| K–Rb | 3.655 | 0.020 | F3-880 (P1) |
| Tl–Tl | 3.754 | 0.045 | F3-243 (P1) |
| K–K | 3.573 | 0.018 | F3-1 (P1) |

## Thermal expansion and heat capacity of polymorph F3

The phonons here are calculated in the learned interatomic potential that was used for the structure search.

A harmonic crystal doesn't expand. A real one does because its frequencies change with strain, so that straining it can lower the phonons' free energy at the cost of some elastic energy. Two routes are taken. The first expands to first order about the static structure, which gives every direction. The second finds the least of the free energy over several volumes, which also gives the bulk modulus against temperature, but it keeps the static shape of the cell at each volume. Neither includes the change of frequency that the phonons' own amplitudes bring.

Polymorph F3 is an ensemble of orderings. The values are for ordering F3-880 (P1, 60 atoms), ordering F3-243 (P1, 60 atoms), ordering F3-1 (P1, 60 atoms) and ordering F3-1576 (P1, 60 atoms), which stand for 50%, 35%, 8% and 7% of its weight at 300 K, each for itself and for any uncalculated orderings that are assigned to it. Its values are their averages with those weights, scaled to add up to one, at every temperature, and a spread is their weighted standard deviation. Each is a periodic ordering, so disorder within a crystal isn't included.

### Ordering F3-880

The ordering (P1, 60 atoms) was taken from DFT and relaxed again in the learned potential, since phonons need a structure at rest in the forces that are used. Its volume went from 16.756 to 16.844 Å³ per atom, a change of 0.5%, and the furthest that an atom moved within the cell was 0.074 Å. The conventional cell is then a = 8.493, b = 10.552 and c = 11.529 Å, with α = 83.6°, β = 84.7° and γ = 80.8°.

The force constants come from moving each of the 60 atoms of the primitive cell by ±0.02 Å along three axes, in a supercell of 2520 atoms whose shortest repeat is 37.3 Å. On a mesh of 8×6×6 wave vectors, which avoids Γ, the frequencies reach 40.17 THz and average 13.56 THz. As interpolated, the lowest is imaginary, at 0.14i THz, and the 0.01% of the modes that are imaginary or under 0.1 THz are left out of every sum.

The softest interpolated modes were calculated again in supercells that hold their wave vectors, which are given in the conventional cell's reciprocal axes.

| q | Atoms in the supercell | Lowest mode as interpolated (THz) | Calculated directly (THz) |
| --- | --- | --- | --- |
| (−1/14, 1/14, −1/14) | 840 | 0.13i | 0.20 |

The mesh's modes are spread as follows, per atom of the crystal. Each mode is divided among the elements by their shares of its kinetic energy.

| Frequency (THz) | All | P | K | Tl | O | Rb |
| --- | --- | --- | --- | --- | --- | --- |
| 0.00 to 1.34 | 0.1589 | 0.0106 | 0.0040 | 0.1124 | 0.0210 | 0.0109 |
| 1.34 to 2.68 | 0.4091 | 0.0519 | 0.0331 | 0.0793 | 0.1347 | 0.1101 |
| 2.68 to 4.02 | 0.3968 | 0.0456 | 0.1071 | 0.0071 | 0.1704 | 0.0666 |
| 4.02 to 5.36 | 0.2351 | 0.0210 | 0.0540 | 0.0009 | 0.1478 | 0.0113 |
| 5.36 to 6.70 | 0.0353 | 0.0040 | 0.0005 | 0.0001 | 0.0304 | 0.0003 |
| 6.70 to 8.03 | 0.0458 | 0.0080 | 0.0002 | 0.0000 | 0.0374 | 0.0002 |
| 8.03 to 9.37 | 0.1971 | 0.0210 | 0.0004 | 0.0000 | 0.1752 | 0.0003 |
| 9.37 to 10.71 | 0.0674 | 0.0117 | 0.0001 | 0.0000 | 0.0555 | 0.0001 |
| 10.71 to 12.05 | 0.0969 | 0.0170 | 0.0001 | 0.0000 | 0.0797 | 0.0001 |
| 12.05 to 13.39 | 0.1507 | 0.0178 | 0.0001 | 0.0000 | 0.1328 | 0.0000 |
| 13.39 to 14.73 | 0.0303 | 0.0081 | 0.0000 | 0.0000 | 0.0222 | 0.0000 |
| 14.73 to 16.07 | 0.1762 | 0.0526 | 0.0001 | 0.0000 | 0.1233 | 0.0001 |
| 16.07 to 17.41 | 0.1598 | 0.0443 | 0.0001 | 0.0000 | 0.1154 | 0.0000 |
| 17.41 to 18.75 | 0.0405 | 0.0141 | 0.0000 | 0.0000 | 0.0264 | 0.0000 |
| 20.09 to 21.43 | 0.0613 | 0.0211 | 0.0000 | 0.0000 | 0.0402 | 0.0000 |
| 21.43 to 22.76 | 0.0647 | 0.0308 | 0.0000 | 0.0000 | 0.0339 | 0.0000 |
| 22.76 to 24.10 | 0.0740 | 0.0450 | 0.0000 | 0.0000 | 0.0289 | 0.0000 |
| 25.44 to 26.78 | 0.0157 | 0.0019 | 0.0000 | 0.0000 | 0.0138 | 0.0000 |
| 26.78 to 28.12 | 0.0306 | 0.0046 | 0.0000 | 0.0000 | 0.0259 | 0.0000 |
| 28.12 to 29.46 | 0.0343 | 0.0063 | 0.0000 | 0.0000 | 0.0279 | 0.0000 |
| 29.46 to 30.80 | 0.0512 | 0.0092 | 0.0000 | 0.0000 | 0.0419 | 0.0000 |
| 30.80 to 32.14 | 0.0683 | 0.0050 | 0.0000 | 0.0000 | 0.0633 | 0.0000 |
| 32.14 to 33.48 | 0.0781 | 0.0210 | 0.0000 | 0.0000 | 0.0571 | 0.0000 |
| 33.48 to 34.82 | 0.1046 | 0.0300 | 0.0000 | 0.0000 | 0.0747 | 0.0000 |
| 34.82 to 36.16 | 0.0172 | 0.0052 | 0.0000 | 0.0000 | 0.0120 | 0.0000 |
| 36.16 to 37.49 | 0.0038 | 0.0017 | 0.0000 | 0.0000 | 0.0021 | 0.0000 |
| 37.49 to 38.83 | 0.1589 | 0.0730 | 0.0000 | 0.0000 | 0.0859 | 0.0000 |
| 38.83 to 40.17 | 0.0373 | 0.0174 | 0.0000 | 0.0000 | 0.0199 | 0.0000 |

#### Heat capacity and entropy

With x = hν/kT, a mode adds k·x²eˣ/(eˣ − 1)² to the heat capacity, k[x/(eˣ − 1) − ln(1 − e⁻ˣ)] to the entropy, and hν/2 + kT ln(1 − e⁻ˣ) to the free energy. These are averaged over the mesh, and given per atom. The mean square frequency is 325.33 THz², which corresponds to a Debye temperature of (h/k)·√(5⟨ν²⟩/3) = 1118 K.

| T (K) | Free energy (meV) | Energy (meV) | Entropy (k) | Cv (k) | Cv (J/(g K)) |
| --- | --- | --- | --- | --- | --- |
| 0 | 84.14 | 84.14 | 0.0000 | 0.0000 | 0.0000 |
| 30 | 84.00 | 84.48 | 0.1891 | 0.3756 | 0.0828 |
| 40 | 83.78 | 84.88 | 0.3214 | 0.5479 | 0.1208 |
| 50 | 83.44 | 85.42 | 0.4597 | 0.6929 | 0.1527 |
| 75 | 82.08 | 87.22 | 0.7947 | 0.9594 | 0.2115 |
| 100 | 80.04 | 89.50 | 1.0984 | 1.1534 | 0.2542 |
| 125 | 77.37 | 92.17 | 1.3736 | 1.3151 | 0.2899 |
| 150 | 74.14 | 95.16 | 1.6261 | 1.4570 | 0.3211 |
| 200 | 66.13 | 101.97 | 2.0794 | 1.6969 | 0.3740 |
| 250 | 56.29 | 109.72 | 2.4798 | 1.8927 | 0.4171 |
| 300 | 44.82 | 118.23 | 2.8397 | 2.0554 | 0.4530 |
| 350 | 31.87 | 127.39 | 3.1670 | 2.1916 | 0.4830 |
| 400 | 17.57 | 137.08 | 3.4673 | 2.3054 | 0.5081 |
| 450 | 2.02 | 147.23 | 3.7445 | 2.4005 | 0.5291 |
| 500 | −14.67 | 157.75 | 4.0017 | 2.4797 | 0.5465 |
| 600 | −51.20 | 179.67 | 4.4652 | 2.6015 | 0.5734 |
| 700 | −91.47 | 202.48 | 4.8731 | 2.6878 | 0.5924 |
| 800 | −135.05 | 225.93 | 5.2363 | 2.7501 | 0.6061 |
| 900 | −181.61 | 249.83 | 5.5630 | 2.7962 | 0.6163 |
| 1000 | −230.84 | 274.09 | 5.8595 | 2.8311 | 0.6240 |

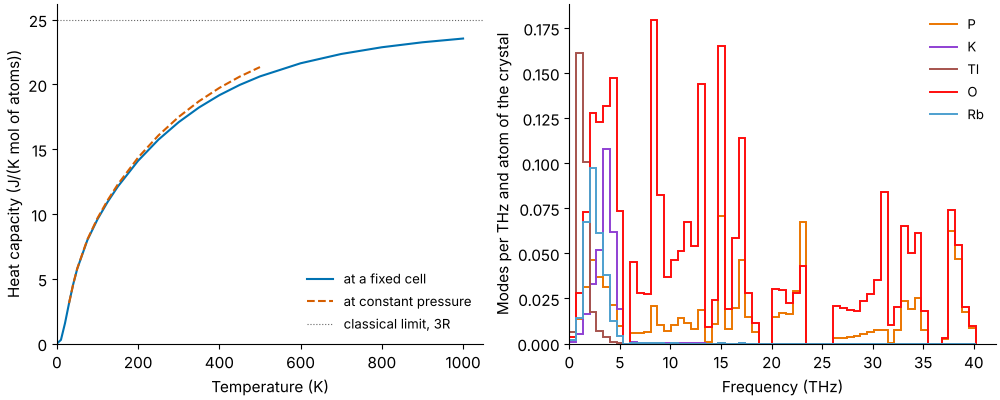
The lattice's heat capacity in ordering F3-880 (left), and the density of the phonons from which it comes, divided among the elements by their shares of each mode's kinetic energy (right). The curve at constant pressure ends before the strain from warming passes 1.7% in the mean or 3% in one direction.

#### Stiffness

The cell was strained by ±0.6% in each of the six Voigt directions, with shears as engineering strains, and its atoms were relaxed each time. x, y and z are the Cartesian axes in which the conventional cell's unit vectors are a = (1.000, 0.004, −0.004), b = (0.156, 0.988, −0.002), c = (0.096, 0.100, 0.990). Stresses are in GPa, and positive in tension.

| Strain | xx | yy | zz | yz | xz | xy | Energy (meV/atom) | Largest shift (Å) |
| --- | --- | --- | --- | --- | --- | --- | --- | --- |
| +xx | 0.260 | 0.153 | 0.138 | 0.016 | −0.014 | −0.027 | 0.082 | 0.023 |
| −xx | −0.265 | −0.161 | −0.139 | −0.019 | 0.015 | 0.031 | 0.083 | 0.025 |
| +yy | 0.153 | 0.216 | 0.138 | −0.006 | 0.004 | −0.033 | 0.068 | 0.016 |
| −yy | −0.162 | −0.223 | −0.143 | 0.005 | −0.005 | 0.032 | 0.073 | 0.015 |
| +zz | 0.136 | 0.137 | 0.360 | −0.034 | −0.076 | −0.005 | 0.114 | 0.021 |
| −zz | −0.141 | −0.144 | −0.376 | 0.041 | 0.080 | 0.002 | 0.121 | 0.020 |
| +yz | 0.017 | −0.006 | −0.039 | 0.110 | −0.009 | −0.035 | 0.038 | 0.014 |
| −yz | −0.019 | 0.004 | 0.036 | −0.109 | 0.009 | 0.035 | 0.038 | 0.015 |
| +xz | −0.016 | 0.004 | −0.079 | −0.009 | 0.129 | 0.026 | 0.044 | 0.011 |
| −xz | 0.015 | −0.005 | 0.077 | 0.009 | −0.129 | −0.026 | 0.044 | 0.011 |
| +xy | −0.030 | −0.033 | −0.004 | −0.036 | 0.026 | 0.083 | 0.030 | 0.017 |
| −xy | 0.028 | 0.031 | 0.003 | 0.035 | −0.026 | −0.084 | 0.030 | 0.016 |

Each column of the stiffness is the difference between two such stresses over 0.012. So C₁₁ = (0.260 − (−0.265))/0.012 = 43.8 GPa. Making the matrix symmetric and giving it the relaxed structure's symmetry changes no entry by more than 0.1 GPa.

| C (GPa) | xx | yy | zz | yz | xz | xy |
| --- | --- | --- | --- | --- | --- | --- |
| xx | 43.8 | 26.2 | 23.1 | 3.0 | −2.5 | −4.8 |
| yy | 26.2 | 36.6 | 23.4 | −0.8 | 0.8 | −5.4 |
| zz | 23.1 | 23.4 | 61.4 | −6.3 | −13.0 | −0.6 |
| yz | 3.0 | −0.8 | −6.3 | 18.2 | −1.5 | −5.9 |
| xz | −2.5 | 0.8 | −13.0 | −1.5 | 21.6 | 4.3 |
| xy | −4.8 | −5.4 | −0.6 | −5.9 | 4.3 | 13.9 |

Its least eigenvalue is 7.1 GPa, so it resists every strain. Its inverse is the compliance S, and one over the sum of S's upper left nine entries is the static bulk modulus under even pressure, 29.0 GPa.

#### Grüneisen parameters

The force constants were calculated again in each of the twelve strained cells. A mode with eigenvector e and angular frequency ω then has γᵢ = −⟨e|∂D/∂εᵢ|e⟩/(2ω²) = −∂ln ω/∂εᵢ, where D is the dynamical matrix, and its volume parameter is the mean of γ along x, y and z. The optical modes at Γ are these. Modes within 0.005 THz share their mean. No separate long-range electric term is added to the phonons, so the splitting of longitudinal from transverse optical modes is missing at Γ and rough near it.

| Mode | THz | Mostly | γ xx | γ yy | γ zz | γ volume |
| --- | --- | --- | --- | --- | --- | --- |
| 4 | 1.05 | Tl 69% | 1.15 | 2.09 | 0.13 | 1.12 |
| 5 | 1.06 | Tl 64% | 2.66 | 3.48 | 0.41 | 2.18 |
| 6 | 1.11 | Tl 73% | 1.31 | 2.61 | 2.19 | 2.04 |
| 7 | 1.17 | Tl 87% | 1.30 | 2.83 | 2.10 | 2.08 |
| 8 | 1.22 | Tl 77% | 1.18 | 2.16 | 0.85 | 1.39 |
| 9 | 1.26 | Tl 72% | 0.67 | 1.91 | 1.10 | 1.23 |
| 10 | 1.29 | Tl 82% | 1.82 | 2.19 | 1.91 | 1.97 |
| 11 | 1.35 | Tl 80% | 1.28 | 1.41 | 1.27 | 1.32 |
| 12 | 1.44 | Tl 75% | 1.98 | 2.04 | 2.06 | 2.03 |
| 13 | 1.47 | Tl 70% | 1.29 | 1.95 | 1.58 | 1.61 |
| 14 | 1.51 | Tl 38% | 0.82 | 1.52 | −0.04 | 0.76 |
| 15 | 1.59 | Tl 77% | 1.37 | 2.23 | 0.93 | 1.51 |
| 16 | 1.71 | Rb 30% | 1.89 | 2.49 | 0.74 | 1.71 |
| 17 | 1.73 | O 35% | −0.30 | 2.36 | 1.53 | 1.19 |
| 18 | 1.86 | Rb 36% | 0.67 | 2.80 | 0.39 | 1.29 |
| 19 | 1.87 | Rb 34% | 1.13 | 1.80 | 0.94 | 1.29 |
| 20 | 1.92 | O 43% | 1.09 | 2.16 | 1.15 | 1.47 |
| 21 | 1.92 | O 33% | 1.09 | 2.16 | 1.15 | 1.47 |
| 22 | 2.03 | Rb 45% | 0.42 | 2.13 | 0.53 | 1.02 |
| 23 | 2.08 | Rb 47% | 0.92 | 3.67 | 0.96 | 1.85 |
| 24 | 2.12 | O 43% | 1.66 | 1.77 | 2.02 | 1.82 |
| 25 | 2.17 | O 43% | 2.18 | 2.11 | 1.45 | 1.91 |
| 26 | 2.20 | O 44% | 1.88 | 2.29 | 1.29 | 1.82 |
| 27 | 2.25 | O 40% | 0.81 | 1.81 | 1.49 | 1.37 |
| 28 | 2.34 | O 39% | 1.62 | 3.21 | 1.47 | 2.10 |
| 29 | 2.39 | O 36% | 1.99 | 1.92 | 0.65 | 1.52 |
| 30 | 2.42 | O 40% | 1.30 | 2.11 | 1.11 | 1.51 |
| 31 | 2.49 | O 39% | 1.83 | 2.12 | 1.62 | 1.86 |
| 32 | 2.50 | Rb 39% | 1.83 | 2.12 | 1.62 | 1.86 |
| 33 | 2.60 | Rb 43% | 1.27 | 2.28 | 1.31 | 1.62 |
| 34 | 2.68 | O 46% | 0.87 | 1.52 | 1.33 | 1.24 |
| 35 | 2.70 | O 41% | 1.81 | 2.38 | 1.07 | 1.75 |
| 36 | 2.75 | O 47% | 1.04 | 2.10 | 1.07 | 1.40 |
| 37 | 2.81 | O 52% | 1.44 | 2.61 | 1.11 | 1.72 |
| 38 | 2.86 | O 41% | 1.50 | 2.01 | 2.23 | 1.92 |
| 39 | 2.90 | O 45% | 1.95 | 2.14 | 1.89 | 1.99 |
| 40 | 2.92 | O 42% | 1.67 | 2.19 | 2.92 | 2.26 |
| 41 | 3.04 | O 49% | 1.65 | 2.65 | 1.79 | 2.03 |
| 42 | 3.07 | Rb 37% | 2.48 | 2.81 | 1.33 | 2.21 |
| 43 | 3.18 | O 43% | 1.40 | 2.21 | 1.39 | 1.67 |
| 44 | 3.23 | O 40% | 1.38 | 2.28 | 2.80 | 2.15 |
| 45 | 3.27 | O 42% | 2.25 | 2.72 | 1.39 | 2.12 |
| 46 | 3.28 | O 41% | 2.25 | 2.72 | 1.39 | 2.12 |
| 47 | 3.36 | O 51% | 1.07 | 1.71 | 2.50 | 1.76 |
| 48 | 3.40 | O 59% | 1.65 | 1.97 | 1.47 | 1.70 |
| 49 | 3.52 | O 39% | 3.04 | 2.74 | 2.21 | 2.66 |
| 50 | 3.58 | O 45% | 2.18 | 2.28 | 1.78 | 2.08 |
| 51 | 3.61 | O 36% | 2.00 | 2.29 | 1.75 | 2.02 |
| 52 | 3.68 | K 51% | 1.93 | 2.52 | 3.30 | 2.58 |
| 53 | 3.72 | K 59% | 1.87 | 2.47 | 2.69 | 2.34 |
| 54 | 3.74 | O 54% | 2.56 | 2.19 | 1.32 | 2.02 |
| 55 | 3.75 | K 44% | 1.65 | 2.15 | 3.18 | 2.33 |
| 56 | 3.83 | O 45% | 1.93 | 2.22 | 1.58 | 1.91 |
| 57 | 3.92 | K 41% | 2.30 | 2.24 | 1.61 | 2.05 |
| 58 | 4.00 | K 45% | 1.24 | 1.98 | 3.09 | 2.11 |
| 59 | 4.07 | O 63% | 0.90 | 2.03 | 1.51 | 1.48 |
| 60 | 4.19 | O 72% | 0.50 | 2.04 | 0.73 | 1.09 |
| 61 | 4.21 | K 47% | 1.91 | 1.70 | 1.58 | 1.73 |
| 62 | 4.25 | K 46% | 2.44 | 2.24 | 0.85 | 1.84 |
| 63 | 4.36 | O 57% | 1.99 | 2.10 | 1.63 | 1.91 |
| 64 | 4.40 | O 49% | 2.29 | 1.81 | 1.57 | 1.89 |
| 65 | 4.42 | O 72% | 0.69 | 1.79 | 1.22 | 1.24 |
| 66 | 4.47 | O 79% | 0.43 | 1.43 | 0.69 | 0.85 |
| 67 | 4.59 | O 71% | 1.15 | 1.79 | 1.47 | 1.47 |
| 68 | 4.63 | O 69% | 1.11 | 1.51 | 1.00 | 1.21 |
| 69 | 4.79 | O 73% | 1.35 | 2.04 | 0.89 | 1.43 |
| 70 | 4.82 | O 62% | 1.95 | 1.72 | 1.10 | 1.59 |
| 71 | 4.89 | O 78% | 0.84 | 1.91 | 0.88 | 1.21 |
| 72 | 5.00 | O 71% | 1.58 | 1.96 | 1.07 | 1.53 |
| 73 | 6.23 | O 88% | 1.45 | 0.49 | 2.55 | 1.50 |
| 74 | 6.32 | O 87% | 1.44 | 0.54 | 2.39 | 1.46 |
| 75 | 7.62 | O 81% | 0.63 | 0.21 | 1.01 | 0.62 |
| 76 | 7.63 | O 80% | 0.66 | 0.22 | 1.06 | 0.65 |
| 77 | 7.69 | O 80% | 0.64 | 0.26 | 0.97 | 0.63 |
| 78 | 7.73 | O 81% | 0.57 | 0.29 | 0.89 | 0.59 |
| 79 | 8.25 | O 95% | 0.13 | 0.34 | 0.34 | 0.27 |
| 80 | 8.36 | O 94% | 0.32 | 0.32 | 0.35 | 0.33 |
| 81 | 8.55 | O 91% | 0.44 | 0.50 | 0.54 | 0.49 |
| 82 | 8.57 | O 89% | 0.42 | 0.42 | 0.65 | 0.50 |
| 83 | 8.60 | O 87% | 0.41 | 0.40 | 0.70 | 0.50 |
| 84 | 8.71 | O 85% | 0.45 | 0.31 | 0.62 | 0.46 |
| 85 | 8.74 | O 85% | 0.42 | 0.27 | 0.79 | 0.49 |
| 86 | 8.85 | O 85% | 0.42 | 0.38 | 0.62 | 0.48 |
| 87 | 9.05 | O 89% | 0.17 | 0.29 | 0.23 | 0.23 |
| 88 | 9.09 | O 88% | 0.26 | 0.35 | 0.29 | 0.30 |
| 89 | 9.17 | O 89% | 0.18 | 0.33 | 0.30 | 0.27 |
| 90 | 9.18 | O 89% | 0.25 | 0.33 | 0.25 | 0.28 |
| 91 | 10.40 | O 81% | 0.17 | 0.18 | 0.28 | 0.21 |
| 92 | 10.44 | O 81% | 0.20 | 0.20 | 0.28 | 0.23 |
| 93 | 10.56 | O 80% | 0.26 | 0.21 | 0.39 | 0.28 |
| 94 | 10.57 | O 81% | 0.28 | 0.25 | 0.35 | 0.30 |
| 95 | 11.38 | O 77% | 0.38 | 0.03 | 0.64 | 0.35 |
| 96 | 11.43 | O 77% | 0.45 | −0.01 | 0.67 | 0.37 |
| 97 | 11.76 | O 88% | 0.60 | 0.19 | 0.85 | 0.54 |
| 98 | 11.84 | O 88% | 0.55 | 0.23 | 0.77 | 0.52 |
| 99 | 12.20 | O 86% | 0.55 | 0.12 | 0.86 | 0.51 |
| 100 | 12.31 | O 86% | 0.50 | 0.19 | 0.69 | 0.46 |
| 101 | 12.41 | O 87% | 0.58 | 0.15 | 0.81 | 0.51 |
| 102 | 12.49 | O 87% | 0.55 | 0.19 | 0.80 | 0.51 |
| 103 | 13.10 | O 89% | −0.17 | 0.20 | −0.40 | −0.13 |
| 104 | 13.19 | O 89% | −0.15 | 0.16 | −0.34 | −0.11 |
| 105 | 13.25 | O 89% | 0.23 | 0.09 | 0.30 | 0.21 |
| 106 | 13.28 | O 89% | 0.24 | 0.06 | 0.30 | 0.20 |
| 107 | 13.35 | O 89% | 0.22 | 0.08 | 0.28 | 0.19 |
| 108 | 13.39 | O 89% | 0.20 | 0.06 | 0.30 | 0.19 |
| 109 | 14.71 | O 73% | 0.02 | 0.06 | 0.05 | 0.04 |
| 110 | 14.72 | O 67% | 0.11 | 0.00 | 0.19 | 0.10 |
| 111 | 14.77 | O 74% | 0.02 | 0.07 | 0.03 | 0.04 |
| 112 | 14.86 | O 78% | 0.00 | 0.10 | 0.00 | 0.03 |
| 113 | 14.95 | O 68% | 0.12 | 0.03 | 0.19 | 0.12 |
| 114 | 14.97 | O 69% | 0.11 | 0.06 | 0.17 | 0.11 |
| 115 | 15.02 | O 60% | 0.24 | 0.03 | 0.45 | 0.24 |
| 116 | 15.11 | O 63% | 0.23 | 0.06 | 0.40 | 0.23 |
| 117 | 15.25 | O 69% | 0.04 | 0.06 | 0.12 | 0.08 |
| 118 | 15.31 | O 69% | 0.02 | 0.06 | 0.10 | 0.06 |
| 119 | 15.35 | O 69% | 0.04 | 0.07 | 0.09 | 0.07 |
| 120 | 15.44 | O 69% | 0.05 | 0.08 | 0.11 | 0.08 |
| 121 | 16.53 | O 71% | −0.06 | 0.12 | 0.06 | 0.04 |
| 122 | 16.55 | O 73% | −0.03 | 0.17 | 0.03 | 0.06 |
| 123 | 16.59 | O 73% | −0.03 | 0.14 | 0.09 | 0.07 |
| 124 | 16.70 | O 70% | 0.06 | 0.12 | 0.14 | 0.11 |
| 125 | 16.74 | O 71% | 0.01 | 0.09 | 0.11 | 0.07 |
| 126 | 16.77 | O 67% | 0.14 | 0.08 | 0.19 | 0.14 |
| 127 | 16.93 | O 75% | −0.05 | 0.12 | −0.08 | 0.00 |
| 128 | 17.05 | O 74% | −0.04 | 0.09 | −0.01 | 0.01 |
| 129 | 17.16 | O 75% | −0.03 | 0.13 | −0.03 | 0.03 |
| 130 | 17.20 | O 74% | −0.03 | 0.11 | −0.01 | 0.03 |
| 131 | 18.06 | O 66% | 0.15 | 0.06 | 0.38 | 0.20 |
| 132 | 18.14 | O 65% | 0.14 | 0.04 | 0.37 | 0.19 |
| 133 | 20.32 | O 67% | −0.01 | 0.20 | 0.22 | 0.13 |
| 134 | 20.57 | O 69% | 0.00 | 0.17 | 0.21 | 0.13 |
| 135 | 21.38 | O 57% | 0.21 | 0.10 | 0.49 | 0.27 |
| 136 | 21.51 | O 59% | 0.25 | 0.14 | 0.53 | 0.31 |
| 137 | 21.64 | O 59% | 0.21 | 0.12 | 0.47 | 0.26 |
| 138 | 21.75 | O 60% | 0.24 | 0.19 | 0.48 | 0.30 |
| 139 | 22.76 | P 59% | 0.29 | 0.07 | 0.58 | 0.31 |
| 140 | 22.86 | P 60% | 0.28 | 0.10 | 0.56 | 0.32 |
| 141 | 22.92 | P 59% | 0.26 | 0.12 | 0.56 | 0.31 |
| 142 | 22.98 | P 59% | 0.30 | 0.10 | 0.59 | 0.33 |
| 143 | 23.04 | P 62% | 0.26 | 0.12 | 0.58 | 0.32 |
| 144 | 23.17 | P 58% | 0.33 | 0.15 | 0.55 | 0.34 |
| 145 | 26.48 | O 88% | 0.31 | 0.06 | 0.42 | 0.27 |
| 146 | 26.55 | O 88% | 0.29 | 0.03 | 0.41 | 0.24 |
| 147 | 28.60 | O 82% | 0.20 | −0.02 | 0.36 | 0.18 |
| 148 | 28.72 | O 82% | 0.23 | 0.04 | 0.35 | 0.21 |
| 149 | 28.92 | O 81% | 0.23 | 0.01 | 0.29 | 0.18 |
| 150 | 29.10 | O 81% | 0.26 | 0.07 | 0.27 | 0.20 |
| 151 | 30.78 | O 85% | 0.12 | −0.03 | 0.27 | 0.12 |
| 152 | 30.86 | O 85% | 0.12 | 0.02 | 0.22 | 0.12 |
| 153 | 30.90 | O 86% | 0.11 | 0.01 | 0.25 | 0.12 |
| 154 | 30.96 | O 86% | 0.11 | 0.04 | 0.23 | 0.13 |
| 155 | 31.29 | O 96% | 0.09 | 0.00 | 0.20 | 0.09 |
| 156 | 31.37 | O 96% | 0.14 | 0.03 | 0.18 | 0.11 |
| 157 | 32.64 | O 71% | 0.13 | 0.13 | 0.20 | 0.15 |
| 158 | 32.76 | O 71% | 0.16 | 0.17 | 0.21 | 0.18 |
| 159 | 33.05 | O 75% | 0.15 | 0.15 | 0.17 | 0.16 |
| 160 | 33.16 | O 75% | 0.15 | 0.16 | 0.17 | 0.16 |
| 161 | 33.26 | O 74% | 0.16 | 0.17 | 0.18 | 0.17 |
| 162 | 33.30 | O 74% | 0.16 | 0.17 | 0.19 | 0.17 |
| 163 | 34.15 | O 72% | 0.12 | 0.13 | 0.16 | 0.14 |
| 164 | 34.27 | O 72% | 0.13 | 0.15 | 0.16 | 0.15 |
| 165 | 34.32 | O 72% | 0.13 | 0.16 | 0.17 | 0.15 |
| 166 | 34.37 | O 72% | 0.15 | 0.15 | 0.16 | 0.16 |
| 167 | 34.76 | O 70% | 0.13 | 0.14 | 0.17 | 0.14 |
| 168 | 34.90 | O 70% | 0.12 | 0.17 | 0.14 | 0.15 |
| 169 | 37.52 | O 54% | 0.13 | 0.12 | 0.11 | 0.12 |
| 170 | 37.61 | O 55% | 0.12 | 0.17 | 0.15 | 0.15 |
| 171 | 37.71 | O 54% | 0.14 | 0.16 | 0.08 | 0.12 |
| 172 | 37.79 | O 54% | 0.14 | 0.14 | 0.02 | 0.10 |
| 173 | 38.07 | O 54% | 0.12 | 0.14 | 0.08 | 0.11 |
| 174 | 38.08 | O 54% | 0.12 | 0.17 | 0.05 | 0.11 |
| 175 | 38.32 | O 54% | 0.15 | 0.15 | 0.07 | 0.12 |
| 176 | 38.41 | O 54% | 0.08 | 0.15 | 0.05 | 0.09 |
| 177 | 38.54 | O 54% | 0.14 | 0.17 | 0.12 | 0.14 |
| 178 | 38.68 | O 54% | 0.14 | 0.17 | 0.06 | 0.13 |
| 179 | 38.93 | O 54% | 0.16 | 0.19 | 0.10 | 0.15 |
| 180 | 39.35 | O 53% | 0.15 | 0.15 | 0.10 | 0.13 |

Over the whole mesh, with the branches numbered by frequency at each wave vector:

| Branch | Range (THz) | Mean γ | Its standard deviation | Heat capacity at 300 K (k) | Mostly |
| --- | --- | --- | --- | --- | --- |
| 1 | 0.14i to 0.96 | 0.36 | 0.94 | 0.985 | Tl 53% |
| 2 | 0.13 to 1.01 | 1.35 | 1.01 | 0.998 | Tl 61% |
| 3 | 0.36 to 1.07 | 1.52 | 0.52 | 0.998 | Tl 69% |
| 4 | 0.95 to 1.13 | 1.64 | 0.41 | 0.998 | Tl 73% |
| 5 | 1.03 to 1.17 | 1.75 | 0.38 | 0.997 | Tl 79% |
| 6 | 1.09 to 1.21 | 1.67 | 0.35 | 0.997 | Tl 77% |
| 7 | 1.14 to 1.23 | 1.66 | 0.40 | 0.997 | Tl 78% |
| 8 | 1.18 to 1.29 | 1.52 | 0.37 | 0.997 | Tl 75% |
| 9 | 1.22 to 1.34 | 1.64 | 0.35 | 0.996 | Tl 73% |
| 10 | 1.28 to 1.41 | 1.54 | 0.34 | 0.996 | Tl 66% |
| 11 | 1.33 to 1.46 | 1.57 | 0.35 | 0.996 | Tl 68% |
| 12 | 1.38 to 1.52 | 1.59 | 0.26 | 0.996 | Tl 62% |
| 13 | 1.45 to 1.61 | 1.54 | 0.24 | 0.995 | Tl 54% |
| 14 | 1.51 to 1.66 | 1.35 | 0.30 | 0.995 | Tl 45% |
| 15 | 1.57 to 1.71 | 1.45 | 0.26 | 0.994 | Tl 35% |
| 16 | 1.63 to 1.75 | 1.50 | 0.33 | 0.994 | O 28% |
| 17 | 1.68 to 1.81 | 1.53 | 0.30 | 0.993 | O 29% |
| 18 | 1.76 to 1.88 | 1.51 | 0.32 | 0.993 | O 30% |
| 19 | 1.81 to 1.93 | 1.39 | 0.33 | 0.993 | Rb 33% |
| 20 | 1.87 to 1.97 | 1.32 | 0.30 | 0.992 | Rb 33% |
| 21 | 1.92 to 2.04 | 1.33 | 0.26 | 0.992 | Rb 36% |
| 22 | 1.97 to 2.09 | 1.29 | 0.27 | 0.991 | Rb 36% |
| 23 | 2.01 to 2.17 | 1.42 | 0.32 | 0.991 | Rb 38% |
| 24 | 2.06 to 2.21 | 1.53 | 0.30 | 0.990 | Rb 37% |
| 25 | 2.12 to 2.26 | 1.56 | 0.27 | 0.990 | Rb 37% |
| 26 | 2.18 to 2.31 | 1.68 | 0.29 | 0.989 | O 40% |
| 27 | 2.22 to 2.36 | 1.71 | 0.28 | 0.989 | O 40% |
| 28 | 2.27 to 2.41 | 1.75 | 0.25 | 0.988 | O 41% |
| 29 | 2.31 to 2.45 | 1.77 | 0.24 | 0.988 | O 42% |
| 30 | 2.37 to 2.50 | 1.74 | 0.25 | 0.987 | O 44% |
| 31 | 2.43 to 2.57 | 1.73 | 0.24 | 0.987 | O 44% |
| 32 | 2.47 to 2.62 | 1.73 | 0.24 | 0.986 | O 44% |
| 33 | 2.52 to 2.65 | 1.64 | 0.20 | 0.986 | O 42% |
| 34 | 2.59 to 2.71 | 1.58 | 0.21 | 0.985 | O 42% |
| 35 | 2.64 to 2.77 | 1.65 | 0.17 | 0.985 | O 43% |
| 36 | 2.68 to 2.84 | 1.73 | 0.18 | 0.984 | O 43% |
| 37 | 2.74 to 2.91 | 1.80 | 0.19 | 0.983 | O 44% |
| 38 | 2.82 to 2.95 | 1.88 | 0.20 | 0.982 | O 43% |
| 39 | 2.85 to 3.02 | 1.98 | 0.22 | 0.982 | O 43% |
| 40 | 2.93 to 3.12 | 1.96 | 0.19 | 0.981 | O 43% |
| 41 | 2.98 to 3.14 | 1.94 | 0.17 | 0.980 | O 44% |
| 42 | 3.07 to 3.19 | 2.00 | 0.17 | 0.979 | O 45% |
| 43 | 3.13 to 3.23 | 1.97 | 0.22 | 0.978 | O 44% |
| 44 | 3.20 to 3.30 | 1.97 | 0.18 | 0.978 | O 45% |
| 45 | 3.26 to 3.35 | 2.04 | 0.20 | 0.977 | O 44% |
| 46 | 3.29 to 3.39 | 2.13 | 0.17 | 0.976 | O 44% |
| 47 | 3.36 to 3.43 | 2.09 | 0.19 | 0.976 | O 44% |
| 48 | 3.40 to 3.49 | 2.05 | 0.21 | 0.975 | O 44% |
| 49 | 3.45 to 3.54 | 2.19 | 0.24 | 0.974 | O 41% |
| 50 | 3.50 to 3.59 | 2.14 | 0.21 | 0.973 | O 42% |
| 51 | 3.56 to 3.66 | 2.25 | 0.23 | 0.973 | O 39% |
| 52 | 3.60 to 3.71 | 2.24 | 0.25 | 0.972 | K 40% |
| 53 | 3.66 to 3.76 | 2.23 | 0.19 | 0.971 | K 43% |
| 54 | 3.71 to 3.80 | 2.17 | 0.29 | 0.971 | O 40% |
| 55 | 3.74 to 3.82 | 2.08 | 0.26 | 0.970 | O 42% |
| 56 | 3.78 to 3.91 | 1.97 | 0.21 | 0.969 | O 45% |
| 57 | 3.86 to 4.00 | 1.82 | 0.22 | 0.968 | O 48% |
| 58 | 3.91 to 4.06 | 1.81 | 0.16 | 0.967 | O 45% |
| 59 | 4.00 to 4.18 | 1.64 | 0.24 | 0.965 | O 54% |
| 60 | 4.07 to 4.21 | 1.46 | 0.19 | 0.964 | O 59% |
| 61 | 4.14 to 4.27 | 1.50 | 0.25 | 0.963 | O 59% |
| 62 | 4.24 to 4.37 | 1.66 | 0.21 | 0.962 | O 52% |
| 63 | 4.31 to 4.41 | 1.69 | 0.19 | 0.960 | O 54% |
| 64 | 4.38 to 4.49 | 1.53 | 0.20 | 0.959 | O 63% |
| 65 | 4.43 to 4.54 | 1.42 | 0.20 | 0.958 | O 64% |
| 66 | 4.46 to 4.59 | 1.43 | 0.15 | 0.957 | O 66% |
| 67 | 4.54 to 4.67 | 1.35 | 0.15 | 0.956 | O 69% |
| 68 | 4.61 to 4.74 | 1.38 | 0.11 | 0.955 | O 65% |
| 69 | 4.67 to 4.91 | 1.52 | 0.11 | 0.953 | O 61% |
| 70 | 4.77 to 4.97 | 1.37 | 0.13 | 0.951 | O 67% |
| 71 | 4.88 to 5.02 | 1.16 | 0.16 | 0.949 | O 76% |
| 72 | 4.98 to 5.15 | 1.33 | 0.28 | 0.948 | O 71% |
| 73 | 6.23 to 6.55 | 1.35 | 0.11 | 0.917 | O 87% |
| 74 | 6.32 to 6.62 | 1.35 | 0.12 | 0.915 | O 86% |
| 75 | 6.62 to 7.58 | 0.82 | 0.17 | 0.900 | O 82% |
| 76 | 6.71 to 7.65 | 0.84 | 0.16 | 0.897 | O 82% |
| 77 | 7.65 to 8.27 | 0.50 | 0.08 | 0.874 | O 83% |
| 78 | 7.71 to 8.34 | 0.50 | 0.09 | 0.871 | O 83% |
| 79 | 8.25 to 8.42 | 0.28 | 0.03 | 0.864 | O 93% |
| 80 | 8.34 to 8.48 | 0.35 | 0.03 | 0.862 | O 94% |
| 81 | 8.48 to 8.55 | 0.46 | 0.04 | 0.859 | O 88% |
| 82 | 8.49 to 8.59 | 0.46 | 0.04 | 0.858 | O 89% |
| 83 | 8.55 to 8.64 | 0.46 | 0.04 | 0.856 | O 89% |
| 84 | 8.57 to 8.70 | 0.49 | 0.04 | 0.855 | O 88% |
| 85 | 8.65 to 8.79 | 0.49 | 0.04 | 0.853 | O 88% |
| 86 | 8.68 to 8.90 | 0.46 | 0.06 | 0.851 | O 88% |
| 87 | 8.71 to 9.05 | 0.44 | 0.09 | 0.848 | O 89% |
| 88 | 8.76 to 9.14 | 0.41 | 0.09 | 0.846 | O 90% |
| 89 | 9.12 to 9.80 | 0.21 | 0.04 | 0.831 | O 85% |
| 90 | 9.21 to 9.85 | 0.25 | 0.03 | 0.826 | O 86% |
| 91 | 9.93 to 10.40 | 0.22 | 0.01 | 0.807 | O 82% |
| 92 | 9.96 to 10.47 | 0.25 | 0.01 | 0.803 | O 82% |
| 93 | 10.51 to 11.02 | 0.27 | 0.01 | 0.786 | O 79% |
| 94 | 10.57 to 11.05 | 0.29 | 0.01 | 0.784 | O 80% |
| 95 | 11.12 to 11.41 | 0.35 | 0.02 | 0.767 | O 77% |
| 96 | 11.16 to 11.49 | 0.35 | 0.01 | 0.765 | O 77% |
| 97 | 11.77 to 11.85 | 0.54 | 0.00 | 0.749 | O 88% |
| 98 | 11.85 to 12.04 | 0.53 | 0.01 | 0.744 | O 88% |
| 99 | 11.98 to 12.19 | 0.53 | 0.02 | 0.740 | O 88% |
| 100 | 12.06 to 12.36 | 0.53 | 0.02 | 0.735 | O 88% |
| 101 | 12.36 to 12.99 | 0.45 | 0.04 | 0.719 | O 86% |
| 102 | 12.49 to 13.04 | 0.45 | 0.06 | 0.714 | O 86% |
| 103 | 13.07 to 13.15 | 0.03 | 0.17 | 0.702 | O 89% |
| 104 | 13.10 to 13.22 | 0.05 | 0.14 | 0.700 | O 89% |
| 105 | 13.18 to 13.26 | 0.14 | 0.06 | 0.698 | O 89% |
| 106 | 13.23 to 13.33 | 0.15 | 0.06 | 0.696 | O 89% |
| 107 | 13.26 to 13.36 | 0.18 | 0.05 | 0.694 | O 89% |
| 108 | 13.31 to 13.43 | 0.18 | 0.04 | 0.692 | O 89% |
| 109 | 14.56 to 14.74 | 0.06 | 0.03 | 0.645 | O 69% |
| 110 | 14.67 to 14.80 | 0.05 | 0.04 | 0.642 | O 71% |
| 111 | 14.69 to 14.91 | 0.06 | 0.04 | 0.639 | O 70% |
| 112 | 14.82 to 14.99 | 0.08 | 0.03 | 0.636 | O 71% |
| 113 | 14.89 to 15.03 | 0.08 | 0.03 | 0.634 | O 71% |
| 114 | 14.95 to 15.10 | 0.10 | 0.05 | 0.632 | O 70% |
| 115 | 15.00 to 15.17 | 0.13 | 0.05 | 0.630 | O 67% |
| 116 | 15.05 to 15.24 | 0.12 | 0.05 | 0.627 | O 69% |
| 117 | 15.10 to 15.28 | 0.11 | 0.05 | 0.625 | O 69% |
| 118 | 15.16 to 15.34 | 0.09 | 0.05 | 0.623 | O 71% |
| 119 | 15.24 to 15.75 | 0.10 | 0.05 | 0.619 | O 71% |
| 120 | 15.32 to 16.09 | 0.13 | 0.05 | 0.611 | O 70% |
| 121 | 16.45 to 16.58 | −0.02 | 0.03 | 0.577 | O 76% |
| 122 | 16.54 to 16.69 | −0.01 | 0.04 | 0.573 | O 76% |
| 123 | 16.58 to 16.77 | 0.04 | 0.04 | 0.570 | O 72% |
| 124 | 16.70 to 16.86 | 0.07 | 0.04 | 0.566 | O 71% |
| 125 | 16.73 to 16.95 | 0.07 | 0.04 | 0.564 | O 71% |
| 126 | 16.77 to 17.02 | 0.09 | 0.03 | 0.561 | O 70% |
| 127 | 16.92 to 17.17 | 0.07 | 0.04 | 0.558 | O 71% |
| 128 | 17.02 to 17.36 | 0.08 | 0.05 | 0.554 | O 71% |
| 129 | 17.06 to 17.56 | 0.10 | 0.06 | 0.550 | O 71% |
| 130 | 17.19 to 17.64 | 0.09 | 0.06 | 0.546 | O 70% |
| 131 | 17.64 to 18.17 | 0.19 | 0.01 | 0.525 | O 66% |
| 132 | 17.69 to 18.34 | 0.17 | 0.01 | 0.521 | O 65% |
| 133 | 20.33 to 20.59 | 0.15 | 0.02 | 0.438 | O 67% |
| 134 | 20.58 to 20.81 | 0.16 | 0.03 | 0.430 | O 68% |
| 135 | 20.85 to 21.37 | 0.24 | 0.03 | 0.419 | O 63% |
| 136 | 21.00 to 21.56 | 0.25 | 0.03 | 0.411 | O 63% |
| 137 | 21.61 to 22.26 | 0.31 | 0.01 | 0.393 | O 55% |
| 138 | 21.75 to 22.36 | 0.31 | 0.01 | 0.387 | O 56% |
| 139 | 22.38 to 22.76 | 0.32 | 0.00 | 0.372 | P 54% |
| 140 | 22.47 to 22.88 | 0.32 | 0.00 | 0.368 | P 53% |
| 141 | 22.90 to 22.97 | 0.31 | 0.01 | 0.362 | P 62% |
| 142 | 22.96 to 23.06 | 0.32 | 0.01 | 0.359 | P 62% |
| 143 | 23.05 to 23.16 | 0.33 | 0.00 | 0.356 | P 61% |
| 144 | 23.17 to 23.31 | 0.34 | 0.00 | 0.352 | P 60% |
| 145 | 26.46 to 27.31 | 0.25 | 0.01 | 0.260 | O 87% |
| 146 | 26.54 to 27.77 | 0.23 | 0.01 | 0.256 | O 86% |
| 147 | 27.44 to 28.80 | 0.21 | 0.01 | 0.231 | O 83% |
| 148 | 27.58 to 29.50 | 0.20 | 0.01 | 0.222 | O 82% |
| 149 | 28.86 to 29.93 | 0.18 | 0.01 | 0.204 | O 81% |
| 150 | 28.99 to 30.08 | 0.17 | 0.01 | 0.200 | O 81% |
| 151 | 29.99 to 30.76 | 0.14 | 0.01 | 0.186 | O 83% |
| 152 | 30.09 to 30.87 | 0.13 | 0.01 | 0.183 | O 83% |
| 153 | 30.83 to 31.25 | 0.11 | 0.01 | 0.175 | O 88% |
| 154 | 30.94 to 31.29 | 0.11 | 0.01 | 0.172 | O 91% |
| 155 | 31.27 to 31.43 | 0.10 | 0.00 | 0.169 | O 95% |
| 156 | 31.37 to 31.51 | 0.11 | 0.00 | 0.167 | O 97% |
| 157 | 32.53 to 32.93 | 0.16 | 0.01 | 0.148 | O 73% |
| 158 | 32.68 to 33.06 | 0.16 | 0.01 | 0.145 | O 74% |
| 159 | 32.88 to 33.48 | 0.17 | 0.01 | 0.142 | O 72% |
| 160 | 33.10 to 33.57 | 0.17 | 0.01 | 0.139 | O 73% |
| 161 | 33.24 to 33.65 | 0.16 | 0.01 | 0.137 | O 74% |
| 162 | 33.31 to 34.14 | 0.16 | 0.01 | 0.134 | O 71% |
| 163 | 33.70 to 34.25 | 0.15 | 0.01 | 0.130 | O 73% |
| 164 | 33.78 to 34.33 | 0.16 | 0.01 | 0.129 | O 72% |
| 165 | 34.30 to 34.62 | 0.15 | 0.01 | 0.124 | O 71% |
| 166 | 34.37 to 34.70 | 0.15 | 0.00 | 0.122 | O 71% |
| 167 | 34.71 to 34.83 | 0.14 | 0.00 | 0.120 | O 70% |
| 168 | 34.81 to 34.97 | 0.15 | 0.00 | 0.118 | O 70% |
| 169 | 37.43 to 37.58 | 0.13 | 0.00 | 0.090 | O 54% |
| 170 | 37.61 to 37.71 | 0.14 | 0.00 | 0.088 | O 54% |
| 171 | 37.71 to 37.83 | 0.13 | 0.00 | 0.087 | O 54% |
| 172 | 37.77 to 37.97 | 0.11 | 0.01 | 0.086 | O 54% |
| 173 | 37.94 to 38.13 | 0.11 | 0.00 | 0.085 | O 54% |
| 174 | 38.05 to 38.27 | 0.11 | 0.00 | 0.084 | O 54% |
| 175 | 38.19 to 38.33 | 0.12 | 0.00 | 0.082 | O 54% |
| 176 | 38.31 to 38.53 | 0.13 | 0.01 | 0.081 | O 54% |
| 177 | 38.46 to 38.73 | 0.13 | 0.00 | 0.080 | O 54% |
| 178 | 38.62 to 39.05 | 0.13 | 0.01 | 0.078 | O 54% |
| 179 | 38.83 to 39.46 | 0.13 | 0.01 | 0.076 | O 54% |
| 180 | 39.28 to 40.17 | 0.13 | 0.00 | 0.071 | O 53% |

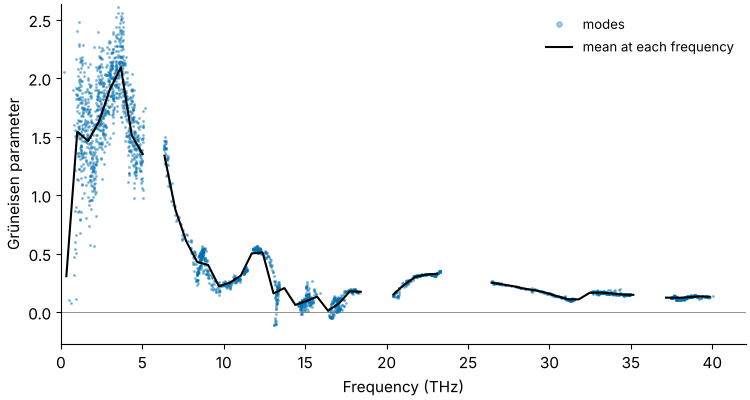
The volume Grüneisen parameters of 2,500 modes of ordering F3-880 picked at random from the mesh, of which 7 lie outside the plot. A positive one softens as the crystal swells. Modes with a negative one hold 2.0% of the heat capacity at 300 K.

#### Expansion to first order

Warming at a fixed cell builds up a thermal pressure, positive in compression, whose slope with temperature is Σ c·γᵢ/V over the modes, where c is a mode's heat capacity. Letting the cell yield turns that into α = S·Σ c·γ/V. At 300 K, Cv = 2.0554 k per atom and V = 16.844 Å³ per atom, so Cv/V = 1.6847 MPa/K.

| Direction | γ, weighted by heat capacity | Thermal pressure's slope (MPa/K) | α (10⁻⁶/K) |
| --- | --- | --- | --- |
| xx | 0.982 | 1.654 | 3.91 |
| yy | 1.280 | 2.157 | 54.61 |
| zz | 1.002 | 1.688 | 5.79 |
| yz | −0.101 | −0.170 | −0.38 |
| xz | 0.046 | 0.077 | 2.50 |
| xy | −0.056 | −0.094 | 15.08 |

The first three add up to a volume coefficient of 64.3×10⁻⁶/K, and the shears are engineering strains. The tensor's principal values are 2.3, 6.3, 55.7×10⁻⁶/K. Zero-point motion alone swells the static cell by 0.80% in volume. The heat capacity at constant pressure adds T·V·α·C·α, which is 0.0486 k per atom at 300 K.

| T (K) | γ = αBV/Cv | α along a (10⁻⁶/K) | along b | along c | α volume | Volume over the static one (%) | Cp (J/(K mol of atoms)) |
| --- | --- | --- | --- | --- | --- | --- | --- |
| 30 | 1.721 | −0.42 | 20.56 | −0.53 | 18.28 | 0.819 | 3.127 |
| 40 | 1.740 | −0.35 | 29.11 | −0.13 | 26.96 | 0.842 | 4.566 |
| 50 | 1.737 | −0.09 | 35.55 | 0.41 | 34.04 | 0.873 | 5.782 |
| 75 | 1.680 | 0.73 | 45.02 | 1.75 | 45.57 | 0.974 | 8.031 |
| 100 | 1.590 | 1.46 | 49.52 | 2.84 | 51.88 | 1.096 | 9.682 |
| 125 | 1.497 | 2.05 | 51.90 | 3.69 | 55.68 | 1.231 | 11.065 |
| 150 | 1.412 | 2.51 | 53.29 | 4.36 | 58.19 | 1.373 | 12.284 |
| 200 | 1.277 | 3.16 | 54.71 | 5.36 | 61.26 | 1.673 | 14.357 |
| 250 | 1.179 | 3.61 | 55.36 | 6.07 | 63.08 | 1.984 | 16.062 |
| 300 | 1.106 | 3.96 | 55.70 | 6.60 | 64.31 | 2.303 | 17.494 |
| 350 | 1.052 | 4.23 | 55.89 | 7.01 | 65.20 | 2.626 | 18.704 |
| 400 | 1.011 | 4.45 | 56.02 | 7.33 | 65.88 | 2.954 | 19.730 |
| 450 | 0.978 | 4.63 | 56.11 | 7.59 | 66.41 | 3.285 | 20.599 |
| 500 | 0.953 | 4.78 | 56.18 | 7.79 | 66.84 | 3.618 | 21.337 |

Under 30 K the mesh is too coarse for the few modes that count. By 600 K the strain from warming has passed 1.7% in the mean or 3% in one direction, and a theory of first order gives no value.

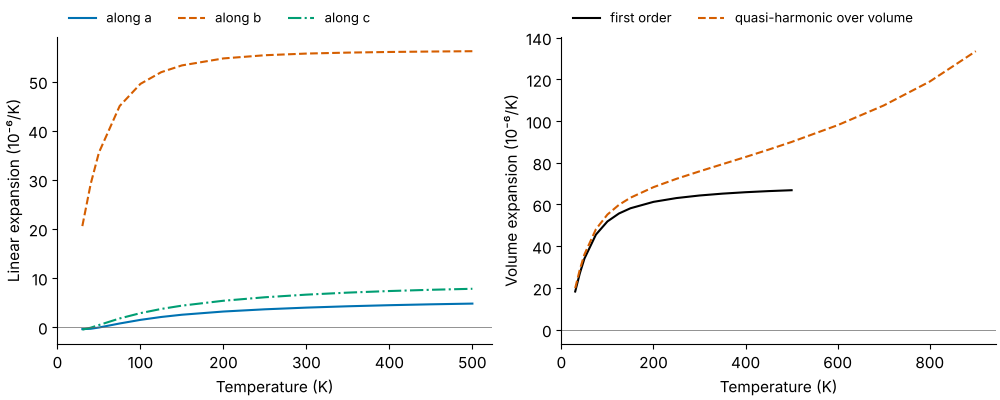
The coefficients of thermal expansion of ordering F3-880, along the conventional cell's axes to first order (left) and of its volume (right). The first-order curves end before the strain from warming passes 1.7% in the mean or 3% in one direction. The quasi-harmonic curve ends where its least free energy leaves the volumes in the fit, or at 1,000 K.

#### The quasi-harmonic approximation over volume

At each of these volumes the cell's shape and the atoms were relaxed in the static potential, and the phonons were calculated again. Energies are in meV per atom, the static one being measured from the static minimum.

| Change (%) | Volume (Å³/atom) | Static energy | Static pressure (GPa) | Lowest mode (THz) | Mean (THz) | Phonons' free energy at 0 K | 300 K | 600 K | 900 K | In the fit |
| --- | --- | --- | --- | --- | --- | --- | --- | --- | --- | --- |
| −3.5 | 16.254 | 1.98 | 1.099 | 0.17i | 13.699 | 84.98 | 47.01 | −47.16 | −175.67 | yes |
| −2.0 | 16.507 | 0.63 | 0.611 | 0.15i | 13.642 | 84.63 | 46.12 | −48.79 | −178.06 | yes |
| −1.0 | 16.676 | 0.16 | 0.298 | 0.13i | 13.603 | 84.39 | 45.52 | −49.90 | −179.70 | yes |
| 0.0 | 16.844 | 0.00 | 0.000 | 0.14i | 13.564 | 84.14 | 44.82 | −51.19 | −181.60 | yes |
| 1.0 | 17.012 | 0.15 | −0.281 | 0.13i | 13.524 | 83.90 | 44.10 | −52.55 | −183.61 | yes |
| 2.0 | 17.181 | 0.59 | −0.545 | 0.12i | 13.486 | 83.66 | 43.36 | −53.94 | −185.66 | yes |
| 3.5 | 17.434 | 1.73 | −0.907 | 0.11i | 13.430 | 83.31 | 42.22 | −56.07 | −188.82 | yes |
| 5.0 | 17.686 | 3.43 | −1.231 | 0.12i | 13.379 | 82.99 | 41.17 | −58.05 | −191.75 | yes |
| 7.0 | 18.023 | 6.42 | −1.606 | 0.13i | 13.316 | 82.61 | 39.84 | −60.58 | −195.49 | yes |
| 9.5 | 18.444 | 11.17 | −1.992 | 0.16i | 13.244 | 82.16 | 38.17 | −63.75 | −200.20 | yes |

Modes that are imaginary or under 0.1 THz are left out of the sums, and take their entropy with them. So the fit uses the longest run of volumes round the static one in which a real lowest mode keeps a third of its frequency, the share that is left out changes by under 0.05%, the cell relaxed, and the results lie on smooth curves.

The static energy is fitted by a third-order Birch–Murnaghan curve, which gives the calculated pressures within 0.04 GPa, and the phonons' free energy by a parabola, which misses it at 300 K by at most 0.119 meV per atom. Their sum F is least at the equilibrium volume. There B = V·∂²F/∂V², α = (∂s/∂V)/B with s the entropy, and Cp = Cv + T·V·B·α².

| T (K) | Volume (Å³/atom) | B (GPa) | α volume (10⁻⁶/K) | The same to first order | Cp (J/(K mol of atoms)) |
| --- | --- | --- | --- | --- | --- |
| 0 | 16.9738 | 28.2 | 0.0 | 0.0 | 0.000 |
| 50 | 16.9870 | 27.9 | 36.0 | 34.0 | 5.866 |
| 75 | 17.0050 | 27.6 | 48.1 | 45.6 | 8.099 |
| 100 | 17.0269 | 27.3 | 55.2 | 51.9 | 9.738 |
| 125 | 17.0516 | 27.0 | 59.8 | 55.7 | 11.114 |
| 150 | 17.0778 | 26.7 | 63.2 | 58.2 | 12.329 |
| 200 | 17.1342 | 26.0 | 68.3 | 61.3 | 14.405 |
| 250 | 17.1950 | 25.4 | 72.3 | 63.1 | 16.123 |
| 300 | 17.2585 | 24.7 | 75.9 | 64.3 | 17.576 |
| 350 | 17.3258 | 24.0 | 79.3 | 65.2 | 18.817 |
| 400 | 17.3959 | 23.3 | 82.8 | 65.9 | 19.881 |
| 450 | 17.4698 | 22.6 | 86.3 | 66.4 | 20.798 |
| 500 | 17.5470 | 21.9 | 90.0 | 66.8 | 21.596 |
| 600 | 17.7123 | 20.4 | 98.0 | none | 22.926 |
| 700 | 17.8951 | 18.9 | 107.5 | none | 24.029 |
| 800 | 18.0982 | 17.3 | 118.9 | none | 25.030 |
| 900 | 18.3276 | 15.6 | 133.5 | none | 26.038 |

By 1000 K the least free energy has left the volumes in the fit, and no value is given.

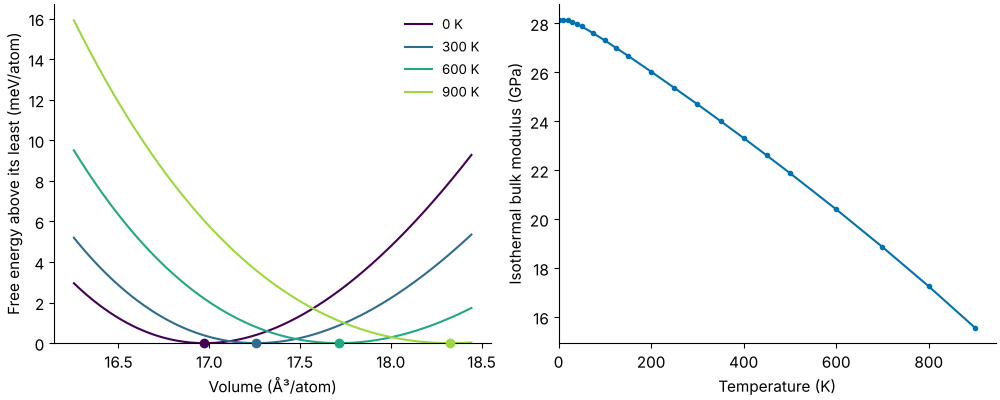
The fitted quasi-harmonic free energy of ordering F3-880 against volume, each curve measured from its own lowest value, with a dot on each minimum that lies inside the range (left). The bulk modulus is the curvature at the minimum (right).

#### Error bars

The first-order calculation was repeated with a supercell of 1080 atoms, a mesh of 6×4×4 and strains of ±1.0%. Its lowest mode is 0.16i THz. At 300 K the two runs give the following.

| Run | α along a (10⁻⁶/K) | along b | along c | α volume | γ = αBV/Cv | Static B (GPa) | Cp (J/(K mol of atoms)) | Entropy (J/(K mol of atoms)) |
| --- | --- | --- | --- | --- | --- | --- | --- | --- |
| Main | 3.96 | 55.70 | 6.60 | 64.31 | 1.11 | 28.99 | 17.49 | 23.61 |
| Repeated | 1.44 | 57.75 | 7.53 | 64.67 | 1.11 | 28.97 | 17.50 | 23.62 |

The fit over volume was repeated without an outer volume.

| Fit | B (GPa) | α volume (10⁻⁶/K) |
| --- | --- | --- |
| All volumes | 24.70 | 75.88 |
| Without the smallest | 25.42 | 75.38 |
| Without the largest | 24.09 | 79.27 |

| Value | Source | Arithmetic | Change |
| --- | --- | --- | --- |
| Volume expansion, first order (10⁻⁶/K) | supercell, mesh and strain | 64.67 − 64.31 | 0.36 |
| Volume expansion, first order (10⁻⁶/K) | the two theories | 75.88 − 64.31 | 11.57 |
| Volume expansion, quasi-harmonic over volume (10⁻⁶/K) | the two theories | 64.31 − 75.88 | −11.57 |
| Volume expansion, quasi-harmonic over volume (10⁻⁶/K) | the fit's range | 79.27 − 75.88 | 3.39 |
| Grüneisen parameter, αBV/Cv | supercell, mesh and strain | 1.11 − 1.11 | 0.00 |
| Grüneisen parameter, αBV/Cv | the two theories | 11.57 × 0.0172, which is BV/Cv in 10⁶ K | 0.20 |
| Cp (J/(K mol of atoms)) | supercell, mesh and strain | 17.50 − 17.49 | 0.01 |
| Cp (J/(K mol of atoms)) | the expansion's bar | 2 × 11.58/64.31 × 0.40, which is Cp − Cv | 0.14 |
| Vibrational entropy (J/(K mol of atoms)) | supercell, mesh and strain | 23.62 − 23.61 | 0.01 |
| Static bulk modulus (GPa) | supercell, mesh and strain | 28.97 − 28.99 | −0.02 |
| Bulk modulus, quasi-harmonic over volume (GPa) | the fit's range | 25.42 − 24.70 | 0.72 |

A value's bar is the root of the sum of the squares of its changes, and at least one in the last place that is printed.

### Ordering F3-243

The ordering (P1, 60 atoms) was taken from DFT and relaxed again in the learned potential, since phonons need a structure at rest in the forces that are used. Its volume went from 16.721 to 16.832 Å³ per atom, a change of 0.7%, and the furthest that an atom moved within the cell was 0.074 Å. The conventional cell is then a = 8.474, b = 10.556 and c = 11.558 Å, with α = 83.3°, β = 84.6° and γ = 80.6°.

The force constants come from moving each of the 60 atoms of the primitive cell by ±0.02 Å along three axes, in a supercell of 2520 atoms whose shortest repeat is 37.2 Å. On a mesh of 8×6×6 wave vectors, which avoids Γ, the frequencies reach 40.13 THz and average 13.57 THz. As interpolated, the lowest is imaginary, at 0.13i THz, and the 0.01% of the modes that are imaginary or under 0.1 THz are left out of every sum.

The softest interpolated modes were calculated again in supercells that hold their wave vectors, which are given in the conventional cell's reciprocal axes.

| q | Atoms in the supercell | Lowest mode as interpolated (THz) | Calculated directly (THz) |
| --- | --- | --- | --- |
| (−1/13, 1/13, −1/13) | 780 | 0.13i | 0.21 |

The mesh's modes are spread as follows, per atom of the crystal. Each mode is divided among the elements by their shares of its kinetic energy.

| Frequency (THz) | All | P | Tl | O | Rb | K |
| --- | --- | --- | --- | --- | --- | --- |
| 0.00 to 1.34 | 0.1678 | 0.0100 | 0.1233 | 0.0195 | 0.0109 | 0.0040 |
| 1.34 to 2.68 | 0.3691 | 0.0500 | 0.0689 | 0.1231 | 0.0978 | 0.0293 |
| 2.68 to 4.01 | 0.4370 | 0.0483 | 0.0063 | 0.1906 | 0.0770 | 0.1148 |
| 4.01 to 5.35 | 0.2258 | 0.0210 | 0.0011 | 0.1403 | 0.0131 | 0.0503 |
| 5.35 to 6.69 | 0.0344 | 0.0040 | 0.0001 | 0.0296 | 0.0003 | 0.0004 |
| 6.69 to 8.03 | 0.0469 | 0.0081 | 0.0000 | 0.0384 | 0.0002 | 0.0002 |
| 8.03 to 9.36 | 0.1956 | 0.0211 | 0.0000 | 0.1737 | 0.0003 | 0.0004 |
| 9.36 to 10.70 | 0.0690 | 0.0118 | 0.0000 | 0.0571 | 0.0001 | 0.0001 |
| 10.70 to 12.04 | 0.0874 | 0.0156 | 0.0000 | 0.0716 | 0.0001 | 0.0001 |
| 12.04 to 13.38 | 0.1558 | 0.0181 | 0.0000 | 0.1375 | 0.0001 | 0.0001 |
| 13.38 to 14.72 | 0.0285 | 0.0070 | 0.0000 | 0.0215 | 0.0000 | 0.0000 |
| 14.72 to 16.05 | 0.1821 | 0.0541 | 0.0000 | 0.1277 | 0.0001 | 0.0001 |
| 16.05 to 17.39 | 0.1579 | 0.0442 | 0.0000 | 0.1135 | 0.0000 | 0.0000 |
| 17.39 to 18.73 | 0.0426 | 0.0149 | 0.0000 | 0.0277 | 0.0000 | 0.0000 |
| 20.07 to 21.40 | 0.0582 | 0.0197 | 0.0000 | 0.0385 | 0.0000 | 0.0000 |
| 21.40 to 22.74 | 0.0593 | 0.0269 | 0.0000 | 0.0323 | 0.0000 | 0.0000 |
| 22.74 to 24.08 | 0.0825 | 0.0496 | 0.0000 | 0.0329 | 0.0000 | 0.0000 |
| 25.42 to 26.76 | 0.0157 | 0.0019 | 0.0000 | 0.0138 | 0.0000 | 0.0000 |
| 26.76 to 28.09 | 0.0310 | 0.0046 | 0.0000 | 0.0264 | 0.0000 | 0.0000 |
| 28.09 to 29.43 | 0.0346 | 0.0064 | 0.0000 | 0.0282 | 0.0000 | 0.0000 |
| 29.43 to 30.77 | 0.0505 | 0.0091 | 0.0000 | 0.0414 | 0.0000 | 0.0000 |
| 30.77 to 32.11 | 0.0682 | 0.0051 | 0.0000 | 0.0630 | 0.0000 | 0.0000 |
| 32.11 to 33.44 | 0.0826 | 0.0222 | 0.0000 | 0.0604 | 0.0000 | 0.0000 |
| 33.44 to 34.78 | 0.0970 | 0.0279 | 0.0000 | 0.0691 | 0.0000 | 0.0000 |
| 34.78 to 36.12 | 0.0204 | 0.0062 | 0.0000 | 0.0142 | 0.0000 | 0.0000 |
| 37.46 to 38.80 | 0.1677 | 0.0771 | 0.0000 | 0.0906 | 0.0000 | 0.0000 |
| 38.80 to 40.13 | 0.0323 | 0.0151 | 0.0000 | 0.0172 | 0.0000 | 0.0000 |

#### Heat capacity and entropy

With x = hν/kT, a mode adds k·x²eˣ/(eˣ − 1)² to the heat capacity, k[x/(eˣ − 1) − ln(1 − e⁻ˣ)] to the entropy, and hν/2 + kT ln(1 − e⁻ˣ) to the free energy. These are averaged over the mesh, and given per atom. The mean square frequency is 325.30 THz², which corresponds to a Debye temperature of (h/k)·√(5⟨ν²⟩/3) = 1117 K.

| T (K) | Free energy (meV) | Energy (meV) | Entropy (k) | Cv (k) | Cv (J/(g K)) |
| --- | --- | --- | --- | --- | --- |
| 0 | 84.18 | 84.18 | 0.0000 | 0.0000 | 0.0000 |
| 30 | 84.03 | 84.52 | 0.1902 | 0.3723 | 0.0821 |
| 40 | 83.81 | 84.91 | 0.3214 | 0.5440 | 0.1199 |
| 50 | 83.47 | 85.45 | 0.4589 | 0.6897 | 0.1520 |
| 75 | 82.12 | 87.24 | 0.7929 | 0.9575 | 0.2110 |
| 100 | 80.08 | 89.52 | 1.0961 | 1.1521 | 0.2539 |
| 125 | 77.42 | 92.18 | 1.3710 | 1.3140 | 0.2896 |
| 150 | 74.19 | 95.17 | 1.6234 | 1.4560 | 0.3209 |
| 200 | 66.19 | 101.98 | 2.0764 | 1.6961 | 0.3738 |
| 250 | 56.37 | 109.72 | 2.4766 | 1.8920 | 0.4170 |
| 300 | 44.91 | 118.24 | 2.8364 | 2.0549 | 0.4529 |
| 350 | 31.97 | 127.39 | 3.1637 | 2.1912 | 0.4830 |
| 400 | 17.69 | 137.09 | 3.4640 | 2.3052 | 0.5081 |
| 450 | 2.16 | 147.23 | 3.7411 | 2.4003 | 0.5290 |
| 500 | −14.52 | 157.75 | 3.9983 | 2.4796 | 0.5465 |
| 600 | −51.02 | 179.67 | 4.4618 | 2.6014 | 0.5734 |
| 700 | −91.26 | 202.48 | 4.8696 | 2.6877 | 0.5924 |
| 800 | −134.82 | 225.93 | 5.2328 | 2.7501 | 0.6061 |
| 900 | −181.34 | 249.83 | 5.5595 | 2.7962 | 0.6163 |
| 1000 | −230.55 | 274.09 | 5.8560 | 2.8311 | 0.6240 |

#### Stiffness

The cell was strained by ±0.6% in each of the six Voigt directions, with shears as engineering strains, and its atoms were relaxed each time. x, y and z are the Cartesian axes in which the conventional cell's unit vectors are a = (1.000, 0.006, −0.003), b = (0.158, 0.987, 0.001), c = (0.097, 0.102, 0.990). Stresses are in GPa, and positive in tension.

| Strain | xx | yy | zz | yz | xz | xy | Energy (meV/atom) | Largest shift (Å) |
| --- | --- | --- | --- | --- | --- | --- | --- | --- |
| +xx | 0.262 | 0.152 | 0.138 | 0.014 | −0.019 | −0.028 | 0.087 | 0.020 |
| −xx | −0.269 | −0.161 | −0.141 | −0.017 | 0.020 | 0.031 | 0.088 | 0.020 |
| +yy | 0.152 | 0.211 | 0.143 | −0.006 | 0.003 | −0.038 | 0.070 | 0.017 |
| −yy | −0.160 | −0.221 | −0.148 | 0.005 | −0.004 | 0.038 | 0.073 | 0.015 |
| +zz | 0.136 | 0.142 | 0.368 | −0.033 | −0.075 | −0.008 | 0.121 | 0.019 |
| −zz | −0.142 | −0.150 | −0.385 | 0.040 | 0.079 | 0.005 | 0.120 | 0.018 |
| +yz | 0.015 | −0.007 | −0.039 | 0.107 | −0.009 | −0.040 | 0.037 | 0.017 |
| −yz | −0.017 | 0.003 | 0.035 | −0.107 | 0.010 | 0.039 | 0.037 | 0.015 |
| +xz | −0.020 | 0.002 | −0.079 | −0.010 | 0.132 | 0.025 | 0.045 | 0.012 |
| −xz | 0.019 | −0.005 | 0.076 | 0.010 | −0.132 | −0.025 | 0.045 | 0.012 |
| +xy | −0.030 | −0.040 | −0.007 | −0.040 | 0.025 | 0.077 | 0.024 | 0.020 |
| −xy | 0.028 | 0.036 | 0.006 | 0.039 | −0.025 | −0.079 | 0.028 | 0.017 |

Each column of the stiffness is the difference between two such stresses over 0.012. So C₁₁ = (0.262 − (−0.269))/0.012 = 44.2 GPa. Making the matrix symmetric and giving it the relaxed structure's symmetry changes no entry by more than 0.1 GPa.

| C (GPa) | xx | yy | zz | yz | xz | xy |
| --- | --- | --- | --- | --- | --- | --- |
| xx | 44.2 | 26.0 | 23.2 | 2.6 | −3.2 | −4.9 |
| yy | 26.0 | 36.0 | 24.3 | −0.9 | 0.6 | −6.3 |
| zz | 23.2 | 24.3 | 62.8 | −6.1 | −12.9 | −1.0 |
| yz | 2.6 | −0.9 | −6.1 | 17.8 | −1.6 | −6.6 |
| xz | −3.2 | 0.6 | −12.9 | −1.6 | 22.0 | 4.2 |
| xy | −4.9 | −6.3 | −1.0 | −6.6 | 4.2 | 13.0 |

Its least eigenvalue is 5.8 GPa, so it resists every strain. Its inverse is the compliance S, and one over the sum of S's upper left nine entries is the static bulk modulus under even pressure, 28.2 GPa.

#### Grüneisen parameters

The force constants were calculated again in each of the twelve strained cells. A mode with eigenvector e and angular frequency ω then has γᵢ = −⟨e|∂D/∂εᵢ|e⟩/(2ω²) = −∂ln ω/∂εᵢ, where D is the dynamical matrix, and its volume parameter is the mean of γ along x, y and z. The optical modes at Γ are these. Modes within 0.005 THz share their mean. No separate long-range electric term is added to the phonons, so the splitting of longitudinal from transverse optical modes is missing at Γ and rough near it.

| Mode | THz | Mostly | γ xx | γ yy | γ zz | γ volume |
| --- | --- | --- | --- | --- | --- | --- |
| 4 | 0.93 | Tl 89% | 4.14 | 2.63 | 3.49 | 3.42 |
| 5 | 1.03 | Tl 74% | 2.20 | 3.10 | 0.33 | 1.88 |
| 6 | 1.11 | Tl 42% | 0.60 | 3.29 | −1.53 | 0.79 |
| 7 | 1.18 | Tl 84% | 2.78 | 2.08 | 1.96 | 2.27 |
| 8 | 1.21 | Tl 80% | 1.98 | 2.42 | 1.11 | 1.84 |
| 9 | 1.25 | Tl 91% | 2.29 | 2.48 | 1.24 | 2.00 |
| 10 | 1.28 | Tl 84% | 1.79 | 1.89 | 1.61 | 1.76 |
| 11 | 1.36 | Tl 66% | 2.01 | 2.51 | 1.26 | 1.93 |
| 12 | 1.39 | Tl 83% | 1.83 | 2.18 | 2.31 | 2.11 |
| 13 | 1.47 | Tl 63% | 2.23 | 2.45 | 2.74 | 2.47 |
| 14 | 1.50 | Tl 75% | 1.23 | 2.52 | 1.94 | 1.90 |
| 15 | 1.62 | Tl 59% | 0.98 | 1.45 | 0.20 | 0.88 |
| 16 | 1.69 | O 34% | 0.98 | 1.44 | 1.37 | 1.27 |
| 17 | 1.76 | Rb 40% | 1.52 | 1.30 | 1.67 | 1.49 |
| 18 | 1.78 | Rb 40% | 1.11 | 1.99 | 1.85 | 1.65 |
| 19 | 1.85 | Rb 41% | 1.36 | 1.86 | 1.51 | 1.57 |
| 20 | 1.90 | O 33% | 2.02 | 2.03 | 1.63 | 1.89 |
| 21 | 1.99 | O 44% | 1.68 | 1.85 | 1.87 | 1.80 |
| 22 | 1.99 | O 43% | 2.82 | 1.90 | 1.64 | 2.12 |
| 23 | 2.09 | O 43% | 2.79 | 2.16 | 2.63 | 2.53 |
| 24 | 2.12 | O 44% | 1.69 | 2.15 | 2.69 | 2.18 |
| 25 | 2.15 | O 39% | 1.53 | 1.88 | 1.32 | 1.58 |
| 26 | 2.21 | O 40% | 2.23 | 2.55 | 2.19 | 2.33 |
| 27 | 2.25 | O 35% | 1.40 | 2.28 | 1.63 | 1.77 |
| 28 | 2.36 | O 47% | 1.09 | 2.58 | 2.21 | 1.96 |
| 29 | 2.39 | O 39% | 1.59 | 1.84 | 1.47 | 1.63 |
| 30 | 2.43 | O 45% | 1.33 | 1.41 | 0.96 | 1.23 |
| 31 | 2.55 | Rb 37% | 1.67 | 2.08 | 2.01 | 1.92 |
| 32 | 2.61 | O 36% | 1.57 | 1.78 | 1.47 | 1.61 |
| 33 | 2.69 | Rb 39% | 2.01 | 1.97 | 2.46 | 2.15 |
| 34 | 2.74 | O 47% | 1.40 | 2.00 | 1.02 | 1.47 |
| 35 | 2.78 | Rb 40% | 1.80 | 2.44 | 2.74 | 2.33 |
| 36 | 2.82 | O 41% | 1.62 | 2.18 | 1.90 | 1.90 |
| 37 | 2.89 | Rb 40% | 1.78 | 2.28 | 1.64 | 1.90 |
| 38 | 2.99 | Rb 39% | 1.75 | 2.15 | 2.46 | 2.12 |
| 39 | 3.04 | O 49% | 1.39 | 1.95 | 1.94 | 1.76 |
| 40 | 3.09 | O 59% | 1.47 | 1.99 | 1.47 | 1.64 |
| 41 | 3.15 | O 51% | 1.21 | 2.15 | 3.33 | 2.23 |
| 42 | 3.19 | O 36% | 1.95 | 1.94 | 1.37 | 1.75 |
| 43 | 3.24 | O 53% | 2.17 | 2.29 | 2.98 | 2.48 |
| 44 | 3.26 | O 58% | 2.52 | 2.72 | 2.00 | 2.41 |
| 45 | 3.38 | K 42% | 1.83 | 2.39 | 1.72 | 1.98 |
| 46 | 3.40 | K 57% | 3.21 | 3.14 | 1.17 | 2.50 |
| 47 | 3.46 | O 44% | 1.91 | 2.30 | 1.72 | 1.98 |
| 48 | 3.50 | O 37% | 2.86 | 2.55 | 1.54 | 2.31 |
| 49 | 3.51 | O 51% | 0.83 | 1.90 | 2.10 | 1.61 |
| 50 | 3.57 | O 45% | 2.15 | 2.48 | 2.18 | 2.27 |
| 51 | 3.62 | K 43% | 2.21 | 2.31 | 2.32 | 2.28 |
| 52 | 3.65 | O 41% | 1.89 | 2.09 | 3.04 | 2.34 |
| 53 | 3.70 | O 45% | 2.22 | 2.63 | 2.57 | 2.47 |
| 54 | 3.72 | O 50% | 1.18 | 1.81 | 2.77 | 1.92 |
| 55 | 3.83 | O 42% | 1.53 | 2.01 | 3.01 | 2.18 |
| 56 | 3.85 | O 42% | 1.73 | 2.14 | 2.29 | 2.05 |
| 57 | 3.87 | O 44% | 2.01 | 2.52 | 1.85 | 2.13 |
| 58 | 3.98 | O 44% | 1.87 | 2.14 | 1.04 | 1.69 |
| 59 | 4.03 | O 65% | 1.74 | 2.09 | 0.99 | 1.60 |
| 60 | 4.06 | O 56% | 1.63 | 2.25 | 1.16 | 1.68 |
| 61 | 4.15 | O 58% | 1.64 | 1.90 | 1.09 | 1.54 |
| 62 | 4.20 | O 48% | 1.72 | 2.29 | 2.02 | 2.01 |
| 63 | 4.23 | O 51% | 1.69 | 2.35 | 2.78 | 2.27 |
| 64 | 4.30 | O 57% | 1.98 | 1.78 | 1.44 | 1.73 |
| 65 | 4.31 | O 50% | 2.23 | 2.01 | 0.72 | 1.65 |
| 66 | 4.44 | O 71% | 1.07 | 1.62 | 0.74 | 1.14 |
| 67 | 4.55 | O 60% | 2.04 | 2.24 | 0.68 | 1.65 |
| 68 | 4.58 | O 62% | 1.69 | 2.08 | 0.82 | 1.53 |
| 69 | 4.73 | O 73% | 1.29 | 1.72 | 1.24 | 1.42 |
| 70 | 4.75 | O 76% | 1.23 | 1.98 | 1.04 | 1.41 |
| 71 | 4.88 | O 74% | 1.03 | 1.94 | 0.82 | 1.26 |
| 72 | 4.97 | O 84% | 0.43 | 1.82 | 0.23 | 0.83 |
| 73 | 6.30 | O 87% | 1.38 | 0.61 | 2.46 | 1.48 |
| 74 | 6.36 | O 87% | 1.41 | 0.52 | 2.34 | 1.42 |
| 75 | 7.57 | O 81% | 0.63 | 0.26 | 1.09 | 0.66 |
| 76 | 7.61 | O 82% | 0.61 | 0.28 | 0.95 | 0.61 |
| 77 | 7.66 | O 80% | 0.62 | 0.28 | 0.97 | 0.63 |
| 78 | 7.72 | O 80% | 0.63 | 0.27 | 0.95 | 0.62 |
| 79 | 8.20 | O 97% | 0.22 | 0.34 | 0.31 | 0.29 |
| 80 | 8.39 | O 96% | 0.34 | 0.38 | 0.32 | 0.35 |
| 81 | 8.61 | O 88% | 0.53 | 0.45 | 0.67 | 0.55 |
| 82 | 8.66 | O 89% | 0.49 | 0.52 | 0.63 | 0.54 |
| 83 | 8.69 | O 86% | 0.49 | 0.39 | 0.70 | 0.53 |
| 84 | 8.70 | O 85% | 0.49 | 0.31 | 0.67 | 0.49 |
| 85 | 8.75 | O 85% | 0.42 | 0.35 | 0.68 | 0.49 |
| 86 | 8.81 | O 85% | 0.46 | 0.32 | 0.66 | 0.48 |
| 87 | 9.05 | O 89% | 0.19 | 0.37 | 0.23 | 0.26 |
| 88 | 9.08 | O 88% | 0.20 | 0.31 | 0.24 | 0.25 |
| 89 | 9.21 | O 89% | 0.23 | 0.38 | 0.32 | 0.31 |
| 90 | 9.22 | O 89% | 0.24 | 0.40 | 0.28 | 0.31 |
| 91 | 10.42 | O 81% | 0.20 | 0.20 | 0.29 | 0.23 |
| 92 | 10.45 | O 81% | 0.23 | 0.21 | 0.26 | 0.23 |
| 93 | 10.52 | O 81% | 0.22 | 0.23 | 0.36 | 0.27 |
| 94 | 10.55 | O 81% | 0.26 | 0.23 | 0.35 | 0.28 |
| 95 | 11.40 | O 77% | 0.42 | 0.03 | 0.67 | 0.37 |
| 96 | 11.43 | O 77% | 0.42 | −0.01 | 0.63 | 0.35 |
| 97 | 11.81 | O 88% | 0.60 | 0.22 | 0.87 | 0.56 |
| 98 | 11.88 | O 88% | 0.53 | 0.26 | 0.84 | 0.54 |
| 99 | 12.27 | O 86% | 0.55 | 0.14 | 0.87 | 0.52 |
| 100 | 12.36 | O 86% | 0.57 | 0.20 | 0.74 | 0.50 |
| 101 | 12.44 | O 87% | 0.57 | 0.20 | 0.80 | 0.52 |
| 102 | 12.52 | O 88% | 0.54 | 0.21 | 0.82 | 0.52 |
| 103 | 13.09 | O 90% | −0.17 | 0.17 | −0.39 | −0.13 |
| 104 | 13.17 | O 90% | −0.15 | 0.19 | −0.31 | −0.09 |
| 105 | 13.31 | O 89% | 0.24 | 0.12 | 0.25 | 0.20 |
| 106 | 13.32 | O 89% | 0.25 | 0.07 | 0.31 | 0.21 |
| 107 | 13.36 | O 89% | 0.24 | 0.08 | 0.30 | 0.21 |
| 108 | 13.41 | O 89% | 0.21 | 0.08 | 0.31 | 0.20 |
| 109 | 14.75 | O 71% | 0.08 | 0.07 | 0.12 | 0.09 |
| 110 | 14.76 | O 71% | 0.07 | 0.05 | 0.11 | 0.08 |
| 111 | 14.79 | O 73% | 0.05 | 0.07 | 0.06 | 0.06 |
| 112 | 14.85 | O 79% | 0.02 | 0.13 | 0.01 | 0.05 |
| 113 | 14.96 | O 68% | 0.14 | 0.04 | 0.18 | 0.12 |
| 114 | 14.98 | O 67% | 0.15 | 0.04 | 0.20 | 0.13 |
| 115 | 15.06 | O 61% | 0.24 | 0.03 | 0.43 | 0.23 |
| 116 | 15.13 | O 61% | 0.30 | 0.06 | 0.50 | 0.29 |
| 117 | 15.28 | O 70% | 0.05 | 0.09 | 0.09 | 0.07 |
| 118 | 15.30 | O 69% | 0.03 | 0.08 | 0.08 | 0.07 |
| 119 | 15.36 | O 70% | 0.04 | 0.09 | 0.09 | 0.07 |
| 120 | 15.45 | O 69% | 0.04 | 0.09 | 0.10 | 0.08 |
| 121 | 16.52 | O 72% | 0.01 | 0.13 | 0.11 | 0.09 |
| 122 | 16.56 | O 72% | −0.03 | 0.19 | 0.01 | 0.05 |
| 123 | 16.59 | O 71% | 0.01 | 0.13 | 0.08 | 0.07 |
| 124 | 16.68 | O 68% | 0.09 | 0.07 | 0.13 | 0.09 |
| 125 | 16.72 | O 73% | −0.02 | 0.17 | 0.13 | 0.10 |
| 126 | 16.73 | O 67% | 0.14 | 0.05 | 0.19 | 0.13 |
| 127 | 16.90 | O 74% | −0.03 | 0.12 | −0.05 | 0.02 |
| 128 | 16.99 | O 74% | −0.03 | 0.11 | −0.03 | 0.01 |
| 129 | 17.11 | O 74% | −0.03 | 0.12 | −0.04 | 0.02 |
| 130 | 17.20 | O 74% | −0.01 | 0.13 | −0.02 | 0.04 |
| 131 | 18.10 | O 66% | 0.14 | 0.07 | 0.37 | 0.19 |
| 132 | 18.15 | O 65% | 0.13 | 0.06 | 0.36 | 0.18 |
| 133 | 20.38 | O 67% | 0.04 | 0.20 | 0.23 | 0.16 |
| 134 | 20.60 | O 70% | 0.03 | 0.24 | 0.21 | 0.16 |
| 135 | 21.44 | O 58% | 0.23 | 0.13 | 0.50 | 0.29 |
| 136 | 21.58 | O 59% | 0.27 | 0.14 | 0.54 | 0.31 |
| 137 | 21.70 | O 60% | 0.22 | 0.17 | 0.46 | 0.28 |
| 138 | 21.81 | O 61% | 0.26 | 0.18 | 0.49 | 0.31 |
| 139 | 22.83 | P 57% | 0.29 | 0.10 | 0.57 | 0.32 |
| 140 | 22.93 | P 58% | 0.29 | 0.11 | 0.57 | 0.33 |
| 141 | 22.96 | P 59% | 0.28 | 0.09 | 0.59 | 0.32 |
| 142 | 23.01 | P 61% | 0.27 | 0.11 | 0.55 | 0.31 |
| 143 | 23.12 | P 62% | 0.28 | 0.15 | 0.56 | 0.33 |
| 144 | 23.17 | P 58% | 0.33 | 0.16 | 0.58 | 0.35 |
| 145 | 26.47 | O 88% | 0.29 | 0.02 | 0.43 | 0.25 |
| 146 | 26.49 | O 88% | 0.27 | 0.05 | 0.40 | 0.24 |
| 147 | 28.52 | O 82% | 0.17 | 0.00 | 0.35 | 0.18 |
| 148 | 28.68 | O 82% | 0.23 | 0.02 | 0.37 | 0.21 |
| 149 | 28.89 | O 81% | 0.20 | 0.04 | 0.29 | 0.17 |
| 150 | 29.13 | O 81% | 0.26 | 0.06 | 0.27 | 0.20 |
| 151 | 30.68 | O 85% | 0.14 | −0.02 | 0.27 | 0.13 |
| 152 | 30.80 | O 85% | 0.12 | 0.00 | 0.25 | 0.12 |
| 153 | 30.85 | O 86% | 0.11 | 0.03 | 0.24 | 0.13 |
| 154 | 30.93 | O 86% | 0.13 | 0.03 | 0.22 | 0.13 |
| 155 | 31.27 | O 96% | 0.12 | −0.01 | 0.22 | 0.11 |
| 156 | 31.32 | O 97% | 0.12 | 0.02 | 0.18 | 0.10 |
| 157 | 32.58 | O 71% | 0.15 | 0.14 | 0.21 | 0.16 |
| 158 | 32.73 | O 71% | 0.17 | 0.16 | 0.22 | 0.18 |
| 159 | 33.03 | O 76% | 0.15 | 0.15 | 0.18 | 0.16 |
| 160 | 33.06 | O 75% | 0.16 | 0.15 | 0.19 | 0.17 |
| 161 | 33.15 | O 74% | 0.16 | 0.17 | 0.19 | 0.17 |
| 162 | 33.16 | O 74% | 0.16 | 0.16 | 0.17 | 0.16 |
| 163 | 34.16 | O 72% | 0.13 | 0.14 | 0.17 | 0.15 |
| 164 | 34.21 | O 72% | 0.13 | 0.13 | 0.18 | 0.15 |
| 165 | 34.32 | O 71% | 0.14 | 0.16 | 0.15 | 0.15 |
| 166 | 34.39 | O 71% | 0.16 | 0.15 | 0.17 | 0.16 |
| 167 | 34.74 | O 70% | 0.13 | 0.13 | 0.16 | 0.14 |
| 168 | 34.93 | O 70% | 0.12 | 0.17 | 0.15 | 0.15 |
| 169 | 37.71 | O 54% | 0.11 | 0.15 | 0.06 | 0.11 |
| 170 | 37.80 | O 54% | 0.12 | 0.16 | 0.09 | 0.12 |
| 171 | 37.89 | O 54% | 0.14 | 0.16 | 0.07 | 0.12 |
| 172 | 37.97 | O 54% | 0.13 | 0.16 | 0.09 | 0.13 |
| 173 | 38.11 | O 54% | 0.11 | 0.17 | 0.07 | 0.12 |
| 174 | 38.20 | O 54% | 0.12 | 0.17 | 0.07 | 0.12 |
| 175 | 38.24 | O 54% | 0.12 | 0.15 | 0.09 | 0.12 |
| 176 | 38.40 | O 54% | 0.13 | 0.16 | 0.10 | 0.13 |
| 177 | 38.44 | O 54% | 0.14 | 0.16 | 0.08 | 0.13 |
| 178 | 38.56 | O 54% | 0.13 | 0.17 | 0.09 | 0.13 |
| 179 | 38.64 | O 54% | 0.15 | 0.17 | 0.12 | 0.14 |
| 180 | 39.29 | O 53% | 0.14 | 0.14 | 0.10 | 0.13 |

Over the whole mesh, with the branches numbered by frequency at each wave vector:

| Branch | Range (THz) | Mean γ | Its standard deviation | Heat capacity at 300 K (k) | Mostly |
| --- | --- | --- | --- | --- | --- |
| 1 | 0.13i to 0.92 | 1.20 | 0.99 | 0.985 | Tl 52% |
| 2 | 0.15 to 0.99 | 2.03 | 0.88 | 0.999 | Tl 68% |
| 3 | 0.34 to 1.06 | 2.11 | 0.69 | 0.998 | Tl 71% |
| 4 | 0.88 to 1.12 | 2.20 | 0.50 | 0.998 | Tl 74% |
| 5 | 0.98 to 1.17 | 1.86 | 0.43 | 0.997 | Tl 72% |
| 6 | 1.04 to 1.20 | 1.79 | 0.41 | 0.997 | Tl 75% |
| 7 | 1.09 to 1.22 | 1.84 | 0.35 | 0.997 | Tl 80% |
| 8 | 1.14 to 1.25 | 1.75 | 0.32 | 0.997 | Tl 83% |
| 9 | 1.21 to 1.30 | 1.67 | 0.26 | 0.997 | Tl 83% |
| 10 | 1.26 to 1.36 | 1.63 | 0.30 | 0.996 | Tl 79% |
| 11 | 1.31 to 1.45 | 1.68 | 0.33 | 0.996 | Tl 64% |
| 12 | 1.38 to 1.51 | 1.73 | 0.34 | 0.996 | Tl 63% |
| 13 | 1.44 to 1.61 | 1.66 | 0.34 | 0.995 | Tl 52% |
| 14 | 1.48 to 1.68 | 1.60 | 0.36 | 0.995 | Tl 44% |
| 15 | 1.53 to 1.74 | 1.41 | 0.29 | 0.994 | O 30% |
| 16 | 1.62 to 1.81 | 1.63 | 0.29 | 0.994 | O 30% |
| 17 | 1.72 to 1.84 | 1.57 | 0.32 | 0.993 | Rb 32% |
| 18 | 1.77 to 1.88 | 1.65 | 0.33 | 0.993 | Rb 32% |
| 19 | 1.82 to 1.93 | 1.78 | 0.26 | 0.993 | O 33% |
| 20 | 1.88 to 1.98 | 1.73 | 0.29 | 0.992 | O 35% |
| 21 | 1.93 to 2.04 | 1.69 | 0.32 | 0.992 | O 36% |
| 22 | 1.96 to 2.10 | 1.68 | 0.30 | 0.991 | O 37% |
| 23 | 2.01 to 2.17 | 1.72 | 0.34 | 0.991 | O 38% |
| 24 | 2.06 to 2.24 | 1.72 | 0.29 | 0.990 | O 38% |
| 25 | 2.11 to 2.29 | 1.76 | 0.29 | 0.990 | O 37% |
| 26 | 2.17 to 2.33 | 1.73 | 0.25 | 0.989 | O 37% |
| 27 | 2.23 to 2.39 | 1.80 | 0.26 | 0.989 | O 39% |
| 28 | 2.26 to 2.44 | 1.73 | 0.25 | 0.988 | O 39% |
| 29 | 2.34 to 2.52 | 1.78 | 0.26 | 0.987 | O 41% |
| 30 | 2.40 to 2.58 | 1.83 | 0.26 | 0.987 | O 43% |
| 31 | 2.49 to 2.66 | 1.89 | 0.17 | 0.986 | O 42% |
| 32 | 2.55 to 2.71 | 1.78 | 0.18 | 0.985 | O 42% |
| 33 | 2.59 to 2.78 | 1.82 | 0.22 | 0.985 | O 41% |
| 34 | 2.66 to 2.82 | 1.77 | 0.18 | 0.984 | O 41% |
| 35 | 2.74 to 2.88 | 1.90 | 0.21 | 0.983 | O 41% |
| 36 | 2.80 to 2.94 | 1.99 | 0.21 | 0.983 | O 39% |
| 37 | 2.85 to 2.99 | 2.05 | 0.19 | 0.982 | O 43% |
| 38 | 2.96 to 3.06 | 2.09 | 0.22 | 0.981 | O 45% |
| 39 | 3.02 to 3.10 | 2.05 | 0.26 | 0.980 | O 48% |
| 40 | 3.07 to 3.17 | 2.09 | 0.25 | 0.980 | O 48% |
| 41 | 3.12 to 3.21 | 2.24 | 0.21 | 0.979 | O 45% |
| 42 | 3.17 to 3.26 | 2.14 | 0.22 | 0.978 | O 45% |
| 43 | 3.20 to 3.29 | 2.16 | 0.22 | 0.978 | O 45% |
| 44 | 3.26 to 3.35 | 2.19 | 0.20 | 0.977 | O 44% |
| 45 | 3.30 to 3.39 | 2.19 | 0.20 | 0.976 | O 41% |
| 46 | 3.34 to 3.44 | 2.15 | 0.22 | 0.976 | O 43% |
| 47 | 3.39 to 3.49 | 2.09 | 0.21 | 0.975 | O 42% |
| 48 | 3.43 to 3.53 | 2.07 | 0.19 | 0.974 | O 42% |
| 49 | 3.49 to 3.57 | 2.15 | 0.20 | 0.974 | O 42% |
| 50 | 3.54 to 3.62 | 2.19 | 0.23 | 0.973 | O 40% |
| 51 | 3.58 to 3.66 | 2.17 | 0.23 | 0.973 | K 40% |
| 52 | 3.63 to 3.70 | 2.10 | 0.21 | 0.972 | O 41% |
| 53 | 3.67 to 3.75 | 2.09 | 0.20 | 0.971 | O 44% |
| 54 | 3.70 to 3.80 | 1.98 | 0.22 | 0.971 | O 46% |
| 55 | 3.74 to 3.84 | 2.07 | 0.21 | 0.970 | O 44% |
| 56 | 3.78 to 3.91 | 2.06 | 0.25 | 0.969 | O 45% |
| 57 | 3.84 to 3.98 | 1.92 | 0.26 | 0.968 | O 48% |
| 58 | 3.88 to 4.02 | 1.87 | 0.17 | 0.967 | O 50% |
| 59 | 3.94 to 4.06 | 1.83 | 0.22 | 0.966 | O 52% |
| 60 | 4.02 to 4.13 | 1.63 | 0.15 | 0.965 | O 56% |
| 61 | 4.08 to 4.19 | 1.72 | 0.21 | 0.964 | O 54% |
| 62 | 4.17 to 4.25 | 1.73 | 0.19 | 0.963 | O 54% |
| 63 | 4.21 to 4.33 | 1.77 | 0.17 | 0.962 | O 52% |
| 64 | 4.25 to 4.41 | 1.63 | 0.15 | 0.961 | O 54% |
| 65 | 4.32 to 4.45 | 1.54 | 0.15 | 0.960 | O 59% |
| 66 | 4.39 to 4.52 | 1.41 | 0.16 | 0.959 | O 64% |
| 67 | 4.46 to 4.63 | 1.48 | 0.17 | 0.957 | O 65% |
| 68 | 4.53 to 4.76 | 1.51 | 0.17 | 0.955 | O 61% |
| 69 | 4.62 to 4.87 | 1.41 | 0.15 | 0.954 | O 69% |
| 70 | 4.77 to 4.92 | 1.35 | 0.11 | 0.952 | O 72% |
| 71 | 4.84 to 5.07 | 1.27 | 0.18 | 0.950 | O 71% |
| 72 | 4.92 to 5.20 | 0.91 | 0.15 | 0.947 | O 82% |
| 73 | 6.29 to 6.58 | 1.31 | 0.10 | 0.917 | O 87% |
| 74 | 6.36 to 6.65 | 1.37 | 0.13 | 0.914 | O 86% |
| 75 | 6.64 to 7.52 | 0.83 | 0.16 | 0.901 | O 82% |
| 76 | 6.72 to 7.63 | 0.86 | 0.16 | 0.898 | O 82% |
| 77 | 7.61 to 8.31 | 0.53 | 0.06 | 0.874 | O 83% |
| 78 | 7.70 to 8.36 | 0.54 | 0.06 | 0.870 | O 82% |
| 79 | 8.20 to 8.43 | 0.30 | 0.04 | 0.865 | O 95% |
| 80 | 8.37 to 8.48 | 0.35 | 0.04 | 0.862 | O 95% |
| 81 | 8.47 to 8.61 | 0.47 | 0.05 | 0.858 | O 87% |
| 82 | 8.51 to 8.65 | 0.46 | 0.06 | 0.857 | O 88% |
| 83 | 8.54 to 8.68 | 0.49 | 0.06 | 0.856 | O 88% |
| 84 | 8.57 to 8.71 | 0.50 | 0.05 | 0.854 | O 88% |
| 85 | 8.67 to 8.79 | 0.50 | 0.05 | 0.853 | O 88% |
| 86 | 8.69 to 8.87 | 0.49 | 0.06 | 0.851 | O 87% |
| 87 | 8.78 to 9.05 | 0.46 | 0.08 | 0.848 | O 89% |
| 88 | 8.81 to 9.15 | 0.43 | 0.10 | 0.845 | O 90% |
| 89 | 9.16 to 9.79 | 0.22 | 0.04 | 0.830 | O 86% |
| 90 | 9.24 to 9.83 | 0.26 | 0.03 | 0.826 | O 86% |
| 91 | 9.95 to 10.41 | 0.23 | 0.01 | 0.807 | O 82% |
| 92 | 9.97 to 10.48 | 0.26 | 0.01 | 0.803 | O 82% |
| 93 | 10.49 to 11.04 | 0.26 | 0.02 | 0.786 | O 80% |
| 94 | 10.55 to 11.08 | 0.28 | 0.01 | 0.784 | O 80% |
| 95 | 11.10 to 11.43 | 0.34 | 0.03 | 0.767 | O 77% |
| 96 | 11.14 to 11.48 | 0.33 | 0.02 | 0.766 | O 78% |
| 97 | 11.81 to 11.93 | 0.55 | 0.01 | 0.747 | O 88% |
| 98 | 11.89 to 12.06 | 0.54 | 0.01 | 0.743 | O 88% |
| 99 | 12.03 to 12.26 | 0.54 | 0.03 | 0.738 | O 88% |
| 100 | 12.13 to 12.41 | 0.55 | 0.02 | 0.733 | O 88% |
| 101 | 12.40 to 13.02 | 0.45 | 0.05 | 0.717 | O 86% |
| 102 | 12.50 to 13.09 | 0.45 | 0.07 | 0.713 | O 87% |
| 103 | 13.07 to 13.14 | 0.00 | 0.15 | 0.702 | O 89% |
| 104 | 13.12 to 13.20 | 0.03 | 0.10 | 0.700 | O 89% |
| 105 | 13.20 to 13.31 | 0.17 | 0.02 | 0.697 | O 89% |
| 106 | 13.24 to 13.35 | 0.17 | 0.04 | 0.695 | O 89% |
| 107 | 13.26 to 13.37 | 0.21 | 0.04 | 0.694 | O 89% |
| 108 | 13.34 to 13.43 | 0.19 | 0.04 | 0.692 | O 89% |
| 109 | 14.60 to 14.78 | 0.08 | 0.02 | 0.644 | O 68% |
| 110 | 14.65 to 14.86 | 0.07 | 0.02 | 0.641 | O 70% |
| 111 | 14.79 to 14.92 | 0.06 | 0.04 | 0.638 | O 73% |
| 112 | 14.84 to 14.99 | 0.08 | 0.02 | 0.635 | O 71% |
| 113 | 14.89 to 15.05 | 0.09 | 0.03 | 0.633 | O 72% |
| 114 | 14.94 to 15.10 | 0.12 | 0.06 | 0.631 | O 68% |
| 115 | 15.00 to 15.21 | 0.13 | 0.06 | 0.629 | O 68% |
| 116 | 15.07 to 15.26 | 0.15 | 0.06 | 0.627 | O 67% |
| 117 | 15.11 to 15.29 | 0.12 | 0.05 | 0.625 | O 69% |
| 118 | 15.16 to 15.35 | 0.10 | 0.05 | 0.622 | O 70% |
| 119 | 15.25 to 15.75 | 0.11 | 0.05 | 0.619 | O 71% |
| 120 | 15.35 to 16.10 | 0.14 | 0.05 | 0.611 | O 70% |
| 121 | 16.44 to 16.60 | −0.01 | 0.04 | 0.577 | O 76% |
| 122 | 16.51 to 16.66 | 0.00 | 0.03 | 0.574 | O 76% |
| 123 | 16.60 to 16.77 | 0.06 | 0.05 | 0.570 | O 70% |
| 124 | 16.68 to 16.82 | 0.07 | 0.04 | 0.567 | O 70% |
| 125 | 16.71 to 16.95 | 0.06 | 0.04 | 0.565 | O 72% |
| 126 | 16.74 to 16.99 | 0.09 | 0.03 | 0.562 | O 70% |
| 127 | 16.87 to 17.14 | 0.07 | 0.03 | 0.560 | O 71% |
| 128 | 16.98 to 17.38 | 0.08 | 0.04 | 0.555 | O 70% |
| 129 | 17.04 to 17.59 | 0.11 | 0.06 | 0.550 | O 70% |
| 130 | 17.18 to 17.66 | 0.10 | 0.06 | 0.546 | O 70% |
| 131 | 17.64 to 18.19 | 0.18 | 0.01 | 0.524 | O 65% |
| 132 | 17.69 to 18.34 | 0.17 | 0.01 | 0.521 | O 64% |
| 133 | 20.38 to 20.67 | 0.18 | 0.02 | 0.436 | O 67% |
| 134 | 20.61 to 20.84 | 0.18 | 0.02 | 0.430 | O 68% |
| 135 | 20.90 to 21.43 | 0.26 | 0.02 | 0.417 | O 63% |
| 136 | 21.02 to 21.62 | 0.27 | 0.02 | 0.410 | O 63% |
| 137 | 21.66 to 22.34 | 0.32 | 0.01 | 0.391 | O 56% |
| 138 | 21.81 to 22.43 | 0.32 | 0.01 | 0.385 | O 56% |
| 139 | 22.43 to 22.83 | 0.33 | 0.00 | 0.370 | P 53% |
| 140 | 22.51 to 22.94 | 0.33 | 0.00 | 0.366 | P 53% |
| 141 | 22.96 to 23.05 | 0.32 | 0.01 | 0.360 | P 61% |
| 142 | 23.00 to 23.07 | 0.32 | 0.00 | 0.359 | P 62% |
| 143 | 23.13 to 23.26 | 0.34 | 0.00 | 0.354 | P 61% |
| 144 | 23.18 to 23.31 | 0.35 | 0.00 | 0.352 | P 61% |
| 145 | 26.45 to 27.32 | 0.24 | 0.01 | 0.261 | O 87% |
| 146 | 26.47 to 27.72 | 0.23 | 0.01 | 0.256 | O 86% |
| 147 | 27.33 to 28.72 | 0.21 | 0.01 | 0.233 | O 83% |
| 148 | 27.51 to 29.44 | 0.19 | 0.01 | 0.223 | O 82% |
| 149 | 28.82 to 29.87 | 0.17 | 0.01 | 0.205 | O 81% |
| 150 | 29.01 to 30.02 | 0.17 | 0.01 | 0.201 | O 81% |
| 151 | 29.96 to 30.67 | 0.14 | 0.01 | 0.187 | O 83% |
| 152 | 30.11 to 30.81 | 0.14 | 0.01 | 0.184 | O 83% |
| 153 | 30.78 to 31.17 | 0.12 | 0.01 | 0.176 | O 88% |
| 154 | 30.91 to 31.28 | 0.11 | 0.01 | 0.173 | O 90% |
| 155 | 31.23 to 31.38 | 0.11 | 0.00 | 0.170 | O 95% |
| 156 | 31.30 to 31.48 | 0.11 | 0.00 | 0.168 | O 97% |
| 157 | 32.48 to 32.95 | 0.17 | 0.01 | 0.149 | O 72% |
| 158 | 32.63 to 32.99 | 0.17 | 0.01 | 0.146 | O 74% |
| 159 | 32.80 to 33.43 | 0.17 | 0.01 | 0.143 | O 72% |
| 160 | 32.98 to 33.52 | 0.17 | 0.01 | 0.140 | O 73% |
| 161 | 33.12 to 33.58 | 0.16 | 0.01 | 0.139 | O 74% |
| 162 | 33.18 to 34.12 | 0.18 | 0.02 | 0.136 | O 71% |
| 163 | 33.65 to 34.20 | 0.15 | 0.01 | 0.131 | O 72% |
| 164 | 33.77 to 34.26 | 0.15 | 0.00 | 0.129 | O 72% |
| 165 | 34.26 to 34.62 | 0.15 | 0.00 | 0.124 | O 71% |
| 166 | 34.34 to 34.72 | 0.15 | 0.00 | 0.122 | O 70% |
| 167 | 34.69 to 34.84 | 0.14 | 0.00 | 0.120 | O 70% |
| 168 | 34.80 to 35.01 | 0.14 | 0.00 | 0.118 | O 70% |
| 169 | 37.63 to 37.81 | 0.11 | 0.00 | 0.088 | O 54% |
| 170 | 37.81 to 37.91 | 0.12 | 0.00 | 0.086 | O 54% |
| 171 | 37.85 to 37.97 | 0.12 | 0.00 | 0.086 | O 54% |
| 172 | 37.96 to 38.09 | 0.12 | 0.00 | 0.085 | O 54% |
| 173 | 38.02 to 38.16 | 0.12 | 0.00 | 0.084 | O 54% |
| 174 | 38.12 to 38.22 | 0.13 | 0.00 | 0.083 | O 54% |
| 175 | 38.19 to 38.39 | 0.13 | 0.00 | 0.083 | O 54% |
| 176 | 38.28 to 38.45 | 0.13 | 0.01 | 0.082 | O 54% |
| 177 | 38.38 to 38.63 | 0.13 | 0.00 | 0.081 | O 54% |
| 178 | 38.53 to 39.04 | 0.13 | 0.01 | 0.079 | O 54% |
| 179 | 38.65 to 39.45 | 0.13 | 0.01 | 0.077 | O 54% |
| 180 | 39.12 to 40.13 | 0.13 | 0.00 | 0.072 | O 53% |

#### Expansion to first order

Warming at a fixed cell builds up a thermal pressure, positive in compression, whose slope with temperature is Σ c·γᵢ/V over the modes, where c is a mode's heat capacity. Letting the cell yield turns that into α = S·Σ c·γ/V. At 300 K, Cv = 2.0549 k per atom and V = 16.832 Å³ per atom, so Cv/V = 1.6856 MPa/K.

| Direction | γ, weighted by heat capacity | Thermal pressure's slope (MPa/K) | α (10⁻⁶/K) |
| --- | --- | --- | --- |
| xx | 1.109 | 1.869 | 9.60 |
| yy | 1.269 | 2.139 | 53.46 |
| zz | 1.141 | 1.923 | 7.44 |
| yz | −0.045 | −0.077 | 11.18 |
| xz | −0.025 | −0.042 | −2.87 |
| xy | −0.033 | −0.055 | 32.50 |

The first three add up to a volume coefficient of 70.5×10⁻⁶/K, and the shears are engineering strains. The tensor's principal values are 2.2, 9.0, 59.3×10⁻⁶/K. Zero-point motion alone swells the static cell by 0.82% in volume. The heat capacity at constant pressure adds T·V·α·C·α, which is 0.0527 k per atom at 300 K.

| T (K) | γ = αBV/Cv | α along a (10⁻⁶/K) | along b | along c | α volume | Volume over the static one (%) | Cp (J/(K mol of atoms)) |
| --- | --- | --- | --- | --- | --- | --- | --- |
| 30 | 2.045 | 1.91 | 23.59 | 1.27 | 22.17 | 0.844 | 3.101 |
| 40 | 1.988 | 2.97 | 31.71 | 2.15 | 31.50 | 0.871 | 4.536 |
| 50 | 1.943 | 3.89 | 37.85 | 2.95 | 39.02 | 0.906 | 5.757 |
| 75 | 1.835 | 5.60 | 46.99 | 4.48 | 51.14 | 1.021 | 8.020 |
| 100 | 1.720 | 6.71 | 51.39 | 5.56 | 57.71 | 1.157 | 9.678 |
| 125 | 1.611 | 7.49 | 53.74 | 6.37 | 61.65 | 1.307 | 11.066 |
| 150 | 1.515 | 8.07 | 55.11 | 7.00 | 64.23 | 1.465 | 12.289 |
| 200 | 1.365 | 8.86 | 56.51 | 7.94 | 67.38 | 1.794 | 14.370 |
| 250 | 1.257 | 9.39 | 57.13 | 8.61 | 69.24 | 2.136 | 16.084 |
| 300 | 1.178 | 9.78 | 57.44 | 9.11 | 70.49 | 2.486 | 17.524 |
| 350 | 1.119 | 10.09 | 57.61 | 9.51 | 71.39 | 2.841 | 18.743 |
| 400 | 1.074 | 10.34 | 57.71 | 9.82 | 72.07 | 3.199 | 19.776 |
| 450 | 1.039 | 10.54 | 57.78 | 10.06 | 72.61 | 3.561 | 20.653 |
| 500 | 1.012 | 10.70 | 57.82 | 10.26 | 73.03 | 3.925 | 21.398 |

Under 30 K the mesh is too coarse for the few modes that count. By 600 K the strain from warming has passed 1.7% in the mean or 3% in one direction, and a theory of first order gives no value.

#### The quasi-harmonic approximation over volume

At each of these volumes the cell's shape and the atoms were relaxed in the static potential, and the phonons were calculated again. Energies are in meV per atom, the static one being measured from the static minimum.

| Change (%) | Volume (Å³/atom) | Static energy | Static pressure (GPa) | Lowest mode (THz) | Mean (THz) | Phonons' free energy at 0 K | 300 K | 600 K | 900 K | In the fit |
| --- | --- | --- | --- | --- | --- | --- | --- | --- | --- | --- |
| −3.5 | 16.243 | 1.97 | 1.109 | 0.16i | 13.709 | 85.04 | 47.28 | −46.62 | −174.85 | yes |
| −2.0 | 16.495 | 0.62 | 0.605 | 0.14i | 13.649 | 84.67 | 46.33 | −48.38 | −177.44 | yes |
| −1.0 | 16.663 | 0.15 | 0.292 | 0.13i | 13.609 | 84.43 | 45.65 | −49.64 | −179.30 | yes |
| 0.0 | 16.832 | 0.00 | 0.000 | 0.13i | 13.569 | 84.18 | 44.91 | −51.02 | −181.34 | yes |
| 1.0 | 17.000 | 0.14 | −0.270 | 0.13i | 13.533 | 83.95 | 44.25 | −52.25 | −183.16 | yes |
| 2.0 | 17.168 | 0.56 | −0.521 | 0.13i | 13.496 | 83.72 | 43.54 | −53.58 | −185.12 | yes |
| 3.5 | 17.421 | 1.65 | −0.850 | 0.12i | 13.447 | 83.42 | 42.57 | −55.42 | −187.85 | yes |
| 5.0 | 17.673 | 3.21 | −1.130 | 0.13i | 13.404 | 83.15 | 41.71 | −57.03 | −190.23 | yes |
| 7.0 | 18.010 | 5.94 | −1.462 | 0.12i | 13.352 | 82.83 | 40.64 | −59.06 | −193.23 | yes |
| 9.5 | 18.431 | 10.24 | −1.794 | 0.17i | 13.291 | 82.45 | 39.14 | −61.93 | −197.49 | yes |

Modes that are imaginary or under 0.1 THz are left out of the sums, and take their entropy with them. So the fit uses the longest run of volumes round the static one in which a real lowest mode keeps a third of its frequency, the share that is left out changes by under 0.05%, the cell relaxed, and the results lie on smooth curves.

The static energy is fitted by a third-order Birch–Murnaghan curve, which gives the calculated pressures within 0.02 GPa, and the phonons' free energy by a parabola, which misses it at 300 K by at most 0.088 meV per atom. Their sum F is least at the equilibrium volume. There B = V·∂²F/∂V², α = (∂s/∂V)/B with s the entropy, and Cp = Cv + T·V·B·α².

| T (K) | Volume (Å³/atom) | B (GPa) | α volume (10⁻⁶/K) | The same to first order | Cp (J/(K mol of atoms)) |
| --- | --- | --- | --- | --- | --- |
| 0 | 16.9620 | 27.3 | 0.0 | 0.0 | 0.000 |
| 50 | 16.9751 | 27.1 | 35.3 | 39.0 | 5.828 |
| 75 | 16.9931 | 26.9 | 47.2 | 51.1 | 8.074 |
| 100 | 17.0145 | 26.6 | 54.0 | 57.7 | 9.716 |
| 125 | 17.0385 | 26.4 | 58.2 | 61.6 | 11.091 |
| 150 | 17.0643 | 26.1 | 61.2 | 64.2 | 12.303 |
| 200 | 17.1184 | 25.6 | 65.2 | 67.4 | 14.368 |
| 250 | 17.1753 | 25.1 | 68.0 | 69.2 | 16.071 |
| 300 | 17.2349 | 24.6 | 70.3 | 70.5 | 17.503 |
| 350 | 17.2962 | 24.1 | 72.2 | 71.4 | 18.715 |
| 400 | 17.3597 | 23.6 | 73.9 | 72.1 | 19.744 |
| 450 | 17.4247 | 23.1 | 75.6 | 72.6 | 20.617 |
| 500 | 17.4915 | 22.6 | 77.1 | 73.0 | 21.361 |
| 600 | 17.6293 | 21.6 | 80.0 | none | 22.546 |
| 700 | 17.7732 | 20.7 | 82.8 | none | 23.441 |
| 800 | 17.9236 | 19.7 | 85.5 | none | 24.142 |
| 900 | 18.0801 | 18.8 | 88.3 | none | 24.713 |
| 1000 | 18.2431 | 17.9 | 90.9 | none | 25.194 |

#### Error bars

The first-order calculation was repeated with a supercell of 1080 atoms, a mesh of 6×4×4 and strains of ±1.0%. Its lowest mode is 0.14i THz. At 300 K the two runs give the following.

| Run | α along a (10⁻⁶/K) | along b | along c | α volume | γ = αBV/Cv | Static B (GPa) | Cp (J/(K mol of atoms)) | Entropy (J/(K mol of atoms)) |
| --- | --- | --- | --- | --- | --- | --- | --- | --- |
| Main | 9.78 | 57.44 | 9.11 | 70.49 | 1.18 | 28.17 | 17.52 | 23.58 |
| Repeated | 12.41 | 46.79 | 9.94 | 66.54 | 1.11 | 28.17 | 17.49 | 23.59 |

The fit over volume was repeated without an outer volume.

| Fit | B (GPa) | α volume (10⁻⁶/K) |
| --- | --- | --- |
| All volumes | 24.61 | 70.26 |
| Without the smallest | 24.94 | 70.20 |
| Without the largest | 24.90 | 68.98 |

| Value | Source | Arithmetic | Change |
| --- | --- | --- | --- |
| Volume expansion, first order (10⁻⁶/K) | supercell, mesh and strain | 66.54 − 70.49 | −3.95 |
| Volume expansion, first order (10⁻⁶/K) | the two theories | 70.26 − 70.49 | −0.23 |
| Volume expansion, quasi-harmonic over volume (10⁻⁶/K) | the two theories | 70.49 − 70.26 | 0.23 |
| Volume expansion, quasi-harmonic over volume (10⁻⁶/K) | the fit's range | 68.98 − 70.26 | −1.28 |
| Grüneisen parameter, αBV/Cv | supercell, mesh and strain | 1.11 − 1.18 | −0.07 |
| Grüneisen parameter, αBV/Cv | the two theories | −0.23 × 0.0167, which is BV/Cv in 10⁶ K | 0.00 |
| Cp (J/(K mol of atoms)) | supercell, mesh and strain | 17.49 − 17.52 | −0.03 |
| Cp (J/(K mol of atoms)) | the expansion's bar | 2 × 3.96/70.49 × 0.44, which is Cp − Cv | 0.05 |
| Vibrational entropy (J/(K mol of atoms)) | supercell, mesh and strain | 23.59 − 23.58 | 0.01 |
| Static bulk modulus (GPa) | supercell, mesh and strain | 28.17 − 28.17 | 0.00 |
| Bulk modulus, quasi-harmonic over volume (GPa) | the fit's range | 24.94 − 24.61 | 0.33 |

A value's bar is the root of the sum of the squares of its changes, and at least one in the last place that is printed.

### Ordering F3-1

The ordering (P1, 60 atoms) was taken from DFT and relaxed again in the learned potential, since phonons need a structure at rest in the forces that are used. Its volume went from 16.754 to 16.831 Å³ per atom, a change of 0.5%, and the furthest that an atom moved within the cell was 0.048 Å. The conventional cell is then a = 8.537, b = 10.422 and c = 11.580 Å, with α = 84.1°, β = 84.3° and γ = 81.5°.

The force constants come from moving each of the 60 atoms of the primitive cell by ±0.02 Å along three axes, in a supercell of 2520 atoms whose shortest repeat is 37.3 Å. On a mesh of 8×6×6 wave vectors, which avoids Γ, the frequencies reach 40.25 THz and average 13.58 THz. The lowest is 0.09 THz, so none is imaginary.

The mesh's modes are spread as follows, per atom of the crystal. Each mode is divided among the elements by their shares of its kinetic energy.

| Frequency (THz) | All | O | P | K | Rb | Tl |
| --- | --- | --- | --- | --- | --- | --- |
| 0.00 to 1.34 | 0.1606 | 0.0187 | 0.0100 | 0.0036 | 0.0111 | 0.1172 |
| 1.34 to 2.68 | 0.3691 | 0.1195 | 0.0492 | 0.0236 | 0.1017 | 0.0750 |
| 2.68 to 4.03 | 0.4277 | 0.1904 | 0.0503 | 0.1005 | 0.0802 | 0.0063 |
| 4.03 to 5.37 | 0.2426 | 0.1456 | 0.0195 | 0.0702 | 0.0061 | 0.0012 |
| 5.37 to 6.71 | 0.0368 | 0.0315 | 0.0043 | 0.0007 | 0.0002 | 0.0001 |
| 6.71 to 8.05 | 0.0462 | 0.0376 | 0.0080 | 0.0004 | 0.0001 | 0.0000 |
| 8.05 to 9.39 | 0.1940 | 0.1724 | 0.0207 | 0.0005 | 0.0003 | 0.0000 |
| 9.39 to 10.73 | 0.0689 | 0.0568 | 0.0119 | 0.0001 | 0.0000 | 0.0000 |
| 10.73 to 12.08 | 0.0991 | 0.0818 | 0.0171 | 0.0001 | 0.0001 | 0.0000 |
| 12.08 to 13.42 | 0.1550 | 0.1364 | 0.0184 | 0.0001 | 0.0000 | 0.0000 |
| 13.42 to 14.76 | 0.0267 | 0.0181 | 0.0086 | 0.0000 | 0.0000 | 0.0000 |
| 14.76 to 16.10 | 0.1734 | 0.1213 | 0.0519 | 0.0001 | 0.0001 | 0.0000 |
| 16.10 to 17.44 | 0.1597 | 0.1155 | 0.0441 | 0.0001 | 0.0000 | 0.0000 |
| 17.44 to 18.78 | 0.0403 | 0.0264 | 0.0138 | 0.0000 | 0.0000 | 0.0000 |
| 20.13 to 21.47 | 0.0625 | 0.0412 | 0.0213 | 0.0000 | 0.0000 | 0.0000 |
| 21.47 to 22.81 | 0.0704 | 0.0359 | 0.0345 | 0.0000 | 0.0000 | 0.0000 |
| 22.81 to 24.15 | 0.0671 | 0.0263 | 0.0408 | 0.0000 | 0.0000 | 0.0000 |
| 25.49 to 26.84 | 0.0166 | 0.0145 | 0.0021 | 0.0000 | 0.0000 | 0.0000 |
| 26.84 to 28.18 | 0.0312 | 0.0264 | 0.0048 | 0.0000 | 0.0000 | 0.0000 |
| 28.18 to 29.52 | 0.0353 | 0.0287 | 0.0066 | 0.0000 | 0.0000 | 0.0000 |
| 29.52 to 30.86 | 0.0501 | 0.0412 | 0.0089 | 0.0000 | 0.0000 | 0.0000 |
| 30.86 to 32.20 | 0.0668 | 0.0620 | 0.0048 | 0.0000 | 0.0000 | 0.0000 |
| 32.20 to 33.54 | 0.0869 | 0.0636 | 0.0233 | 0.0000 | 0.0000 | 0.0000 |
| 33.54 to 34.89 | 0.1116 | 0.0794 | 0.0322 | 0.0000 | 0.0000 | 0.0000 |
| 34.89 to 36.23 | 0.0015 | 0.0010 | 0.0005 | 0.0000 | 0.0000 | 0.0000 |
| 37.57 to 38.91 | 0.1700 | 0.0918 | 0.0782 | 0.0000 | 0.0000 | 0.0000 |
| 38.91 to 40.25 | 0.0300 | 0.0160 | 0.0140 | 0.0000 | 0.0000 | 0.0000 |

#### Heat capacity and entropy

With x = hν/kT, a mode adds k·x²eˣ/(eˣ − 1)² to the heat capacity, k[x/(eˣ − 1) − ln(1 − e⁻ˣ)] to the entropy, and hν/2 + kT ln(1 − e⁻ˣ) to the free energy. These are averaged over the mesh, and given per atom. The mean square frequency is 325.49 THz², which corresponds to a Debye temperature of (h/k)·√(5⟨ν²⟩/3) = 1118 K.

| T (K) | Free energy (meV) | Energy (meV) | Entropy (k) | Cv (k) | Cv (J/(g K)) |
| --- | --- | --- | --- | --- | --- |
| 0 | 84.26 | 84.26 | 0.0000 | 0.0000 | 0.0000 |
| 30 | 84.11 | 84.59 | 0.1844 | 0.3670 | 0.0809 |
| 40 | 83.90 | 84.98 | 0.3140 | 0.5384 | 0.1187 |
| 50 | 83.57 | 85.51 | 0.4503 | 0.6840 | 0.1508 |
| 75 | 82.24 | 87.29 | 0.7821 | 0.9531 | 0.2101 |
| 100 | 80.22 | 89.56 | 1.0843 | 1.1491 | 0.2533 |
| 125 | 77.58 | 92.22 | 1.3586 | 1.3119 | 0.2892 |
| 150 | 74.38 | 95.20 | 1.6107 | 1.4545 | 0.3206 |
| 200 | 66.45 | 102.01 | 2.0634 | 1.6953 | 0.3737 |
| 250 | 56.68 | 109.75 | 2.4634 | 1.8916 | 0.4169 |
| 300 | 45.28 | 118.26 | 2.8232 | 2.0546 | 0.4528 |
| 350 | 32.40 | 127.41 | 3.1504 | 2.1910 | 0.4829 |
| 400 | 18.17 | 137.11 | 3.4507 | 2.3050 | 0.5080 |
| 450 | 2.69 | 147.25 | 3.7278 | 2.4001 | 0.5290 |
| 500 | −13.93 | 157.77 | 3.9849 | 2.4795 | 0.5465 |
| 600 | −50.31 | 179.69 | 4.4484 | 2.6014 | 0.5733 |
| 700 | −90.44 | 202.50 | 4.8563 | 2.6877 | 0.5924 |
| 800 | −133.88 | 225.94 | 5.2195 | 2.7501 | 0.6061 |
| 900 | −180.29 | 249.85 | 5.5462 | 2.7962 | 0.6163 |
| 1000 | −229.38 | 274.10 | 5.8427 | 2.8311 | 0.6240 |

#### Stiffness

The cell was strained by ±0.6% in each of the six Voigt directions, with shears as engineering strains, and its atoms were relaxed each time. x, y and z are the Cartesian axes in which the conventional cell's unit vectors are a = (1.000, 0.000, 0.000), b = (0.148, 0.989, 0.000), c = (0.099, 0.090, 0.991). Stresses are in GPa, and positive in tension.

| Strain | xx | yy | zz | yz | xz | xy | Energy (meV/atom) | Largest shift (Å) |
| --- | --- | --- | --- | --- | --- | --- | --- | --- |
| +xx | 0.271 | 0.154 | 0.143 | 0.017 | −0.006 | −0.024 | 0.089 | 0.021 |
| −xx | −0.276 | −0.163 | −0.144 | −0.019 | 0.006 | 0.028 | 0.087 | 0.021 |
| +yy | 0.155 | 0.208 | 0.137 | −0.005 | 0.009 | −0.032 | 0.069 | 0.014 |
| −yy | −0.163 | −0.215 | −0.142 | 0.004 | −0.010 | 0.032 | 0.071 | 0.012 |
| +zz | 0.142 | 0.136 | 0.356 | −0.035 | −0.071 | −0.003 | 0.117 | 0.022 |
| −zz | −0.145 | −0.144 | −0.372 | 0.042 | 0.073 | 0.001 | 0.120 | 0.021 |
| +yz | 0.018 | −0.005 | −0.040 | 0.111 | −0.011 | −0.032 | 0.035 | 0.011 |
| −yz | −0.018 | 0.003 | 0.037 | −0.109 | 0.010 | 0.031 | 0.038 | 0.011 |
| +xz | −0.007 | 0.009 | −0.072 | −0.011 | 0.130 | 0.021 | 0.041 | 0.010 |
| −xz | 0.007 | −0.010 | 0.071 | 0.011 | −0.131 | −0.021 | 0.045 | 0.010 |
| +xy | −0.027 | −0.033 | −0.002 | −0.032 | 0.021 | 0.087 | 0.031 | 0.013 |
| −xy | 0.025 | 0.031 | 0.001 | 0.032 | −0.021 | −0.086 | 0.031 | 0.012 |

Each column of the stiffness is the difference between two such stresses over 0.012. So C₁₁ = (0.271 − (−0.276))/0.012 = 45.6 GPa. Making the matrix symmetric and giving it the relaxed structure's symmetry changes no entry by more than 0.1 GPa.

| C (GPa) | xx | yy | zz | yz | xz | xy |
| --- | --- | --- | --- | --- | --- | --- |
| xx | 45.6 | 26.4 | 23.9 | 3.0 | −1.1 | −4.3 |
| yy | 26.4 | 35.3 | 23.3 | −0.7 | 1.6 | −5.4 |
| zz | 23.9 | 23.3 | 60.7 | −6.4 | −12.0 | −0.3 |
| yz | 3.0 | −0.7 | −6.4 | 18.3 | −1.8 | −5.3 |
| xz | −1.1 | 1.6 | −12.0 | −1.8 | 21.8 | 3.5 |
| xy | −4.3 | −5.4 | −0.3 | −5.3 | 3.5 | 14.4 |

Its least eigenvalue is 7.9 GPa, so it resists every strain. Its inverse is the compliance S, and one over the sum of S's upper left nine entries is the static bulk modulus under even pressure, 29.2 GPa.

#### Grüneisen parameters

The force constants were calculated again in each of the twelve strained cells. A mode with eigenvector e and angular frequency ω then has γᵢ = −⟨e|∂D/∂εᵢ|e⟩/(2ω²) = −∂ln ω/∂εᵢ, where D is the dynamical matrix, and its volume parameter is the mean of γ along x, y and z. The optical modes at Γ are these. Modes within 0.005 THz share their mean. No separate long-range electric term is added to the phonons, so the splitting of longitudinal from transverse optical modes is missing at Γ and rough near it.

| Mode | THz | Mostly | γ xx | γ yy | γ zz | γ volume |
| --- | --- | --- | --- | --- | --- | --- |
| 4 | 1.09 | Tl 78% | 0.97 | 2.54 | 0.94 | 1.48 |
| 5 | 1.13 | Tl 81% | 1.39 | 1.51 | 0.08 | 0.99 |
| 6 | 1.14 | Tl 83% | 1.27 | 4.92 | 3.24 | 3.14 |
| 7 | 1.19 | Tl 70% | 2.58 | 3.04 | 1.05 | 2.22 |
| 8 | 1.24 | Tl 66% | 1.48 | 4.03 | 1.80 | 2.43 |
| 9 | 1.27 | Tl 79% | 1.46 | 2.29 | 2.36 | 2.04 |
| 10 | 1.28 | Tl 68% | 2.67 | 2.17 | 1.06 | 1.97 |
| 11 | 1.34 | Tl 79% | 1.88 | 2.15 | 3.15 | 2.39 |
| 12 | 1.36 | Tl 78% | 1.57 | 1.95 | 1.02 | 1.51 |
| 13 | 1.45 | Tl 69% | 1.79 | 2.59 | 1.49 | 1.96 |
| 14 | 1.62 | Tl 39% | 1.39 | 2.40 | 0.15 | 1.31 |
| 15 | 1.63 | Tl 63% | 1.02 | 1.46 | 0.72 | 1.06 |
| 16 | 1.67 | Rb 33% | 1.71 | 2.55 | 1.30 | 1.85 |
| 17 | 1.72 | Tl 36% | 1.14 | 2.06 | 1.36 | 1.52 |
| 18 | 1.81 | Tl 47% | 1.89 | 2.64 | 1.50 | 2.01 |
| 19 | 1.89 | Rb 43% | 1.08 | 1.75 | 0.69 | 1.17 |
| 20 | 1.96 | Rb 49% | 1.60 | 1.98 | 1.54 | 1.71 |
| 21 | 2.00 | Rb 44% | 1.56 | 2.22 | 1.38 | 1.72 |
| 22 | 2.11 | Rb 40% | 2.20 | 2.33 | 1.31 | 1.94 |
| 23 | 2.14 | Rb 38% | 1.59 | 2.65 | 2.28 | 2.18 |
| 24 | 2.17 | O 43% | 2.94 | 2.98 | 2.25 | 2.73 |
| 25 | 2.18 | O 39% | 2.01 | 2.31 | 1.12 | 1.81 |
| 26 | 2.23 | O 50% | 3.09 | 3.05 | 2.47 | 2.87 |
| 27 | 2.38 | O 56% | 1.83 | 3.42 | 2.15 | 2.46 |
| 28 | 2.39 | Rb 41% | 2.19 | 2.54 | 1.20 | 1.98 |
| 29 | 2.46 | O 48% | 1.40 | 2.81 | 2.08 | 2.10 |
| 30 | 2.56 | O 43% | 1.82 | 2.81 | 2.56 | 2.39 |
| 31 | 2.58 | O 48% | 1.73 | 1.81 | 1.65 | 1.73 |
| 32 | 2.61 | O 46% | 1.44 | 2.02 | 1.19 | 1.55 |
| 33 | 2.65 | O 39% | 0.92 | 2.10 | 1.23 | 1.42 |
| 34 | 2.74 | O 46% | 1.82 | 2.25 | 1.01 | 1.69 |
| 35 | 2.79 | O 32% | 1.31 | 1.57 | 1.71 | 1.53 |
| 36 | 2.81 | O 49% | 1.68 | 2.26 | 1.35 | 1.76 |
| 37 | 2.86 | Rb 40% | 1.44 | 2.24 | 2.40 | 2.03 |
| 38 | 2.94 | O 38% | 1.47 | 1.58 | 0.75 | 1.27 |
| 39 | 3.02 | O 41% | 1.61 | 2.11 | 2.22 | 1.98 |
| 40 | 3.06 | O 45% | 1.42 | 2.55 | 1.77 | 1.91 |
| 41 | 3.11 | Rb 34% | 1.79 | 2.26 | 2.92 | 2.33 |
| 42 | 3.13 | O 46% | 2.14 | 3.21 | 2.88 | 2.74 |
| 43 | 3.17 | O 37% | 2.19 | 2.49 | 1.83 | 2.17 |
| 44 | 3.20 | O 52% | 1.51 | 2.60 | 1.81 | 1.97 |
| 45 | 3.32 | O 40% | 1.93 | 2.51 | 1.82 | 2.08 |
| 46 | 3.35 | O 40% | 2.17 | 2.73 | 1.17 | 2.02 |
| 47 | 3.43 | O 57% | 2.00 | 2.34 | 1.52 | 1.95 |
| 48 | 3.46 | O 40% | 2.34 | 1.88 | 1.29 | 1.83 |
| 49 | 3.48 | O 50% | 1.98 | 1.86 | 1.62 | 1.82 |
| 50 | 3.51 | O 50% | 2.17 | 1.87 | 1.97 | 2.00 |
| 51 | 3.58 | O 43% | 1.86 | 1.99 | 1.71 | 1.85 |
| 52 | 3.64 | O 44% | 2.04 | 2.17 | 2.41 | 2.20 |
| 53 | 3.69 | O 42% | 1.87 | 1.50 | 1.74 | 1.70 |
| 54 | 3.76 | O 70% | 1.82 | 1.85 | 1.08 | 1.58 |
| 55 | 3.85 | O 46% | 2.18 | 1.95 | 1.08 | 1.74 |
| 56 | 3.91 | O 53% | 1.95 | 1.82 | 1.75 | 1.84 |
| 57 | 3.97 | O 45% | 2.16 | 1.92 | 1.22 | 1.77 |
| 58 | 4.02 | K 42% | 1.71 | 1.66 | 1.51 | 1.63 |
| 59 | 4.16 | K 67% | 1.54 | 2.03 | 1.77 | 1.78 |
| 60 | 4.18 | O 60% | 1.42 | 1.69 | 1.40 | 1.50 |
| 61 | 4.21 | O 65% | 1.94 | 1.94 | 0.83 | 1.57 |
| 62 | 4.25 | K 49% | 1.69 | 2.22 | 1.75 | 1.88 |
| 63 | 4.36 | K 62% | 1.74 | 2.05 | 1.69 | 1.83 |
| 64 | 4.45 | O 74% | 1.27 | 1.88 | 0.67 | 1.28 |
| 65 | 4.52 | O 70% | 1.16 | 1.97 | 1.45 | 1.53 |
| 66 | 4.62 | O 52% | 1.90 | 1.48 | 1.89 | 1.75 |
| 67 | 4.62 | O 83% | 0.61 | 1.56 | 0.71 | 0.96 |
| 68 | 4.68 | O 71% | 1.13 | 2.03 | 1.52 | 1.56 |
| 69 | 4.83 | O 70% | 1.00 | 1.66 | 1.14 | 1.27 |
| 70 | 4.88 | O 64% | 1.13 | 2.25 | 1.97 | 1.78 |
| 71 | 4.99 | O 75% | 0.68 | 1.58 | 0.66 | 0.97 |
| 72 | 5.06 | O 65% | 1.52 | 1.92 | 1.22 | 1.55 |
| 73 | 6.18 | O 88% | 1.38 | 0.50 | 2.49 | 1.46 |
| 74 | 6.31 | O 87% | 1.46 | 0.61 | 2.43 | 1.50 |
| 75 | 7.58 | O 80% | 0.60 | 0.19 | 1.09 | 0.62 |
| 76 | 7.61 | O 81% | 0.62 | 0.26 | 1.10 | 0.66 |
| 77 | 7.65 | O 80% | 0.70 | 0.22 | 1.02 | 0.65 |
| 78 | 7.70 | O 81% | 0.64 | 0.23 | 1.02 | 0.63 |
| 79 | 8.27 | O 95% | 0.25 | 0.38 | 0.39 | 0.34 |
| 80 | 8.41 | O 96% | 0.38 | 0.40 | 0.29 | 0.36 |
| 81 | 8.54 | O 90% | 0.44 | 0.44 | 0.57 | 0.48 |
| 82 | 8.61 | O 88% | 0.42 | 0.50 | 0.63 | 0.52 |
| 83 | 8.67 | O 88% | 0.50 | 0.44 | 0.60 | 0.51 |
| 84 | 8.70 | O 85% | 0.43 | 0.34 | 0.66 | 0.48 |
| 85 | 8.73 | O 86% | 0.43 | 0.41 | 0.62 | 0.49 |
| 86 | 8.83 | O 85% | 0.42 | 0.41 | 0.71 | 0.51 |
| 87 | 9.11 | O 89% | 0.28 | 0.35 | 0.21 | 0.28 |
| 88 | 9.17 | O 89% | 0.24 | 0.35 | 0.23 | 0.27 |
| 89 | 9.18 | O 88% | 0.22 | 0.35 | 0.34 | 0.31 |
| 90 | 9.24 | O 89% | 0.24 | 0.37 | 0.32 | 0.31 |
| 91 | 10.41 | O 81% | 0.22 | 0.20 | 0.31 | 0.24 |
| 92 | 10.46 | O 82% | 0.24 | 0.23 | 0.30 | 0.25 |
| 93 | 10.57 | O 81% | 0.27 | 0.22 | 0.33 | 0.27 |
| 94 | 10.59 | O 80% | 0.27 | 0.25 | 0.40 | 0.31 |
| 95 | 11.38 | O 77% | 0.40 | 0.02 | 0.60 | 0.34 |
| 96 | 11.42 | O 77% | 0.40 | 0.05 | 0.68 | 0.38 |
| 97 | 11.75 | O 88% | 0.60 | 0.19 | 0.81 | 0.53 |
| 98 | 11.81 | O 87% | 0.56 | 0.20 | 0.84 | 0.53 |
| 99 | 12.24 | O 86% | 0.59 | 0.16 | 0.84 | 0.53 |
| 100 | 12.33 | O 85% | 0.54 | 0.15 | 0.78 | 0.49 |
| 101 | 12.36 | O 87% | 0.61 | 0.19 | 0.85 | 0.55 |
| 102 | 12.42 | O 87% | 0.56 | 0.18 | 0.82 | 0.52 |
| 103 | 13.12 | O 89% | −0.07 | 0.11 | −0.27 | −0.08 |
| 104 | 13.18 | O 89% | −0.10 | 0.14 | −0.29 | −0.08 |
| 105 | 13.26 | O 89% | 0.27 | 0.08 | 0.26 | 0.20 |
| 106 | 13.31 | O 89% | 0.19 | 0.08 | 0.20 | 0.15 |
| 107 | 13.37 | O 89% | 0.23 | 0.09 | 0.29 | 0.20 |
| 108 | 13.39 | O 90% | 0.19 | 0.09 | 0.26 | 0.18 |
| 109 | 14.70 | O 67% | 0.10 | 0.00 | 0.21 | 0.10 |
| 110 | 14.74 | O 68% | 0.08 | 0.02 | 0.20 | 0.10 |
| 111 | 14.81 | O 79% | −0.03 | 0.13 | −0.07 | 0.01 |
| 112 | 14.86 | O 77% | 0.02 | 0.10 | 0.01 | 0.04 |
| 113 | 14.95 | O 67% | 0.13 | 0.04 | 0.20 | 0.13 |
| 114 | 14.99 | O 70% | 0.10 | 0.09 | 0.15 | 0.11 |
| 115 | 15.02 | O 59% | 0.28 | 0.05 | 0.48 | 0.27 |
| 116 | 15.11 | O 63% | 0.28 | 0.07 | 0.45 | 0.27 |
| 117 | 15.26 | O 70% | 0.02 | 0.06 | 0.07 | 0.05 |
| 118 | 15.30 | O 68% | 0.03 | 0.07 | 0.05 | 0.05 |
| 119 | 15.34 | O 69% | 0.03 | 0.06 | 0.10 | 0.06 |
| 120 | 15.42 | O 68% | 0.05 | 0.08 | 0.09 | 0.07 |
| 121 | 16.53 | O 71% | −0.02 | 0.08 | 0.09 | 0.05 |
| 122 | 16.61 | O 72% | −0.01 | 0.10 | 0.04 | 0.04 |
| 123 | 16.66 | O 73% | 0.00 | 0.16 | 0.02 | 0.06 |
| 124 | 16.72 | O 72% | 0.08 | 0.11 | 0.10 | 0.10 |
| 125 | 16.74 | O 71% | 0.05 | 0.11 | 0.14 | 0.10 |
| 126 | 16.78 | O 68% | 0.12 | 0.11 | 0.17 | 0.14 |
| 127 | 17.00 | O 74% | −0.03 | 0.11 | 0.01 | 0.03 |
| 128 | 17.11 | O 75% | 0.00 | 0.14 | −0.01 | 0.04 |
| 129 | 17.18 | O 74% | −0.01 | 0.09 | −0.05 | 0.01 |
| 130 | 17.29 | O 75% | 0.01 | 0.13 | 0.00 | 0.04 |
| 131 | 18.06 | O 67% | 0.16 | 0.06 | 0.42 | 0.21 |
| 132 | 18.14 | O 66% | 0.16 | 0.07 | 0.38 | 0.20 |
| 133 | 20.39 | O 68% | 0.03 | 0.15 | 0.22 | 0.13 |
| 134 | 20.58 | O 69% | 0.01 | 0.17 | 0.21 | 0.13 |
| 135 | 21.43 | O 58% | 0.22 | 0.13 | 0.50 | 0.28 |
| 136 | 21.49 | O 59% | 0.27 | 0.10 | 0.52 | 0.30 |
| 137 | 21.65 | O 59% | 0.23 | 0.16 | 0.47 | 0.29 |
| 138 | 21.72 | O 60% | 0.25 | 0.15 | 0.49 | 0.30 |
| 139 | 22.74 | P 60% | 0.26 | 0.07 | 0.58 | 0.30 |
| 140 | 22.80 | P 60% | 0.28 | 0.09 | 0.54 | 0.30 |
| 141 | 22.95 | P 56% | 0.31 | 0.11 | 0.60 | 0.34 |
| 142 | 23.03 | P 55% | 0.31 | 0.13 | 0.58 | 0.34 |
| 143 | 23.07 | P 64% | 0.32 | 0.13 | 0.55 | 0.33 |
| 144 | 23.10 | P 62% | 0.31 | 0.13 | 0.60 | 0.34 |
| 145 | 26.52 | O 88% | 0.30 | 0.07 | 0.38 | 0.25 |
| 146 | 26.52 | O 88% | 0.27 | 0.04 | 0.39 | 0.24 |
| 147 | 28.60 | O 82% | 0.18 | 0.02 | 0.32 | 0.17 |
| 148 | 28.66 | O 82% | 0.19 | 0.03 | 0.33 | 0.19 |
| 149 | 29.01 | O 81% | 0.23 | 0.05 | 0.26 | 0.18 |
| 150 | 29.04 | O 81% | 0.24 | 0.03 | 0.25 | 0.17 |
| 151 | 30.77 | O 85% | 0.09 | 0.00 | 0.22 | 0.10 |
| 152 | 30.83 | O 85% | 0.12 | 0.03 | 0.21 | 0.12 |
| 153 | 30.90 | O 85% | 0.10 | 0.02 | 0.20 | 0.11 |
| 154 | 31.04 | O 86% | 0.09 | 0.01 | 0.21 | 0.11 |
| 155 | 31.32 | O 96% | 0.09 | 0.01 | 0.17 | 0.09 |
| 156 | 31.39 | O 97% | 0.12 | 0.03 | 0.15 | 0.10 |
| 157 | 32.65 | O 71% | 0.15 | 0.13 | 0.20 | 0.16 |
| 158 | 32.73 | O 71% | 0.16 | 0.16 | 0.20 | 0.17 |
| 159 | 33.08 | O 75% | 0.16 | 0.15 | 0.19 | 0.17 |
| 160 | 33.13 | O 75% | 0.15 | 0.15 | 0.19 | 0.16 |
| 161 | 33.16 | O 75% | 0.16 | 0.17 | 0.19 | 0.17 |
| 162 | 33.20 | O 74% | 0.15 | 0.16 | 0.17 | 0.16 |
| 163 | 34.18 | O 72% | 0.13 | 0.14 | 0.17 | 0.15 |
| 164 | 34.22 | O 72% | 0.13 | 0.13 | 0.17 | 0.14 |
| 165 | 34.27 | O 72% | 0.15 | 0.15 | 0.16 | 0.15 |
| 166 | 34.31 | O 72% | 0.14 | 0.15 | 0.15 | 0.15 |
| 167 | 34.73 | O 70% | 0.12 | 0.13 | 0.16 | 0.14 |
| 168 | 34.84 | O 70% | 0.12 | 0.16 | 0.15 | 0.14 |
| 169 | 37.65 | O 54% | 0.15 | 0.13 | 0.11 | 0.13 |
| 170 | 37.74 | O 54% | 0.15 | 0.14 | 0.10 | 0.13 |
| 171 | 37.76 | O 54% | 0.14 | 0.14 | 0.13 | 0.14 |
| 172 | 37.78 | O 54% | 0.13 | 0.13 | 0.11 | 0.12 |
| 173 | 37.93 | O 54% | 0.14 | 0.14 | 0.08 | 0.12 |
| 174 | 38.00 | O 54% | 0.15 | 0.15 | 0.06 | 0.12 |
| 175 | 38.34 | O 53% | 0.18 | 0.15 | 0.05 | 0.13 |
| 176 | 38.43 | O 54% | 0.13 | 0.18 | 0.07 | 0.13 |
| 177 | 38.69 | O 54% | 0.15 | 0.18 | 0.09 | 0.14 |
| 178 | 38.80 | O 54% | 0.14 | 0.17 | 0.08 | 0.13 |
| 179 | 38.89 | O 54% | 0.11 | 0.19 | 0.09 | 0.13 |
| 180 | 39.23 | O 53% | 0.15 | 0.13 | 0.10 | 0.13 |

Over the whole mesh, with the branches numbered by frequency at each wave vector:

| Branch | Range (THz) | Mean γ | Its standard deviation | Heat capacity at 300 K (k) | Mostly |
| --- | --- | --- | --- | --- | --- |
| 1 | 0.09 to 0.95 | 0.48 | 1.36 | 0.992 | Tl 54% |
| 2 | 0.17 to 1.03 | 1.67 | 0.94 | 0.998 | Tl 63% |
| 3 | 0.39 to 1.08 | 1.92 | 0.60 | 0.998 | Tl 72% |
| 4 | 0.99 to 1.14 | 1.95 | 0.55 | 0.998 | Tl 75% |
| 5 | 1.06 to 1.19 | 1.98 | 0.50 | 0.997 | Tl 76% |
| 6 | 1.09 to 1.23 | 2.16 | 0.35 | 0.997 | Tl 81% |
| 7 | 1.15 to 1.27 | 2.18 | 0.40 | 0.997 | Tl 80% |
| 8 | 1.20 to 1.30 | 2.09 | 0.46 | 0.997 | Tl 77% |
| 9 | 1.25 to 1.33 | 2.08 | 0.34 | 0.996 | Tl 79% |
| 10 | 1.29 to 1.39 | 1.91 | 0.31 | 0.996 | Tl 71% |
| 11 | 1.33 to 1.45 | 1.84 | 0.35 | 0.996 | Tl 66% |
| 12 | 1.36 to 1.52 | 1.78 | 0.27 | 0.996 | Tl 59% |
| 13 | 1.44 to 1.57 | 1.52 | 0.29 | 0.995 | Tl 48% |
| 14 | 1.50 to 1.64 | 1.49 | 0.25 | 0.995 | Tl 44% |
| 15 | 1.58 to 1.72 | 1.57 | 0.32 | 0.994 | Tl 35% |
| 16 | 1.64 to 1.79 | 1.62 | 0.26 | 0.994 | Rb 29% |
| 17 | 1.71 to 1.87 | 1.67 | 0.35 | 0.993 | Rb 35% |
| 18 | 1.78 to 1.91 | 1.59 | 0.24 | 0.993 | Rb 38% |
| 19 | 1.83 to 1.93 | 1.58 | 0.27 | 0.992 | Rb 41% |
| 20 | 1.89 to 1.99 | 1.81 | 0.29 | 0.992 | Rb 43% |
| 21 | 1.94 to 2.06 | 1.73 | 0.33 | 0.992 | Rb 42% |
| 22 | 2.01 to 2.12 | 1.90 | 0.30 | 0.991 | O 36% |
| 23 | 2.06 to 2.19 | 2.04 | 0.28 | 0.990 | O 37% |
| 24 | 2.13 to 2.27 | 1.95 | 0.31 | 0.990 | O 40% |
| 25 | 2.15 to 2.32 | 2.05 | 0.33 | 0.989 | O 41% |
| 26 | 2.20 to 2.38 | 2.12 | 0.33 | 0.989 | O 42% |
| 27 | 2.25 to 2.43 | 2.18 | 0.28 | 0.988 | O 41% |
| 28 | 2.36 to 2.48 | 2.09 | 0.21 | 0.988 | O 45% |
| 29 | 2.43 to 2.56 | 2.17 | 0.21 | 0.987 | O 45% |
| 30 | 2.48 to 2.62 | 1.98 | 0.25 | 0.986 | O 43% |
| 31 | 2.55 to 2.69 | 1.88 | 0.24 | 0.986 | O 44% |
| 32 | 2.60 to 2.76 | 1.93 | 0.25 | 0.985 | O 44% |
| 33 | 2.65 to 2.78 | 1.89 | 0.25 | 0.984 | O 43% |
| 34 | 2.70 to 2.84 | 1.81 | 0.28 | 0.984 | O 42% |
| 35 | 2.76 to 2.89 | 1.86 | 0.24 | 0.983 | O 40% |
| 36 | 2.80 to 2.92 | 1.96 | 0.23 | 0.983 | O 39% |
| 37 | 2.86 to 2.98 | 1.94 | 0.24 | 0.982 | O 41% |
| 38 | 2.91 to 3.02 | 1.90 | 0.24 | 0.981 | O 41% |
| 39 | 2.94 to 3.06 | 1.91 | 0.23 | 0.981 | O 41% |
| 40 | 3.02 to 3.12 | 1.98 | 0.24 | 0.980 | O 43% |
| 41 | 3.08 to 3.17 | 2.03 | 0.27 | 0.979 | O 44% |
| 42 | 3.13 to 3.25 | 2.02 | 0.23 | 0.979 | O 44% |
| 43 | 3.17 to 3.28 | 2.02 | 0.22 | 0.978 | O 43% |
| 44 | 3.21 to 3.31 | 1.98 | 0.21 | 0.978 | O 43% |
| 45 | 3.26 to 3.36 | 2.05 | 0.18 | 0.977 | O 44% |
| 46 | 3.31 to 3.41 | 2.01 | 0.21 | 0.976 | O 45% |
| 47 | 3.36 to 3.45 | 1.92 | 0.19 | 0.976 | O 47% |
| 48 | 3.41 to 3.51 | 1.87 | 0.26 | 0.975 | O 45% |
| 49 | 3.46 to 3.55 | 1.82 | 0.22 | 0.974 | O 47% |
| 50 | 3.50 to 3.60 | 1.87 | 0.16 | 0.973 | O 47% |
| 51 | 3.55 to 3.66 | 1.78 | 0.19 | 0.973 | O 48% |
| 52 | 3.63 to 3.73 | 1.82 | 0.19 | 0.972 | O 47% |
| 53 | 3.69 to 3.79 | 1.86 | 0.17 | 0.971 | O 47% |
| 54 | 3.74 to 3.83 | 1.85 | 0.20 | 0.970 | O 48% |
| 55 | 3.76 to 3.89 | 1.79 | 0.25 | 0.969 | O 49% |
| 56 | 3.85 to 3.96 | 1.74 | 0.27 | 0.968 | O 47% |
| 57 | 3.89 to 4.02 | 1.61 | 0.17 | 0.967 | O 46% |
| 58 | 3.98 to 4.10 | 1.46 | 0.22 | 0.966 | O 47% |
| 59 | 4.05 to 4.20 | 1.46 | 0.24 | 0.965 | O 50% |
| 60 | 4.09 to 4.25 | 1.59 | 0.17 | 0.964 | O 50% |
| 61 | 4.15 to 4.30 | 1.65 | 0.21 | 0.963 | O 48% |
| 62 | 4.17 to 4.35 | 1.57 | 0.16 | 0.962 | O 51% |
| 63 | 4.24 to 4.46 | 1.61 | 0.19 | 0.961 | O 54% |
| 64 | 4.35 to 4.54 | 1.59 | 0.17 | 0.959 | O 58% |
| 65 | 4.46 to 4.62 | 1.70 | 0.15 | 0.957 | O 59% |
| 66 | 4.52 to 4.65 | 1.45 | 0.17 | 0.956 | O 66% |
| 67 | 4.63 to 4.71 | 1.28 | 0.14 | 0.955 | O 74% |
| 68 | 4.68 to 4.83 | 1.36 | 0.14 | 0.954 | O 69% |
| 69 | 4.77 to 4.91 | 1.39 | 0.14 | 0.952 | O 65% |
| 70 | 4.85 to 5.01 | 1.55 | 0.16 | 0.950 | O 64% |
| 71 | 4.98 to 5.11 | 1.27 | 0.28 | 0.948 | O 69% |
| 72 | 5.07 to 5.16 | 1.32 | 0.18 | 0.946 | O 71% |
| 73 | 6.18 to 6.51 | 1.35 | 0.10 | 0.918 | O 87% |
| 74 | 6.29 to 6.58 | 1.41 | 0.13 | 0.916 | O 85% |
| 75 | 6.63 to 7.53 | 0.86 | 0.17 | 0.901 | O 82% |
| 76 | 6.68 to 7.62 | 0.87 | 0.17 | 0.898 | O 82% |
| 77 | 7.59 to 8.26 | 0.53 | 0.07 | 0.875 | O 83% |
| 78 | 7.66 to 8.34 | 0.52 | 0.07 | 0.871 | O 82% |
| 79 | 8.27 to 8.42 | 0.34 | 0.02 | 0.864 | O 93% |
| 80 | 8.39 to 8.51 | 0.38 | 0.05 | 0.861 | O 94% |
| 81 | 8.47 to 8.54 | 0.44 | 0.04 | 0.859 | O 89% |
| 82 | 8.51 to 8.61 | 0.46 | 0.04 | 0.858 | O 88% |
| 83 | 8.55 to 8.67 | 0.48 | 0.04 | 0.856 | O 88% |
| 84 | 8.61 to 8.70 | 0.49 | 0.03 | 0.855 | O 88% |
| 85 | 8.63 to 8.79 | 0.49 | 0.03 | 0.853 | O 88% |
| 86 | 8.72 to 8.90 | 0.50 | 0.04 | 0.850 | O 87% |
| 87 | 8.76 to 9.12 | 0.44 | 0.08 | 0.847 | O 89% |
| 88 | 8.85 to 9.20 | 0.42 | 0.08 | 0.844 | O 90% |
| 89 | 9.18 to 9.81 | 0.23 | 0.04 | 0.829 | O 85% |
| 90 | 9.25 to 9.86 | 0.26 | 0.02 | 0.825 | O 86% |
| 91 | 9.97 to 10.41 | 0.23 | 0.01 | 0.806 | O 82% |
| 92 | 10.01 to 10.47 | 0.26 | 0.01 | 0.803 | O 82% |
| 93 | 10.52 to 11.03 | 0.28 | 0.01 | 0.785 | O 79% |
| 94 | 10.59 to 11.06 | 0.30 | 0.01 | 0.783 | O 80% |
| 95 | 11.11 to 11.40 | 0.36 | 0.02 | 0.768 | O 78% |
| 96 | 11.16 to 11.48 | 0.35 | 0.01 | 0.766 | O 78% |
| 97 | 11.76 to 11.87 | 0.54 | 0.00 | 0.749 | O 87% |
| 98 | 11.82 to 12.01 | 0.54 | 0.02 | 0.745 | O 88% |
| 99 | 11.94 to 12.23 | 0.53 | 0.01 | 0.740 | O 87% |
| 100 | 12.03 to 12.35 | 0.56 | 0.02 | 0.735 | O 88% |
| 101 | 12.32 to 12.99 | 0.47 | 0.04 | 0.719 | O 85% |
| 102 | 12.42 to 13.03 | 0.48 | 0.05 | 0.716 | O 86% |
| 103 | 13.07 to 13.16 | 0.07 | 0.19 | 0.701 | O 89% |
| 104 | 13.10 to 13.20 | 0.05 | 0.14 | 0.700 | O 89% |
| 105 | 13.16 to 13.30 | 0.17 | 0.06 | 0.697 | O 89% |
| 106 | 13.20 to 13.34 | 0.17 | 0.08 | 0.696 | O 89% |
| 107 | 13.30 to 13.37 | 0.15 | 0.06 | 0.694 | O 89% |
| 108 | 13.34 to 13.42 | 0.13 | 0.05 | 0.692 | O 89% |
| 109 | 14.55 to 14.75 | 0.07 | 0.02 | 0.645 | O 67% |
| 110 | 14.66 to 14.84 | 0.06 | 0.03 | 0.641 | O 70% |
| 111 | 14.68 to 14.90 | 0.06 | 0.04 | 0.639 | O 71% |
| 112 | 14.82 to 15.02 | 0.08 | 0.03 | 0.636 | O 70% |
| 113 | 14.91 to 15.05 | 0.09 | 0.03 | 0.634 | O 70% |
| 114 | 14.94 to 15.10 | 0.12 | 0.05 | 0.632 | O 68% |
| 115 | 15.00 to 15.21 | 0.14 | 0.07 | 0.629 | O 68% |
| 116 | 15.05 to 15.24 | 0.14 | 0.05 | 0.627 | O 68% |
| 117 | 15.10 to 15.29 | 0.10 | 0.05 | 0.625 | O 69% |
| 118 | 15.17 to 15.34 | 0.08 | 0.05 | 0.622 | O 71% |
| 119 | 15.25 to 15.74 | 0.09 | 0.05 | 0.619 | O 72% |
| 120 | 15.33 to 16.09 | 0.12 | 0.06 | 0.611 | O 71% |
| 121 | 16.50 to 16.61 | −0.01 | 0.03 | 0.575 | O 75% |
| 122 | 16.57 to 16.72 | 0.00 | 0.03 | 0.572 | O 76% |
| 123 | 16.66 to 16.84 | 0.04 | 0.04 | 0.568 | O 72% |
| 124 | 16.72 to 16.91 | 0.07 | 0.04 | 0.565 | O 72% |
| 125 | 16.74 to 16.95 | 0.07 | 0.03 | 0.563 | O 71% |
| 126 | 16.79 to 17.06 | 0.10 | 0.03 | 0.560 | O 70% |
| 127 | 16.98 to 17.20 | 0.08 | 0.03 | 0.557 | O 72% |
| 128 | 17.09 to 17.40 | 0.09 | 0.05 | 0.553 | O 71% |
| 129 | 17.11 to 17.58 | 0.11 | 0.07 | 0.549 | O 71% |
| 130 | 17.25 to 17.63 | 0.10 | 0.05 | 0.545 | O 70% |
| 131 | 17.66 to 18.18 | 0.20 | 0.01 | 0.525 | O 66% |
| 132 | 17.72 to 18.34 | 0.18 | 0.01 | 0.521 | O 65% |
| 133 | 20.39 to 20.66 | 0.15 | 0.01 | 0.436 | O 67% |
| 134 | 20.58 to 20.79 | 0.15 | 0.02 | 0.430 | O 68% |
| 135 | 20.91 to 21.42 | 0.25 | 0.03 | 0.417 | O 63% |
| 136 | 21.00 to 21.55 | 0.26 | 0.02 | 0.411 | O 63% |
| 137 | 21.61 to 22.25 | 0.31 | 0.01 | 0.392 | O 55% |
| 138 | 21.72 to 22.33 | 0.31 | 0.01 | 0.388 | O 56% |
| 139 | 22.38 to 22.75 | 0.32 | 0.01 | 0.372 | P 54% |
| 140 | 22.44 to 22.83 | 0.31 | 0.01 | 0.369 | P 55% |
| 141 | 22.90 to 22.98 | 0.32 | 0.01 | 0.361 | P 60% |
| 142 | 22.97 to 23.08 | 0.32 | 0.01 | 0.360 | P 60% |
| 143 | 23.07 to 23.20 | 0.34 | 0.00 | 0.356 | P 62% |
| 144 | 23.11 to 23.29 | 0.35 | 0.00 | 0.353 | P 62% |
| 145 | 26.49 to 27.37 | 0.24 | 0.01 | 0.260 | O 87% |
| 146 | 26.51 to 27.75 | 0.23 | 0.01 | 0.256 | O 86% |
| 147 | 27.35 to 28.78 | 0.20 | 0.01 | 0.232 | O 83% |
| 148 | 27.54 to 29.55 | 0.19 | 0.01 | 0.222 | O 82% |
| 149 | 28.87 to 29.86 | 0.16 | 0.02 | 0.205 | O 81% |
| 150 | 28.94 to 30.01 | 0.16 | 0.01 | 0.201 | O 81% |
| 151 | 30.07 to 30.75 | 0.13 | 0.02 | 0.185 | O 83% |
| 152 | 30.14 to 30.86 | 0.13 | 0.01 | 0.183 | O 83% |
| 153 | 30.89 to 31.26 | 0.10 | 0.01 | 0.174 | O 88% |
| 154 | 30.99 to 31.31 | 0.10 | 0.01 | 0.172 | O 90% |
| 155 | 31.30 to 31.45 | 0.09 | 0.00 | 0.169 | O 95% |
| 156 | 31.39 to 31.52 | 0.10 | 0.00 | 0.167 | O 97% |
| 157 | 32.51 to 33.01 | 0.17 | 0.01 | 0.148 | O 72% |
| 158 | 32.64 to 33.06 | 0.17 | 0.00 | 0.146 | O 74% |
| 159 | 32.83 to 33.51 | 0.17 | 0.01 | 0.143 | O 72% |
| 160 | 33.03 to 33.56 | 0.17 | 0.01 | 0.140 | O 73% |
| 161 | 33.14 to 33.60 | 0.16 | 0.01 | 0.138 | O 74% |
| 162 | 33.22 to 34.16 | 0.16 | 0.01 | 0.135 | O 71% |
| 163 | 33.67 to 34.23 | 0.15 | 0.01 | 0.131 | O 73% |
| 164 | 33.73 to 34.27 | 0.15 | 0.01 | 0.130 | O 72% |
| 165 | 34.24 to 34.61 | 0.14 | 0.00 | 0.124 | O 71% |
| 166 | 34.31 to 34.67 | 0.15 | 0.01 | 0.123 | O 71% |
| 167 | 34.66 to 34.80 | 0.14 | 0.00 | 0.120 | O 70% |
| 168 | 34.74 to 34.93 | 0.14 | 0.00 | 0.119 | O 70% |
| 169 | 37.59 to 37.72 | 0.13 | 0.00 | 0.088 | O 54% |
| 170 | 37.67 to 37.78 | 0.13 | 0.00 | 0.088 | O 54% |
| 171 | 37.74 to 37.82 | 0.13 | 0.01 | 0.087 | O 54% |
| 172 | 37.79 to 37.93 | 0.13 | 0.00 | 0.086 | O 54% |
| 173 | 37.91 to 38.15 | 0.12 | 0.00 | 0.085 | O 54% |
| 174 | 38.01 to 38.31 | 0.12 | 0.01 | 0.083 | O 54% |
| 175 | 38.22 to 38.40 | 0.12 | 0.00 | 0.082 | O 54% |
| 176 | 38.37 to 38.57 | 0.13 | 0.01 | 0.081 | O 54% |
| 177 | 38.42 to 38.79 | 0.13 | 0.00 | 0.080 | O 54% |
| 178 | 38.55 to 39.08 | 0.13 | 0.00 | 0.079 | O 53% |
| 179 | 38.76 to 39.49 | 0.13 | 0.00 | 0.076 | O 53% |
| 180 | 39.16 to 40.25 | 0.13 | 0.01 | 0.071 | O 53% |

#### Expansion to first order

Warming at a fixed cell builds up a thermal pressure, positive in compression, whose slope with temperature is Σ c·γᵢ/V over the modes, where c is a mode's heat capacity. Letting the cell yield turns that into α = S·Σ c·γ/V. At 300 K, Cv = 2.0546 k per atom and V = 16.831 Å³ per atom, so Cv/V = 1.6854 MPa/K.

| Direction | γ, weighted by heat capacity | Thermal pressure's slope (MPa/K) | α (10⁻⁶/K) |
| --- | --- | --- | --- |
| xx | 1.067 | 1.798 | 3.84 |
| yy | 1.326 | 2.235 | 56.76 |
| zz | 1.079 | 1.819 | 6.95 |
| yz | −0.100 | −0.168 | −2.79 |
| xz | 0.057 | 0.096 | 2.86 |
| xy | −0.114 | −0.193 | 7.28 |

The first three add up to a volume coefficient of 67.5×10⁻⁶/K, and the shears are engineering strains. The tensor's principal values are 3.0, 7.5, 57.0×10⁻⁶/K. Zero-point motion alone swells the static cell by 0.82% in volume. The heat capacity at constant pressure adds T·V·α·C·α, which is 0.0533 k per atom at 300 K.

| T (K) | γ = αBV/Cv | α along a (10⁻⁶/K) | along b | along c | α volume | Volume over the static one (%) | Cp (J/(K mol of atoms)) |
| --- | --- | --- | --- | --- | --- | --- | --- |
| 30 | 1.908 | −1.04 | 20.43 | 0.41 | 19.68 | 0.843 | 3.055 |
| 40 | 1.899 | −0.68 | 28.61 | 1.01 | 28.75 | 0.867 | 4.488 |
| 50 | 1.878 | −0.26 | 34.99 | 1.62 | 36.11 | 0.900 | 5.710 |
| 75 | 1.795 | 0.68 | 44.83 | 2.90 | 48.09 | 1.006 | 7.984 |
| 100 | 1.692 | 1.39 | 49.73 | 3.88 | 54.65 | 1.136 | 9.655 |
| 125 | 1.589 | 1.95 | 52.37 | 4.66 | 58.60 | 1.278 | 11.051 |
| 150 | 1.497 | 2.39 | 53.93 | 5.28 | 61.20 | 1.428 | 12.280 |
| 200 | 1.351 | 3.03 | 55.54 | 6.22 | 64.39 | 1.742 | 14.367 |
| 250 | 1.246 | 3.48 | 56.28 | 6.90 | 66.27 | 2.069 | 16.085 |
| 300 | 1.169 | 3.83 | 56.66 | 7.42 | 67.54 | 2.404 | 17.526 |
| 350 | 1.111 | 4.11 | 56.89 | 7.82 | 68.46 | 2.744 | 18.746 |
| 400 | 1.067 | 4.34 | 57.03 | 8.14 | 69.15 | 3.088 | 19.780 |
| 450 | 1.033 | 4.52 | 57.13 | 8.39 | 69.69 | 3.435 | 20.658 |
| 500 | 1.006 | 4.67 | 57.21 | 8.59 | 70.12 | 3.785 | 21.404 |

Under 30 K the mesh is too coarse for the few modes that count. By 600 K the strain from warming has passed 1.7% in the mean or 3% in one direction, and a theory of first order gives no value.

#### The quasi-harmonic approximation over volume

At each of these volumes the cell's shape and the atoms were relaxed in the static potential, and the phonons were calculated again. Energies are in meV per atom, the static one being measured from the static minimum.

| Change (%) | Volume (Å³/atom) | Static energy | Static pressure (GPa) | Lowest mode (THz) | Mean (THz) | Phonons' free energy at 0 K | 300 K | 600 K | 900 K | In the fit |
| --- | --- | --- | --- | --- | --- | --- | --- | --- | --- | --- |
| −3.5 | 16.242 | 2.02 | 1.134 | 0.06i | 13.728 | 85.16 | 47.78 | −45.67 | −173.44 | no |
| −2.0 | 16.495 | 0.64 | 0.621 | 0.01i | 13.665 | 84.77 | 46.73 | −47.60 | −176.29 | no |
| −1.0 | 16.663 | 0.16 | 0.301 | 0.05 | 13.623 | 84.51 | 46.00 | −48.95 | −178.29 | yes |
| 0.0 | 16.831 | 0.00 | 0.000 | 0.07 | 13.582 | 84.26 | 45.29 | −50.29 | −180.26 | yes |
| 1.0 | 17.000 | 0.15 | −0.282 | 0.06 | 13.541 | 84.00 | 44.51 | −51.75 | −182.42 | yes |
| 2.0 | 17.168 | 0.59 | −0.545 | 0.08 | 13.501 | 83.75 | 43.73 | −53.21 | −184.57 | yes |
| 3.5 | 17.420 | 1.73 | −0.903 | 0.07 | 13.445 | 83.40 | 42.59 | −55.37 | −187.77 | yes |
| 5.0 | 17.673 | 3.41 | −1.219 | 0.09 | 13.395 | 83.09 | 41.59 | −57.25 | −190.56 | yes |
| 7.0 | 18.010 | 6.37 | −1.587 | 0.07 | 13.334 | 82.71 | 40.35 | −59.60 | −194.03 | yes |
| 9.5 | 18.430 | 11.05 | −1.967 | 0.05 | 13.261 | 82.26 | 38.65 | −62.82 | −198.81 | yes |

Modes that are imaginary or under 0.1 THz are left out of the sums, and take their entropy with them. So the fit uses the longest run of volumes round the static one in which a real lowest mode keeps a third of its frequency, the share that is left out changes by under 0.05%, the cell relaxed, and the results lie on smooth curves.

The static energy is fitted by a third-order Birch–Murnaghan curve, which gives the calculated pressures within 0.01 GPa, and the phonons' free energy by a parabola, which misses it at 300 K by at most 0.082 meV per atom. Their sum F is least at the equilibrium volume. There B = V·∂²F/∂V², α = (∂s/∂V)/B with s the entropy, and Cp = Cv + T·V·B·α².

| T (K) | Volume (Å³/atom) | B (GPa) | α volume (10⁻⁶/K) | The same to first order | Cp (J/(K mol of atoms)) |
| --- | --- | --- | --- | --- | --- |
| 0 | 16.9710 | 28.8 | 0.0 | 0.0 | 0.000 |
| 50 | 16.9856 | 28.6 | 39.7 | 36.1 | 5.805 |
| 75 | 17.0055 | 28.4 | 52.4 | 48.1 | 8.067 |
| 100 | 17.0293 | 28.2 | 59.4 | 54.6 | 9.726 |
| 125 | 17.0558 | 27.9 | 63.8 | 58.6 | 11.116 |
| 150 | 17.0837 | 27.7 | 66.7 | 61.2 | 12.341 |
| 200 | 17.1424 | 27.2 | 70.6 | 64.4 | 14.427 |
| 250 | 17.2043 | 26.8 | 73.3 | 66.3 | 16.147 |
| 300 | 17.2684 | 26.3 | 75.3 | 67.5 | 17.595 |
| 350 | 17.3342 | 25.9 | 76.9 | 68.5 | 18.822 |
| 400 | 17.4018 | 25.4 | 78.3 | 69.2 | 19.864 |
| 450 | 17.4703 | 25.0 | 79.6 | 69.7 | 20.750 |
| 500 | 17.5405 | 24.6 | 80.7 | 70.1 | 21.505 |
| 600 | 17.6845 | 23.7 | 82.7 | none | 22.708 |
| 700 | 17.8330 | 22.9 | 84.4 | none | 23.614 |
| 800 | 17.9859 | 22.2 | 85.9 | none | 24.319 |
| 900 | 18.1423 | 21.4 | 87.2 | none | 24.885 |
| 1000 | 18.3018 | 20.8 | 88.2 | none | 25.351 |

#### Error bars

The first-order calculation was repeated with a supercell of 1080 atoms, a mesh of 6×4×4 and strains of ±1.0%. Its lowest mode is 0.10 THz. At 300 K the two runs give the following.

| Run | α along a (10⁻⁶/K) | along b | along c | α volume | γ = αBV/Cv | Static B (GPa) | Cp (J/(K mol of atoms)) | Entropy (J/(K mol of atoms)) |
| --- | --- | --- | --- | --- | --- | --- | --- | --- |
| Main | 3.83 | 56.66 | 7.42 | 67.54 | 1.17 | 29.18 | 17.53 | 23.47 |
| Repeated | 0.79 | 65.35 | 4.72 | 69.32 | 1.20 | 29.12 | 17.55 | 23.48 |

The fit over volume was repeated without an outer volume.

| Fit | B (GPa) | α volume (10⁻⁶/K) |
| --- | --- | --- |
| All volumes | 26.33 | 75.27 |
| Without the smallest | 26.51 | 75.40 |
| Without the largest | 27.14 | 72.89 |

| Value | Source | Arithmetic | Change |
| --- | --- | --- | --- |
| Volume expansion, first order (10⁻⁶/K) | supercell, mesh and strain | 69.32 − 67.54 | 1.78 |
| Volume expansion, first order (10⁻⁶/K) | the two theories | 75.27 − 67.54 | 7.73 |
| Volume expansion, quasi-harmonic over volume (10⁻⁶/K) | the two theories | 67.54 − 75.27 | −7.73 |
| Volume expansion, quasi-harmonic over volume (10⁻⁶/K) | the fit's range | 72.89 − 75.27 | −2.38 |
| Grüneisen parameter, αBV/Cv | supercell, mesh and strain | 1.20 − 1.17 | 0.03 |
| Grüneisen parameter, αBV/Cv | the two theories | 7.73 × 0.0173, which is BV/Cv in 10⁶ K | 0.13 |
| Cp (J/(K mol of atoms)) | supercell, mesh and strain | 17.55 − 17.53 | 0.02 |
| Cp (J/(K mol of atoms)) | the expansion's bar | 2 × 7.93/67.54 × 0.44, which is Cp − Cv | 0.10 |
| Vibrational entropy (J/(K mol of atoms)) | supercell, mesh and strain | 23.48 − 23.47 | 0.01 |
| Static bulk modulus (GPa) | supercell, mesh and strain | 29.12 − 29.18 | −0.06 |
| Bulk modulus, quasi-harmonic over volume (GPa) | the fit's range | 27.14 − 26.33 | 0.81 |

A value's bar is the root of the sum of the squares of its changes, and at least one in the last place that is printed.

### Ordering F3-1576

The ordering (P1, 60 atoms) was taken from DFT and relaxed again in the learned potential, since phonons need a structure at rest in the forces that are used. Its volume went from 16.790 to 16.874 Å³ per atom, a change of 0.5%, and the furthest that an atom moved within the cell was 0.061 Å. The conventional cell is then a = 8.515, b = 10.505 and c = 11.572 Å, with α = 83.6°, β = 84.5° and γ = 80.9°.

The force constants come from moving each of the 60 atoms of the primitive cell by ±0.02 Å along three axes, in a supercell of 2520 atoms whose shortest repeat is 37.3 Å. On a mesh of 8×6×6 wave vectors, which avoids Γ, the frequencies reach 40.20 THz and average 13.56 THz. The lowest is 0.08 THz, so none is imaginary.

The mesh's modes are spread as follows, per atom of the crystal. Each mode is divided among the elements by their shares of its kinetic energy.

| Frequency (THz) | All | P | K | Tl | O | Rb |
| --- | --- | --- | --- | --- | --- | --- |
| 0.00 to 1.34 | 0.1594 | 0.0109 | 0.0039 | 0.1116 | 0.0213 | 0.0117 |
| 1.34 to 2.68 | 0.3894 | 0.0507 | 0.0320 | 0.0803 | 0.1276 | 0.0988 |
| 2.68 to 4.02 | 0.4278 | 0.0473 | 0.1196 | 0.0070 | 0.1783 | 0.0755 |
| 4.02 to 5.36 | 0.2235 | 0.0200 | 0.0430 | 0.0009 | 0.1469 | 0.0127 |
| 5.36 to 6.70 | 0.0359 | 0.0042 | 0.0004 | 0.0001 | 0.0309 | 0.0003 |
| 6.70 to 8.04 | 0.0465 | 0.0081 | 0.0002 | 0.0000 | 0.0380 | 0.0002 |
| 8.04 to 9.38 | 0.1950 | 0.0209 | 0.0003 | 0.0000 | 0.1734 | 0.0004 |
| 9.38 to 10.72 | 0.0684 | 0.0119 | 0.0001 | 0.0000 | 0.0564 | 0.0001 |
| 10.72 to 12.06 | 0.0971 | 0.0169 | 0.0001 | 0.0000 | 0.0800 | 0.0001 |
| 12.06 to 13.40 | 0.1571 | 0.0184 | 0.0001 | 0.0000 | 0.1385 | 0.0001 |
| 13.40 to 14.74 | 0.0260 | 0.0084 | 0.0000 | 0.0000 | 0.0176 | 0.0000 |
| 14.74 to 16.08 | 0.1738 | 0.0519 | 0.0001 | 0.0000 | 0.1217 | 0.0001 |
| 16.08 to 17.42 | 0.1597 | 0.0442 | 0.0001 | 0.0000 | 0.1154 | 0.0000 |
| 17.42 to 18.76 | 0.0404 | 0.0139 | 0.0000 | 0.0000 | 0.0265 | 0.0000 |
| 20.10 to 21.44 | 0.0617 | 0.0211 | 0.0000 | 0.0000 | 0.0406 | 0.0000 |
| 21.44 to 22.78 | 0.0659 | 0.0316 | 0.0000 | 0.0000 | 0.0342 | 0.0000 |
| 22.78 to 24.12 | 0.0725 | 0.0442 | 0.0000 | 0.0000 | 0.0283 | 0.0000 |
| 25.46 to 26.81 | 0.0167 | 0.0021 | 0.0000 | 0.0000 | 0.0146 | 0.0000 |
| 26.81 to 28.15 | 0.0304 | 0.0047 | 0.0000 | 0.0000 | 0.0258 | 0.0000 |
| 28.15 to 29.49 | 0.0348 | 0.0065 | 0.0000 | 0.0000 | 0.0284 | 0.0000 |
| 29.49 to 30.83 | 0.0514 | 0.0091 | 0.0000 | 0.0000 | 0.0422 | 0.0000 |
| 30.83 to 32.17 | 0.0667 | 0.0049 | 0.0000 | 0.0000 | 0.0618 | 0.0000 |
| 32.17 to 33.51 | 0.0821 | 0.0220 | 0.0000 | 0.0000 | 0.0600 | 0.0000 |
| 33.51 to 34.85 | 0.1038 | 0.0298 | 0.0000 | 0.0000 | 0.0741 | 0.0000 |
| 34.85 to 36.19 | 0.0141 | 0.0043 | 0.0000 | 0.0000 | 0.0098 | 0.0000 |
| 36.19 to 37.53 | 0.0149 | 0.0068 | 0.0000 | 0.0000 | 0.0081 | 0.0000 |
| 37.53 to 38.87 | 0.1502 | 0.0691 | 0.0000 | 0.0000 | 0.0811 | 0.0000 |
| 38.87 to 40.21 | 0.0348 | 0.0163 | 0.0000 | 0.0000 | 0.0186 | 0.0000 |

#### Heat capacity and entropy

With x = hν/kT, a mode adds k·x²eˣ/(eˣ − 1)² to the heat capacity, k[x/(eˣ − 1) − ln(1 − e⁻ˣ)] to the entropy, and hν/2 + kT ln(1 − e⁻ˣ) to the free energy. These are averaged over the mesh, and given per atom. The mean square frequency is 325.29 THz², which corresponds to a Debye temperature of (h/k)·√(5⟨ν²⟩/3) = 1117 K.

| T (K) | Free energy (meV) | Energy (meV) | Entropy (k) | Cv (k) | Cv (J/(g K)) |
| --- | --- | --- | --- | --- | --- |
| 0 | 84.14 | 84.14 | 0.0000 | 0.0000 | 0.0000 |
| 30 | 83.99 | 84.48 | 0.1894 | 0.3742 | 0.0825 |
| 40 | 83.77 | 84.88 | 0.3213 | 0.5469 | 0.1205 |
| 50 | 83.43 | 85.41 | 0.4594 | 0.6925 | 0.1526 |
| 75 | 82.08 | 87.21 | 0.7944 | 0.9597 | 0.2115 |
| 100 | 80.03 | 89.50 | 1.0982 | 1.1539 | 0.2543 |
| 125 | 77.37 | 92.16 | 1.3735 | 1.3155 | 0.2899 |
| 150 | 74.13 | 95.15 | 1.6261 | 1.4573 | 0.3212 |
| 200 | 66.13 | 101.97 | 2.0794 | 1.6971 | 0.3741 |
| 250 | 56.29 | 109.71 | 2.4799 | 1.8929 | 0.4172 |
| 300 | 44.81 | 118.23 | 2.8398 | 2.0556 | 0.4531 |
| 350 | 31.86 | 127.39 | 3.1672 | 2.1917 | 0.4831 |
| 400 | 17.56 | 137.08 | 3.4675 | 2.3056 | 0.5082 |
| 450 | 2.01 | 147.23 | 3.7448 | 2.4006 | 0.5291 |
| 500 | −14.68 | 157.75 | 4.0019 | 2.4799 | 0.5466 |
| 600 | −51.21 | 179.67 | 4.4655 | 2.6017 | 0.5734 |
| 700 | −91.48 | 202.49 | 4.8734 | 2.6879 | 0.5924 |
| 800 | −135.07 | 225.93 | 5.2366 | 2.7503 | 0.6062 |
| 900 | −181.63 | 249.84 | 5.5633 | 2.7964 | 0.6163 |
| 1000 | −230.87 | 274.09 | 5.8598 | 2.8312 | 0.6240 |

#### Stiffness

The cell was strained by ±0.6% in each of the six Voigt directions, with shears as engineering strains, and its atoms were relaxed each time. x, y and z are the Cartesian axes in which the conventional cell's unit vectors are a = (1.000, 0.002, −0.002), b = (0.156, 0.988, −0.001), c = (0.097, 0.099, 0.990). Stresses are in GPa, and positive in tension.

| Strain | xx | yy | zz | yz | xz | xy | Energy (meV/atom) | Largest shift (Å) |
| --- | --- | --- | --- | --- | --- | --- | --- | --- |
| +xx | 0.262 | 0.153 | 0.145 | 0.017 | −0.010 | −0.023 | 0.083 | 0.022 |
| −xx | −0.267 | −0.162 | −0.146 | −0.021 | 0.011 | 0.026 | 0.087 | 0.022 |
| +yy | 0.154 | 0.206 | 0.143 | −0.005 | 0.005 | −0.031 | 0.069 | 0.020 |
| −yy | −0.161 | −0.213 | −0.147 | 0.003 | −0.006 | 0.030 | 0.070 | 0.018 |
| +zz | 0.143 | 0.141 | 0.359 | −0.032 | −0.073 | −0.004 | 0.114 | 0.021 |
| −zz | −0.148 | −0.149 | −0.374 | 0.038 | 0.078 | 0.001 | 0.117 | 0.021 |
| +yz | 0.018 | −0.005 | −0.037 | 0.106 | −0.010 | −0.034 | 0.037 | 0.012 |
| −yz | −0.020 | 0.003 | 0.033 | −0.107 | 0.011 | 0.034 | 0.037 | 0.012 |
| +xz | −0.011 | 0.005 | −0.076 | −0.011 | 0.128 | 0.022 | 0.044 | 0.011 |
| −xz | 0.010 | −0.006 | 0.074 | 0.010 | −0.128 | −0.023 | 0.044 | 0.011 |
| +xy | −0.025 | −0.032 | −0.002 | −0.035 | 0.023 | 0.082 | 0.029 | 0.016 |
| −xy | 0.024 | 0.030 | 0.002 | 0.034 | −0.022 | −0.083 | 0.030 | 0.015 |

Each column of the stiffness is the difference between two such stresses over 0.012. So C₁₁ = (0.262 − (−0.267))/0.012 = 44.1 GPa. Making the matrix symmetric and giving it the relaxed structure's symmetry changes no entry by more than 0.1 GPa.

| C (GPa) | xx | yy | zz | yz | xz | xy |
| --- | --- | --- | --- | --- | --- | --- |
| xx | 44.1 | 26.2 | 24.3 | 3.2 | −1.8 | −4.0 |
| yy | 26.2 | 34.9 | 24.2 | −0.7 | 0.9 | −5.1 |
| zz | 24.3 | 24.2 | 61.0 | −5.8 | −12.6 | −0.4 |
| yz | 3.2 | −0.7 | −5.8 | 17.7 | −1.8 | −5.7 |
| xz | −1.8 | 0.9 | −12.6 | −1.8 | 21.3 | 3.7 |
| xy | −4.0 | −5.1 | −0.4 | −5.7 | 3.7 | 13.7 |

Its least eigenvalue is 7.0 GPa, so it resists every strain. Its inverse is the compliance S, and one over the sum of S's upper left nine entries is the static bulk modulus under even pressure, 29.1 GPa.

#### Grüneisen parameters

The force constants were calculated again in each of the twelve strained cells. A mode with eigenvector e and angular frequency ω then has γᵢ = −⟨e|∂D/∂εᵢ|e⟩/(2ω²) = −∂ln ω/∂εᵢ, where D is the dynamical matrix, and its volume parameter is the mean of γ along x, y and z. The optical modes at Γ are these. Modes within 0.005 THz share their mean. No separate long-range electric term is added to the phonons, so the splitting of longitudinal from transverse optical modes is missing at Γ and rough near it.

| Mode | THz | Mostly | γ xx | γ yy | γ zz | γ volume |
| --- | --- | --- | --- | --- | --- | --- |
| 4 | 1.01 | Tl 70% | −0.21 | 3.96 | −1.20 | 0.85 |
| 5 | 1.09 | O 35% | 0.16 | 4.18 | −1.44 | 0.96 |
| 6 | 1.11 | Tl 87% | 0.45 | 2.43 | 3.57 | 2.15 |
| 7 | 1.14 | Tl 87% | 2.39 | 3.20 | 3.05 | 2.88 |
| 8 | 1.20 | Tl 79% | 0.79 | 1.67 | 1.95 | 1.47 |
| 9 | 1.24 | Tl 86% | 0.86 | 2.81 | 1.71 | 1.79 |
| 10 | 1.29 | Tl 73% | 1.84 | 2.05 | 2.00 | 1.97 |
| 11 | 1.39 | Tl 75% | 0.91 | 1.67 | 1.32 | 1.30 |
| 12 | 1.41 | Tl 81% | 1.13 | 3.53 | 1.03 | 1.90 |
| 13 | 1.48 | Tl 72% | 1.04 | 2.34 | 2.86 | 2.08 |
| 14 | 1.58 | Tl 47% | 1.80 | 1.92 | 0.50 | 1.41 |
| 15 | 1.59 | Tl 73% | 1.09 | 1.68 | 0.93 | 1.23 |
| 16 | 1.70 | Rb 32% | 1.24 | 2.49 | 0.72 | 1.48 |
| 17 | 1.73 | O 44% | 2.52 | 3.83 | 2.41 | 2.92 |
| 18 | 1.78 | Rb 39% | 0.73 | 1.51 | −0.06 | 0.72 |
| 19 | 1.80 | Rb 35% | 0.56 | 1.37 | 0.96 | 0.96 |
| 20 | 1.84 | Tl 42% | 1.51 | 2.23 | 1.43 | 1.73 |
| 21 | 1.97 | O 40% | 0.94 | 2.04 | 1.68 | 1.56 |
| 22 | 2.02 | O 36% | 1.68 | 3.11 | 1.25 | 2.01 |
| 23 | 2.13 | Rb 39% | 1.95 | 2.57 | 1.06 | 1.86 |
| 24 | 2.18 | O 39% | −0.08 | 1.95 | 0.22 | 0.70 |
| 25 | 2.19 | O 46% | 0.95 | 2.72 | 1.90 | 1.86 |
| 26 | 2.24 | O 39% | 1.27 | 2.22 | 1.90 | 1.80 |
| 27 | 2.28 | Rb 48% | 1.76 | 2.36 | 0.74 | 1.62 |
| 28 | 2.41 | O 54% | 1.91 | 2.19 | 1.74 | 1.95 |
| 29 | 2.44 | O 49% | 1.98 | 1.96 | 2.40 | 2.11 |
| 30 | 2.47 | O 47% | 1.71 | 2.34 | 0.78 | 1.61 |
| 31 | 2.56 | Rb 36% | 1.35 | 2.20 | 1.74 | 1.76 |
| 32 | 2.60 | O 39% | 1.90 | 2.31 | 2.27 | 2.16 |
| 33 | 2.69 | O 38% | 1.70 | 2.22 | 1.31 | 1.75 |
| 34 | 2.72 | O 45% | 1.90 | 2.16 | 1.12 | 1.72 |
| 35 | 2.73 | O 40% | 1.66 | 2.65 | 1.63 | 1.98 |
| 36 | 2.78 | O 31% | 2.27 | 2.21 | 1.60 | 2.03 |
| 37 | 2.86 | O 45% | 1.73 | 2.05 | 0.98 | 1.59 |
| 38 | 2.91 | O 45% | 1.88 | 1.79 | 2.08 | 1.92 |
| 39 | 2.98 | O 53% | 1.65 | 2.26 | 2.49 | 2.13 |
| 40 | 3.01 | Rb 37% | 1.76 | 1.93 | 2.05 | 1.91 |
| 41 | 3.02 | O 39% | 1.43 | 2.12 | 0.92 | 1.49 |
| 42 | 3.08 | O 36% | 1.85 | 2.72 | 1.99 | 2.19 |
| 43 | 3.17 | O 35% | 2.30 | 2.69 | 1.81 | 2.26 |
| 44 | 3.21 | K 41% | 1.52 | 1.80 | 2.75 | 2.02 |
| 45 | 3.26 | O 41% | 1.73 | 2.19 | 2.34 | 2.09 |
| 46 | 3.32 | K 47% | 3.41 | 3.32 | 1.72 | 2.82 |
| 47 | 3.35 | O 47% | 1.53 | 2.25 | 2.02 | 1.93 |
| 48 | 3.42 | O 52% | 2.32 | 2.46 | 2.28 | 2.36 |
| 49 | 3.47 | O 49% | 1.43 | 2.35 | 2.51 | 2.10 |
| 50 | 3.52 | O 38% | 1.50 | 2.13 | 1.90 | 1.85 |
| 51 | 3.59 | O 41% | 1.71 | 2.30 | 1.54 | 1.85 |
| 52 | 3.59 | O 56% | 1.35 | 2.20 | 1.52 | 1.69 |
| 53 | 3.69 | K 50% | 2.16 | 2.56 | 1.43 | 2.05 |
| 54 | 3.73 | O 46% | 1.75 | 2.05 | 1.48 | 1.76 |
| 55 | 3.75 | O 45% | 1.12 | 2.04 | 2.06 | 1.74 |
| 56 | 3.81 | K 41% | 1.83 | 2.00 | 1.84 | 1.89 |
| 57 | 3.85 | O 50% | 1.85 | 1.92 | 2.77 | 2.18 |
| 58 | 3.92 | O 53% | 1.56 | 1.83 | 1.41 | 1.60 |
| 59 | 3.99 | O 43% | 2.27 | 2.00 | 1.64 | 1.97 |
| 60 | 4.05 | O 55% | 1.97 | 2.29 | 0.58 | 1.61 |
| 61 | 4.13 | K 48% | 1.95 | 1.73 | 1.62 | 1.77 |
| 62 | 4.25 | O 61% | 1.29 | 1.85 | 1.32 | 1.49 |
| 63 | 4.31 | O 48% | 1.15 | 1.81 | 1.66 | 1.54 |
| 64 | 4.39 | O 70% | 1.15 | 1.90 | 0.86 | 1.30 |
| 65 | 4.42 | O 69% | 1.53 | 1.81 | 1.20 | 1.51 |
| 66 | 4.45 | O 70% | 0.81 | 1.89 | 1.42 | 1.37 |
| 67 | 4.59 | O 76% | 0.84 | 1.81 | 0.75 | 1.13 |
| 68 | 4.64 | O 66% | 1.49 | 1.60 | 1.32 | 1.47 |
| 69 | 4.71 | O 78% | 0.88 | 1.80 | 1.04 | 1.24 |
| 70 | 4.84 | O 74% | 0.98 | 1.65 | 1.16 | 1.26 |
| 71 | 4.92 | O 79% | 0.92 | 1.76 | 0.75 | 1.15 |
| 72 | 5.08 | O 82% | 0.97 | 1.87 | 0.93 | 1.26 |
| 73 | 6.16 | O 88% | 1.42 | 0.55 | 2.55 | 1.51 |
| 74 | 6.29 | O 87% | 1.43 | 0.59 | 2.49 | 1.51 |
| 75 | 7.60 | O 81% | 0.59 | 0.25 | 1.06 | 0.63 |
| 76 | 7.61 | O 81% | 0.68 | 0.22 | 1.13 | 0.67 |
| 77 | 7.67 | O 81% | 0.60 | 0.29 | 0.96 | 0.62 |
| 78 | 7.71 | O 80% | 0.60 | 0.24 | 0.93 | 0.59 |
| 79 | 8.27 | O 95% | 0.14 | 0.37 | 0.46 | 0.32 |
| 80 | 8.37 | O 94% | 0.36 | 0.34 | 0.30 | 0.34 |
| 81 | 8.57 | O 90% | 0.48 | 0.39 | 0.54 | 0.47 |
| 82 | 8.58 | O 90% | 0.39 | 0.53 | 0.61 | 0.51 |
| 83 | 8.62 | O 87% | 0.45 | 0.40 | 0.66 | 0.50 |
| 84 | 8.67 | O 85% | 0.43 | 0.30 | 0.74 | 0.49 |
| 85 | 8.77 | O 85% | 0.39 | 0.35 | 0.65 | 0.46 |
| 86 | 8.78 | O 85% | 0.36 | 0.33 | 0.64 | 0.44 |
| 87 | 9.07 | O 89% | 0.16 | 0.27 | 0.19 | 0.21 |
| 88 | 9.14 | O 89% | 0.19 | 0.38 | 0.31 | 0.29 |
| 89 | 9.17 | O 89% | 0.23 | 0.35 | 0.32 | 0.30 |
| 90 | 9.22 | O 88% | 0.28 | 0.35 | 0.32 | 0.32 |
| 91 | 10.42 | O 81% | 0.21 | 0.21 | 0.30 | 0.24 |
| 92 | 10.49 | O 81% | 0.24 | 0.19 | 0.31 | 0.25 |
| 93 | 10.51 | O 80% | 0.25 | 0.23 | 0.40 | 0.29 |
| 94 | 10.57 | O 81% | 0.27 | 0.24 | 0.35 | 0.29 |
| 95 | 11.37 | O 77% | 0.35 | 0.05 | 0.65 | 0.35 |
| 96 | 11.40 | O 77% | 0.47 | 0.01 | 0.70 | 0.39 |
| 97 | 11.72 | O 88% | 0.60 | 0.17 | 0.86 | 0.54 |
| 98 | 11.80 | O 87% | 0.54 | 0.22 | 0.78 | 0.52 |
| 99 | 12.26 | O 86% | 0.56 | 0.14 | 0.89 | 0.53 |
| 100 | 12.30 | O 86% | 0.54 | 0.15 | 0.79 | 0.49 |
| 101 | 12.39 | O 87% | 0.52 | 0.18 | 0.77 | 0.49 |
| 102 | 12.42 | O 87% | 0.65 | 0.22 | 0.81 | 0.56 |
| 103 | 13.12 | O 90% | −0.17 | 0.19 | −0.41 | −0.13 |
| 104 | 13.19 | O 89% | −0.10 | 0.13 | −0.28 | −0.08 |
| 105 | 13.27 | O 89% | 0.22 | 0.08 | 0.30 | 0.20 |
| 106 | 13.30 | O 89% | 0.24 | 0.06 | 0.28 | 0.19 |
| 107 | 13.34 | O 89% | 0.19 | 0.09 | 0.30 | 0.19 |
| 108 | 13.37 | O 90% | 0.20 | 0.09 | 0.25 | 0.18 |
| 109 | 14.70 | O 69% | 0.07 | 0.02 | 0.14 | 0.08 |
| 110 | 14.72 | O 67% | 0.10 | 0.00 | 0.22 | 0.10 |
| 111 | 14.78 | O 78% | −0.06 | 0.11 | −0.09 | −0.01 |
| 112 | 14.87 | O 73% | 0.06 | 0.06 | 0.11 | 0.08 |
| 113 | 14.95 | O 74% | 0.05 | 0.08 | 0.08 | 0.07 |
| 114 | 14.99 | O 68% | 0.13 | 0.05 | 0.17 | 0.11 |
| 115 | 15.02 | O 60% | 0.25 | 0.04 | 0.48 | 0.26 |
| 116 | 15.11 | O 62% | 0.28 | 0.09 | 0.48 | 0.28 |
| 117 | 15.24 | O 69% | −0.01 | 0.07 | 0.04 | 0.03 |
| 118 | 15.33 | O 70% | 0.04 | 0.05 | 0.07 | 0.06 |
| 119 | 15.38 | O 69% | 0.05 | 0.06 | 0.11 | 0.07 |
| 120 | 15.40 | O 69% | 0.03 | 0.08 | 0.06 | 0.06 |
| 121 | 16.54 | O 73% | −0.07 | 0.21 | 0.02 | 0.05 |
| 122 | 16.62 | O 70% | 0.03 | 0.12 | 0.07 | 0.07 |
| 123 | 16.67 | O 73% | 0.03 | 0.12 | 0.13 | 0.10 |
| 124 | 16.70 | O 71% | 0.05 | 0.09 | 0.13 | 0.09 |
| 125 | 16.71 | O 71% | 0.08 | 0.11 | 0.14 | 0.11 |
| 126 | 16.76 | O 69% | 0.09 | 0.12 | 0.18 | 0.13 |
| 127 | 16.97 | O 74% | −0.05 | 0.14 | −0.08 | 0.00 |
| 128 | 17.06 | O 74% | −0.03 | 0.12 | −0.01 | 0.03 |
| 129 | 17.18 | O 75% | −0.02 | 0.11 | −0.01 | 0.03 |
| 130 | 17.24 | O 74% | −0.01 | 0.13 | 0.02 | 0.05 |
| 131 | 18.06 | O 66% | 0.14 | 0.07 | 0.40 | 0.20 |
| 132 | 18.14 | O 66% | 0.16 | 0.06 | 0.40 | 0.20 |
| 133 | 20.34 | O 67% | −0.02 | 0.22 | 0.20 | 0.13 |
| 134 | 20.61 | O 70% | 0.03 | 0.19 | 0.25 | 0.15 |
| 135 | 21.39 | O 58% | 0.22 | 0.10 | 0.53 | 0.29 |
| 136 | 21.50 | O 59% | 0.26 | 0.16 | 0.51 | 0.31 |
| 137 | 21.63 | O 59% | 0.23 | 0.13 | 0.49 | 0.28 |
| 138 | 21.75 | O 60% | 0.25 | 0.19 | 0.48 | 0.31 |
| 139 | 22.78 | P 60% | 0.29 | 0.09 | 0.58 | 0.32 |
| 140 | 22.79 | P 61% | 0.24 | 0.12 | 0.57 | 0.31 |
| 141 | 22.89 | P 58% | 0.31 | 0.12 | 0.55 | 0.33 |
| 142 | 22.97 | P 57% | 0.29 | 0.14 | 0.64 | 0.35 |
| 143 | 23.05 | P 62% | 0.32 | 0.11 | 0.58 | 0.33 |
| 144 | 23.18 | P 58% | 0.33 | 0.16 | 0.54 | 0.34 |
| 145 | 26.45 | O 88% | 0.31 | 0.05 | 0.41 | 0.26 |
| 146 | 26.56 | O 88% | 0.28 | 0.04 | 0.40 | 0.24 |
| 147 | 28.57 | O 82% | 0.21 | 0.02 | 0.33 | 0.19 |
| 148 | 28.71 | O 82% | 0.23 | 0.01 | 0.36 | 0.20 |
| 149 | 28.96 | O 81% | 0.23 | 0.05 | 0.26 | 0.18 |
| 150 | 29.09 | O 81% | 0.25 | 0.04 | 0.29 | 0.19 |
| 151 | 30.76 | O 86% | 0.10 | 0.01 | 0.21 | 0.11 |
| 152 | 30.79 | O 85% | 0.10 | 0.02 | 0.23 | 0.12 |
| 153 | 30.91 | O 86% | 0.14 | −0.01 | 0.22 | 0.12 |
| 154 | 30.96 | O 86% | 0.10 | 0.00 | 0.23 | 0.11 |
| 155 | 31.34 | O 95% | 0.13 | 0.02 | 0.18 | 0.11 |
| 156 | 31.37 | O 96% | 0.13 | 0.01 | 0.17 | 0.11 |
| 157 | 32.64 | O 71% | 0.13 | 0.13 | 0.20 | 0.16 |
| 158 | 32.74 | O 71% | 0.16 | 0.16 | 0.21 | 0.18 |
| 159 | 33.04 | O 75% | 0.15 | 0.15 | 0.16 | 0.15 |
| 160 | 33.15 | O 75% | 0.15 | 0.15 | 0.17 | 0.16 |
| 161 | 33.22 | O 74% | 0.15 | 0.16 | 0.19 | 0.17 |
| 162 | 33.28 | O 74% | 0.15 | 0.16 | 0.20 | 0.17 |
| 163 | 34.15 | O 72% | 0.13 | 0.14 | 0.16 | 0.14 |
| 164 | 34.27 | O 72% | 0.13 | 0.14 | 0.17 | 0.15 |
| 165 | 34.31 | O 72% | 0.13 | 0.15 | 0.18 | 0.15 |
| 166 | 34.35 | O 72% | 0.15 | 0.15 | 0.17 | 0.16 |
| 167 | 34.76 | O 70% | 0.12 | 0.13 | 0.17 | 0.14 |
| 168 | 34.89 | O 70% | 0.12 | 0.17 | 0.15 | 0.15 |
| 169 | 37.44 | O 54% | 0.13 | 0.09 | 0.10 | 0.11 |
| 170 | 37.65 | O 54% | 0.14 | 0.19 | 0.11 | 0.15 |
| 171 | 37.70 | O 54% | 0.13 | 0.16 | 0.13 | 0.14 |
| 172 | 37.79 | O 54% | 0.18 | 0.13 | 0.01 | 0.10 |
| 173 | 38.03 | O 54% | 0.11 | 0.14 | 0.09 | 0.11 |
| 174 | 38.10 | O 54% | 0.12 | 0.16 | 0.05 | 0.11 |
| 175 | 38.33 | O 54% | 0.15 | 0.16 | 0.07 | 0.13 |
| 176 | 38.50 | O 54% | 0.11 | 0.15 | 0.07 | 0.11 |
| 177 | 38.55 | O 54% | 0.11 | 0.16 | 0.11 | 0.12 |
| 178 | 38.76 | O 54% | 0.16 | 0.17 | 0.09 | 0.14 |
| 179 | 38.88 | O 54% | 0.14 | 0.18 | 0.11 | 0.14 |
| 180 | 39.31 | O 53% | 0.14 | 0.15 | 0.10 | 0.13 |

Over the whole mesh, with the branches numbered by frequency at each wave vector:

| Branch | Range (THz) | Mean γ | Its standard deviation | Heat capacity at 300 K (k) | Mostly |
| --- | --- | --- | --- | --- | --- |
| 1 | 0.08 to 0.96 | 0.43 | 1.12 | 0.992 | Tl 52% |
| 2 | 0.12 to 1.00 | 1.38 | 0.96 | 0.999 | Tl 60% |
| 3 | 0.35 to 1.06 | 1.52 | 0.55 | 0.998 | Tl 68% |
| 4 | 0.95 to 1.11 | 1.62 | 0.51 | 0.998 | Tl 72% |
| 5 | 1.01 to 1.17 | 1.88 | 0.39 | 0.997 | Tl 79% |
| 6 | 1.07 to 1.20 | 1.91 | 0.39 | 0.997 | Tl 80% |
| 7 | 1.14 to 1.25 | 1.69 | 0.42 | 0.997 | Tl 77% |
| 8 | 1.19 to 1.30 | 1.64 | 0.46 | 0.997 | Tl 74% |
| 9 | 1.23 to 1.35 | 1.64 | 0.44 | 0.996 | Tl 70% |
| 10 | 1.26 to 1.42 | 1.55 | 0.39 | 0.996 | Tl 64% |
| 11 | 1.33 to 1.44 | 1.73 | 0.34 | 0.996 | Tl 68% |
| 12 | 1.38 to 1.52 | 1.76 | 0.27 | 0.996 | Tl 62% |
| 13 | 1.43 to 1.60 | 1.68 | 0.29 | 0.995 | Tl 49% |
| 14 | 1.51 to 1.65 | 1.41 | 0.23 | 0.995 | Tl 51% |
| 15 | 1.56 to 1.69 | 1.50 | 0.27 | 0.994 | Tl 39% |
| 16 | 1.62 to 1.76 | 1.60 | 0.34 | 0.994 | Tl 29% |
| 17 | 1.67 to 1.83 | 1.58 | 0.26 | 0.993 | O 30% |
| 18 | 1.74 to 1.89 | 1.46 | 0.32 | 0.993 | Rb 32% |
| 19 | 1.77 to 1.93 | 1.39 | 0.30 | 0.993 | Rb 32% |
| 20 | 1.84 to 1.99 | 1.42 | 0.26 | 0.992 | O 33% |
| 21 | 1.90 to 2.04 | 1.52 | 0.26 | 0.992 | O 33% |
| 22 | 1.95 to 2.14 | 1.64 | 0.29 | 0.991 | O 35% |
| 23 | 1.99 to 2.17 | 1.66 | 0.24 | 0.991 | O 35% |
| 24 | 2.09 to 2.25 | 1.63 | 0.33 | 0.990 | O 37% |
| 25 | 2.14 to 2.27 | 1.68 | 0.29 | 0.990 | O 40% |
| 26 | 2.22 to 2.33 | 1.78 | 0.25 | 0.989 | O 40% |
| 27 | 2.26 to 2.38 | 1.74 | 0.26 | 0.989 | O 41% |
| 28 | 2.32 to 2.43 | 1.69 | 0.27 | 0.988 | O 41% |
| 29 | 2.35 to 2.49 | 1.76 | 0.23 | 0.987 | O 43% |
| 30 | 2.40 to 2.56 | 1.73 | 0.22 | 0.987 | O 42% |
| 31 | 2.45 to 2.62 | 1.68 | 0.17 | 0.986 | O 43% |
| 32 | 2.53 to 2.68 | 1.75 | 0.23 | 0.986 | O 44% |
| 33 | 2.59 to 2.71 | 1.77 | 0.19 | 0.985 | O 43% |
| 34 | 2.64 to 2.75 | 1.79 | 0.23 | 0.985 | O 41% |
| 35 | 2.71 to 2.84 | 1.87 | 0.19 | 0.984 | O 41% |
| 36 | 2.74 to 2.88 | 1.86 | 0.19 | 0.983 | O 40% |
| 37 | 2.81 to 2.95 | 1.90 | 0.24 | 0.982 | O 39% |
| 38 | 2.86 to 3.01 | 2.00 | 0.20 | 0.982 | O 39% |
| 39 | 2.90 to 3.06 | 2.06 | 0.24 | 0.981 | O 40% |
| 40 | 2.96 to 3.10 | 1.94 | 0.21 | 0.981 | O 42% |
| 41 | 3.00 to 3.16 | 1.94 | 0.18 | 0.980 | O 40% |
| 42 | 3.08 to 3.22 | 1.99 | 0.22 | 0.979 | O 39% |
| 43 | 3.17 to 3.25 | 2.04 | 0.17 | 0.978 | O 41% |
| 44 | 3.21 to 3.30 | 2.06 | 0.19 | 0.978 | O 42% |
| 45 | 3.25 to 3.35 | 2.06 | 0.18 | 0.977 | O 43% |
| 46 | 3.29 to 3.40 | 2.03 | 0.20 | 0.977 | O 44% |
| 47 | 3.34 to 3.44 | 2.07 | 0.20 | 0.976 | O 42% |
| 48 | 3.38 to 3.48 | 2.16 | 0.19 | 0.975 | O 42% |
| 49 | 3.45 to 3.53 | 2.06 | 0.17 | 0.975 | O 43% |
| 50 | 3.49 to 3.57 | 2.10 | 0.21 | 0.974 | O 41% |
| 51 | 3.55 to 3.61 | 2.13 | 0.21 | 0.973 | O 38% |
| 52 | 3.59 to 3.67 | 1.99 | 0.22 | 0.972 | O 39% |
| 53 | 3.63 to 3.72 | 1.99 | 0.20 | 0.972 | O 39% |
| 54 | 3.68 to 3.76 | 1.92 | 0.22 | 0.971 | O 39% |
| 55 | 3.72 to 3.82 | 1.94 | 0.20 | 0.970 | O 42% |
| 56 | 3.78 to 3.87 | 1.80 | 0.21 | 0.969 | O 46% |
| 57 | 3.84 to 3.93 | 1.93 | 0.24 | 0.968 | O 44% |
| 58 | 3.87 to 4.02 | 1.71 | 0.21 | 0.967 | O 48% |
| 59 | 3.94 to 4.07 | 1.64 | 0.20 | 0.966 | O 51% |
| 60 | 3.99 to 4.16 | 1.58 | 0.16 | 0.965 | O 50% |
| 61 | 4.10 to 4.25 | 1.42 | 0.19 | 0.964 | O 56% |
| 62 | 4.17 to 4.30 | 1.38 | 0.24 | 0.963 | O 60% |
| 63 | 4.24 to 4.39 | 1.38 | 0.14 | 0.961 | O 61% |
| 64 | 4.29 to 4.44 | 1.46 | 0.17 | 0.960 | O 61% |
| 65 | 4.37 to 4.52 | 1.50 | 0.15 | 0.959 | O 60% |
| 66 | 4.46 to 4.58 | 1.34 | 0.17 | 0.958 | O 69% |
| 67 | 4.51 to 4.66 | 1.37 | 0.15 | 0.956 | O 68% |
| 68 | 4.61 to 4.76 | 1.27 | 0.12 | 0.955 | O 71% |
| 69 | 4.68 to 4.88 | 1.33 | 0.14 | 0.953 | O 69% |
| 70 | 4.79 to 4.97 | 1.18 | 0.11 | 0.951 | O 75% |
| 71 | 4.92 to 5.05 | 1.11 | 0.07 | 0.949 | O 78% |
| 72 | 5.08 to 5.16 | 1.16 | 0.09 | 0.946 | O 83% |
| 73 | 6.17 to 6.47 | 1.38 | 0.11 | 0.919 | O 87% |
| 74 | 6.27 to 6.56 | 1.38 | 0.10 | 0.916 | O 86% |
| 75 | 6.61 to 7.54 | 0.84 | 0.17 | 0.901 | O 82% |
| 76 | 6.75 to 7.63 | 0.85 | 0.15 | 0.898 | O 82% |
| 77 | 7.61 to 8.25 | 0.50 | 0.08 | 0.875 | O 83% |
| 78 | 7.67 to 8.35 | 0.50 | 0.09 | 0.871 | O 83% |
| 79 | 8.27 to 8.41 | 0.31 | 0.03 | 0.864 | O 92% |
| 80 | 8.35 to 8.47 | 0.34 | 0.02 | 0.862 | O 93% |
| 81 | 8.47 to 8.56 | 0.44 | 0.05 | 0.859 | O 89% |
| 82 | 8.50 to 8.60 | 0.46 | 0.05 | 0.857 | O 89% |
| 83 | 8.55 to 8.63 | 0.47 | 0.03 | 0.856 | O 88% |
| 84 | 8.59 to 8.67 | 0.48 | 0.04 | 0.855 | O 88% |
| 85 | 8.64 to 8.79 | 0.48 | 0.04 | 0.854 | O 88% |
| 86 | 8.67 to 8.89 | 0.47 | 0.06 | 0.851 | O 87% |
| 87 | 8.73 to 9.07 | 0.43 | 0.09 | 0.848 | O 89% |
| 88 | 8.79 to 9.16 | 0.40 | 0.09 | 0.845 | O 90% |
| 89 | 9.16 to 9.80 | 0.23 | 0.05 | 0.830 | O 85% |
| 90 | 9.24 to 9.84 | 0.25 | 0.03 | 0.826 | O 85% |
| 91 | 9.95 to 10.42 | 0.24 | 0.01 | 0.806 | O 82% |
| 92 | 10.01 to 10.49 | 0.27 | 0.01 | 0.802 | O 82% |
| 93 | 10.50 to 11.01 | 0.28 | 0.01 | 0.786 | O 80% |
| 94 | 10.56 to 11.04 | 0.29 | 0.01 | 0.784 | O 80% |
| 95 | 11.14 to 11.40 | 0.35 | 0.02 | 0.768 | O 78% |
| 96 | 11.15 to 11.47 | 0.35 | 0.02 | 0.766 | O 77% |
| 97 | 11.73 to 11.79 | 0.54 | 0.01 | 0.751 | O 87% |
| 98 | 11.81 to 11.98 | 0.53 | 0.01 | 0.745 | O 88% |
| 99 | 11.96 to 12.25 | 0.54 | 0.01 | 0.740 | O 87% |
| 100 | 12.08 to 12.36 | 0.54 | 0.02 | 0.734 | O 88% |
| 101 | 12.33 to 12.97 | 0.48 | 0.04 | 0.719 | O 86% |
| 102 | 12.42 to 13.02 | 0.49 | 0.05 | 0.715 | O 86% |
| 103 | 13.06 to 13.15 | 0.06 | 0.20 | 0.702 | O 88% |
| 104 | 13.13 to 13.20 | 0.06 | 0.14 | 0.700 | O 89% |
| 105 | 13.18 to 13.29 | 0.16 | 0.06 | 0.697 | O 89% |
| 106 | 13.21 to 13.33 | 0.15 | 0.05 | 0.696 | O 89% |
| 107 | 13.26 to 13.38 | 0.17 | 0.08 | 0.694 | O 89% |
| 108 | 13.32 to 13.39 | 0.13 | 0.06 | 0.693 | O 90% |
| 109 | 14.54 to 14.75 | 0.06 | 0.02 | 0.646 | O 68% |
| 110 | 14.65 to 14.82 | 0.05 | 0.03 | 0.642 | O 70% |
| 111 | 14.69 to 14.90 | 0.05 | 0.03 | 0.639 | O 70% |
| 112 | 14.83 to 15.01 | 0.07 | 0.04 | 0.636 | O 70% |
| 113 | 14.89 to 15.03 | 0.09 | 0.03 | 0.634 | O 71% |
| 114 | 14.95 to 15.10 | 0.11 | 0.05 | 0.632 | O 69% |
| 115 | 15.01 to 15.18 | 0.14 | 0.06 | 0.629 | O 67% |
| 116 | 15.06 to 15.25 | 0.13 | 0.06 | 0.627 | O 68% |
| 117 | 15.12 to 15.30 | 0.10 | 0.05 | 0.625 | O 70% |
| 118 | 15.17 to 15.36 | 0.09 | 0.05 | 0.622 | O 71% |
| 119 | 15.24 to 15.73 | 0.09 | 0.05 | 0.618 | O 72% |
| 120 | 15.34 to 16.08 | 0.12 | 0.06 | 0.612 | O 71% |
| 121 | 16.48 to 16.63 | −0.01 | 0.03 | 0.575 | O 77% |
| 122 | 16.62 to 16.72 | 0.02 | 0.04 | 0.571 | O 76% |
| 123 | 16.65 to 16.83 | 0.06 | 0.04 | 0.569 | O 72% |
| 124 | 16.69 to 16.88 | 0.09 | 0.03 | 0.566 | O 70% |
| 125 | 16.71 to 16.97 | 0.07 | 0.04 | 0.564 | O 71% |
| 126 | 16.76 to 17.04 | 0.09 | 0.03 | 0.561 | O 70% |
| 127 | 16.94 to 17.17 | 0.07 | 0.05 | 0.558 | O 72% |
| 128 | 17.04 to 17.38 | 0.09 | 0.05 | 0.554 | O 71% |
| 129 | 17.09 to 17.53 | 0.10 | 0.07 | 0.550 | O 71% |
| 130 | 17.21 to 17.63 | 0.10 | 0.06 | 0.546 | O 70% |
| 131 | 17.66 to 18.17 | 0.19 | 0.01 | 0.525 | O 66% |
| 132 | 17.73 to 18.34 | 0.18 | 0.01 | 0.520 | O 65% |
| 133 | 20.35 to 20.61 | 0.15 | 0.02 | 0.437 | O 67% |
| 134 | 20.62 to 20.84 | 0.18 | 0.02 | 0.429 | O 68% |
| 135 | 20.86 to 21.38 | 0.25 | 0.03 | 0.419 | O 63% |
| 136 | 21.02 to 21.56 | 0.26 | 0.02 | 0.411 | O 63% |
| 137 | 21.58 to 22.24 | 0.31 | 0.01 | 0.393 | O 55% |
| 138 | 21.74 to 22.33 | 0.32 | 0.01 | 0.388 | O 55% |
| 139 | 22.39 to 22.77 | 0.33 | 0.01 | 0.372 | P 54% |
| 140 | 22.47 to 22.83 | 0.33 | 0.01 | 0.369 | P 55% |
| 141 | 22.87 to 22.94 | 0.32 | 0.01 | 0.363 | P 62% |
| 142 | 22.97 to 23.09 | 0.34 | 0.01 | 0.359 | P 61% |
| 143 | 23.05 to 23.13 | 0.34 | 0.00 | 0.357 | P 62% |
| 144 | 23.18 to 23.32 | 0.35 | 0.00 | 0.352 | P 60% |
| 145 | 26.43 to 27.29 | 0.24 | 0.01 | 0.261 | O 87% |
| 146 | 26.54 to 27.76 | 0.23 | 0.01 | 0.255 | O 86% |
| 147 | 27.42 to 28.76 | 0.21 | 0.01 | 0.232 | O 83% |
| 148 | 27.56 to 29.48 | 0.20 | 0.01 | 0.223 | O 82% |
| 149 | 28.86 to 29.92 | 0.17 | 0.01 | 0.204 | O 81% |
| 150 | 29.00 to 30.05 | 0.16 | 0.01 | 0.200 | O 81% |
| 151 | 30.02 to 30.74 | 0.13 | 0.01 | 0.186 | O 83% |
| 152 | 30.08 to 30.81 | 0.14 | 0.01 | 0.184 | O 83% |
| 153 | 30.83 to 31.20 | 0.10 | 0.01 | 0.175 | O 88% |
| 154 | 30.93 to 31.33 | 0.11 | 0.01 | 0.172 | O 90% |
| 155 | 31.30 to 31.40 | 0.11 | 0.01 | 0.169 | O 95% |
| 156 | 31.38 to 31.55 | 0.11 | 0.00 | 0.167 | O 97% |
| 157 | 32.52 to 32.92 | 0.17 | 0.01 | 0.149 | O 73% |
| 158 | 32.68 to 33.04 | 0.16 | 0.01 | 0.145 | O 74% |
| 159 | 32.87 to 33.45 | 0.16 | 0.01 | 0.142 | O 72% |
| 160 | 33.08 to 33.56 | 0.16 | 0.01 | 0.139 | O 73% |
| 161 | 33.21 to 33.66 | 0.16 | 0.01 | 0.138 | O 74% |
| 162 | 33.30 to 34.14 | 0.16 | 0.01 | 0.134 | O 71% |
| 163 | 33.69 to 34.24 | 0.15 | 0.01 | 0.130 | O 73% |
| 164 | 33.78 to 34.32 | 0.16 | 0.01 | 0.129 | O 72% |
| 165 | 34.29 to 34.61 | 0.15 | 0.00 | 0.124 | O 71% |
| 166 | 34.36 to 34.69 | 0.15 | 0.00 | 0.122 | O 71% |
| 167 | 34.70 to 34.83 | 0.14 | 0.00 | 0.120 | O 70% |
| 168 | 34.79 to 34.96 | 0.15 | 0.00 | 0.118 | O 70% |
| 169 | 37.40 to 37.54 | 0.11 | 0.00 | 0.090 | O 54% |
| 170 | 37.64 to 37.67 | 0.14 | 0.00 | 0.088 | O 54% |
| 171 | 37.68 to 37.82 | 0.14 | 0.00 | 0.087 | O 54% |
| 172 | 37.79 to 37.99 | 0.12 | 0.00 | 0.086 | O 54% |
| 173 | 37.96 to 38.14 | 0.11 | 0.01 | 0.085 | O 54% |
| 174 | 38.07 to 38.29 | 0.11 | 0.01 | 0.084 | O 54% |
| 175 | 38.27 to 38.39 | 0.12 | 0.00 | 0.082 | O 54% |
| 176 | 38.35 to 38.55 | 0.12 | 0.01 | 0.081 | O 54% |
| 177 | 38.46 to 38.76 | 0.13 | 0.00 | 0.080 | O 54% |
| 178 | 38.62 to 39.04 | 0.13 | 0.00 | 0.078 | O 54% |
| 179 | 38.80 to 39.46 | 0.13 | 0.01 | 0.076 | O 53% |
| 180 | 39.25 to 40.20 | 0.13 | 0.00 | 0.071 | O 53% |

#### Expansion to first order

Warming at a fixed cell builds up a thermal pressure, positive in compression, whose slope with temperature is Σ c·γᵢ/V over the modes, where c is a mode's heat capacity. Letting the cell yield turns that into α = S·Σ c·γ/V. At 300 K, Cv = 2.0556 k per atom and V = 16.874 Å³ per atom, so Cv/V = 1.6819 MPa/K.

| Direction | γ, weighted by heat capacity | Thermal pressure's slope (MPa/K) | α (10⁻⁶/K) |
| --- | --- | --- | --- |
| xx | 0.959 | 1.612 | −1.63 |
| yy | 1.312 | 2.206 | 60.71 |
| zz | 1.025 | 1.725 | 5.99 |
| yz | −0.140 | −0.236 | −6.21 |
| xz | 0.114 | 0.191 | 8.35 |
| xy | −0.103 | −0.174 | 4.89 |

The first three add up to a volume coefficient of 65.1×10⁻⁶/K, and the shears are engineering strains. The tensor's principal values are −3.7, 7.8, 61.0×10⁻⁶/K. Zero-point motion alone swells the static cell by 0.80% in volume. The heat capacity at constant pressure adds T·V·α·C·α, which is 0.0527 k per atom at 300 K.

| T (K) | γ = αBV/Cv | α along a (10⁻⁶/K) | along b | along c | α volume | Volume over the static one (%) | Cp (J/(K mol of atoms)) |
| --- | --- | --- | --- | --- | --- | --- | --- |
| 30 | 1.801 | −3.89 | 22.71 | 0.45 | 18.95 | 0.817 | 3.116 |
| 40 | 1.804 | −4.20 | 31.42 | 0.83 | 27.73 | 0.841 | 4.559 |
| 50 | 1.791 | −4.24 | 38.10 | 1.27 | 34.87 | 0.872 | 5.781 |
| 75 | 1.721 | −3.95 | 48.19 | 2.32 | 46.42 | 0.976 | 8.040 |
| 100 | 1.625 | −3.54 | 53.11 | 3.22 | 52.71 | 1.100 | 9.696 |
| 125 | 1.528 | −3.16 | 55.74 | 3.96 | 56.49 | 1.237 | 11.082 |
| 150 | 1.440 | −2.83 | 57.27 | 4.57 | 58.98 | 1.382 | 12.303 |
| 200 | 1.300 | −2.33 | 58.85 | 5.50 | 62.03 | 1.685 | 14.381 |
| 250 | 1.200 | −1.95 | 59.58 | 6.18 | 63.85 | 2.000 | 16.093 |
| 300 | 1.126 | −1.64 | 59.95 | 6.70 | 65.07 | 2.322 | 17.530 |
| 350 | 1.071 | −1.38 | 60.16 | 7.11 | 65.96 | 2.650 | 18.746 |
| 400 | 1.028 | −1.18 | 60.30 | 7.42 | 66.64 | 2.982 | 19.777 |
| 450 | 0.995 | −1.00 | 60.39 | 7.67 | 67.16 | 3.316 | 20.652 |
| 500 | 0.969 | −0.86 | 60.46 | 7.87 | 67.58 | 3.653 | 21.396 |

Under 30 K the mesh is too coarse for the few modes that count. By 600 K the strain from warming has passed 1.7% in the mean or 3% in one direction, and a theory of first order gives no value.

#### The quasi-harmonic approximation over volume

At each of these volumes the cell's shape and the atoms were relaxed in the static potential, and the phonons were calculated again. Energies are in meV per atom, the static one being measured from the static minimum.

| Change (%) | Volume (Å³/atom) | Static energy | Static pressure (GPa) | Lowest mode (THz) | Mean (THz) | Phonons' free energy at 0 K | 300 K | 600 K | 900 K | In the fit |
| --- | --- | --- | --- | --- | --- | --- | --- | --- | --- | --- |
| −3.5 | 16.283 | 2.02 | 1.137 | 0.06 | 13.708 | 85.04 | 47.32 | −46.54 | −174.75 | yes |
| −2.0 | 16.536 | 0.64 | 0.621 | 0.09 | 13.644 | 84.64 | 46.24 | −48.55 | −177.71 | yes |
| −1.0 | 16.705 | 0.16 | 0.301 | 0.08 | 13.603 | 84.39 | 45.54 | −49.86 | −179.64 | yes |
| 0.0 | 16.874 | 0.00 | 0.000 | 0.09 | 13.563 | 84.14 | 44.81 | −51.22 | −181.64 | yes |
| 1.0 | 17.043 | 0.15 | −0.281 | 0.10 | 13.524 | 83.90 | 44.09 | −52.57 | −183.64 | yes |
| 2.0 | 17.211 | 0.59 | −0.544 | 0.10 | 13.485 | 83.65 | 43.31 | −54.03 | −185.80 | yes |
| 3.5 | 17.464 | 1.73 | −0.903 | 0.00i | 13.430 | 83.32 | 42.25 | −56.02 | −188.74 | no |
| 5.0 | 17.717 | 3.41 | −1.219 | 0.09 | 13.380 | 83.00 | 41.22 | −57.98 | −191.64 | no |
| 7.0 | 18.055 | 6.38 | −1.587 | 0.09 | 13.316 | 82.60 | 39.80 | −60.67 | −195.62 | no |
| 9.5 | 18.477 | 11.10 | −1.982 | 0.06 | 13.247 | 82.18 | 38.28 | −63.53 | −199.86 | no |

Modes that are imaginary or under 0.1 THz are left out of the sums, and take their entropy with them. So the fit uses the longest run of volumes round the static one in which a real lowest mode keeps a third of its frequency, the share that is left out changes by under 0.05%, the cell relaxed, and the results lie on smooth curves.

The static energy is fitted by a third-order Birch–Murnaghan curve, which gives the calculated pressures within 0.01 GPa, and the phonons' free energy by a parabola, which misses it at 300 K by at most 0.017 meV per atom. Their sum F is least at the equilibrium volume. There B = V·∂²F/∂V², α = (∂s/∂V)/B with s the entropy, and Cp = Cv + T·V·B·α².

| T (K) | Volume (Å³/atom) | B (GPa) | α volume (10⁻⁶/K) | The same to first order | Cp (J/(K mol of atoms)) |
| --- | --- | --- | --- | --- | --- |
| 0 | 17.0113 | 28.4 | 0.0 | 0.0 | 0.000 |
| 50 | 17.0261 | 28.0 | 39.9 | 34.9 | 5.866 |
| 75 | 17.0463 | 27.7 | 53.0 | 46.4 | 8.115 |
| 100 | 17.0707 | 27.3 | 60.7 | 52.7 | 9.764 |
| 125 | 17.0976 | 27.0 | 65.8 | 56.5 | 11.148 |
| 150 | 17.1268 | 26.6 | 69.7 | 59.0 | 12.372 |
| 200 | 17.1892 | 25.8 | 75.8 | 62.0 | 14.468 |

By 250 K the least free energy has left the volumes in the fit, and no value is given.

#### Error bars

The first-order calculation was repeated with a supercell of 1080 atoms, a mesh of 6×4×4 and strains of ±1.0%. Its lowest mode is 0.22i THz. At 300 K the two runs give the following.

| Run | α along a (10⁻⁶/K) | along b | along c | α volume | γ = αBV/Cv | Static B (GPa) | Cp (J/(K mol of atoms)) | Entropy (J/(K mol of atoms)) |
| --- | --- | --- | --- | --- | --- | --- | --- | --- |
| Main | −1.64 | 59.95 | 6.70 | 65.07 | 1.13 | 29.11 | 17.53 | 23.61 |
| Repeated | −2.15 | 64.27 | 3.97 | 66.04 | 1.14 | 29.04 | 17.54 | 23.62 |

The route over volume ends at 200 K, so the two theories' difference there is carried to 300 K in proportion to the temperature.

| Value | Source | Arithmetic | Change |
| --- | --- | --- | --- |
| Volume expansion, first order (10⁻⁶/K) | supercell, mesh and strain | 66.04 − 65.07 | 0.97 |
| Volume expansion, first order (10⁻⁶/K) | the two theories | (75.81 − 62.03) × 300/200 | 20.67 |
| Grüneisen parameter, αBV/Cv | supercell, mesh and strain | 1.14 − 1.13 | 0.01 |
| Grüneisen parameter, αBV/Cv | the two theories | 20.67 × 0.0173, which is BV/Cv in 10⁶ K | 0.36 |
| Cp (J/(K mol of atoms)) | supercell, mesh and strain | 17.54 − 17.53 | 0.01 |
| Cp (J/(K mol of atoms)) | the expansion's bar | 2 × 20.69/72.40 × 0.44, which is Cp − Cv; 72.40 is the sum of the principal expansions without their signs | 0.25 |
| Vibrational entropy (J/(K mol of atoms)) | supercell, mesh and strain | 23.62 − 23.61 | 0.01 |
| Static bulk modulus (GPa) | supercell, mesh and strain | 29.04 − 29.11 | −0.07 |

A value's bar is the root of the sum of the squares of its changes, and at least one in the last place that is printed.

### The polymorph's values

| At 300 K | Value | Error bar | The bar covers | Spread among orderings |
| --- | --- | --- | --- | --- |
| Volume expansion, first order (10⁻⁶/K) | 66.8 | ±9.3 | supercell, mesh and strain; the two theories | 2.8 |
| Grüneisen parameter, αBV/Cv | 1.14 | ±0.16 | supercell, mesh and strain; the two theories | 0.03 |
| Cp (J/(K mol of atoms)) | 17.51 | ±0.12 | supercell, mesh and strain; the expansion's bar | 0.02 |
| Vibrational entropy (J/(K mol of atoms)) | 23.59 | ±0.01 | supercell, mesh and strain | 0.04 |
| Static bulk modulus (GPa) | 28.7 | ±0.1 | supercell, mesh and strain | 0.4 |
| Cp (J/(g K)) | 0.464 | ±0.003 | supercell, mesh and strain; the expansion's bar | 0.000 |
| Debye temperature of the hot limit, from the mean square frequency (K) | 1118 | not calculated | nothing | 0 |

The linear expansion of ordering F3-880 at 300 K, to first order and in 10⁻⁶/K, is:

| Run | Along a | Along b | Along c | Least principal value | Middle | Greatest |
| --- | --- | --- | --- | --- | --- | --- |
| Main | 4.0 | 55.7 | 6.6 | 2.3 | 6.3 | 55.7 |
| Repeated with other settings | 1.4 | 57.8 | 7.5 | −0.1 | 6.9 | 57.8 |

As a test, six supercells were drawn from the harmonic phonons' own distribution of displacements, with zero-point motion. This is the rms force that the harmonic constants miss in them, as a share of the whole, at the first of 100, 300 and 600 K where it passes 40%. The test's supercell is smaller than the phonons', and has harmonic constants of its own. A large share need not shift an element's mean frequency much.

| T (K) | All atoms of ordering F3-880 | P | K | Tl | O | Rb |
| --- | --- | --- | --- | --- | --- | --- |
| 300 | 27% | 23% | 50% | 41% | 30% | 40% |

| T (K) | All atoms of ordering F3-243 | P | Tl | O | Rb | K |
| --- | --- | --- | --- | --- | --- | --- |
| 300 | 26% | 22% | 37% | 29% | 39% | 47% |
| 600 | 41% | 31% | 56% | 47% | 51% | 62% |

| T (K) | All atoms of ordering F3-1 | O | P | K | Rb | Tl |
| --- | --- | --- | --- | --- | --- | --- |
| 300 | 26% | 29% | 22% | 40% | 42% | 41% |

| T (K) | All atoms of ordering F3-1576 | P | K | Tl | O | Rb |
| --- | --- | --- | --- | --- | --- | --- |
| 300 | 26% | 22% | 42% | 37% | 29% | 36% |

Each error bar is the weighted mean of the orderings' own. No bar covers anharmonicity beyond the quasi-harmonic level or the functional's error. With the force constants interpolated between the supercell's own wave vectors, ordering F3-880 has imaginary modes down to 0.14i THz, which are left out of any sum that meets them. At q = (−1/14, 1/14, −1/14) in the conventional cell's reciprocal axes, interpolation gives 0.13i THz, and a supercell that holds that wave vector gives 0.20 THz. So that mode is an artefact of the interpolation. With the force constants interpolated between the supercell's own wave vectors, ordering F3-243 has imaginary modes down to 0.13i THz, which are left out of any sum that meets them. At q = (−1/13, 1/13, −1/13) in the conventional cell's reciprocal axes, interpolation gives 0.13i THz, and a supercell that holds that wave vector gives 0.21 THz. So that mode is an artefact of the interpolation. For K in ordering F3-880 50% of the rms force isn't harmonic at 300 K, so that element's motion is rough from there. In ordering F3-243 41% of the rms force at 600 K isn't harmonic, so its values at that temperature and above are rough. For K in ordering F3-243 47% of the rms force isn't harmonic at 300 K, so that element's motion is rough from there. For Rb in ordering F3-1 42% of the rms force isn't harmonic at 300 K, so that element's motion is rough from there. For K in ordering F3-1576 42% of the rms force isn't harmonic at 300 K, so that element's motion is rough from there. No separate long-range electric term is added to the phonons, so the splitting of longitudinal from transverse optical modes is missing at Γ and rough near it. Values above room temperature assume that the phase survives.

## Thermal conductivity of the lattice of polymorph F3

The phonons here are calculated in the learned interatomic potential that was used for the structure search.

Phonons carry heat in two ways. Each mode travels as a particle until it is scattered, which gives κ = Σ c·v·v·τ/V from its heat capacity c, group velocity v and lifetime τ. Where branches lie closer together than their widths, heat also passes between them like a wave. That second part, the coherence, comes from the terms of the Green–Kubo formula that join two different branches at one wave vector, each weighted by a Lorentzian of their difference in frequency with the sum of their widths. It is negligible in simple crystals, but its share grows with temperature, and it can dominate in large or soft cells. Both need the modes' widths, and so the cubic part of the energy.

Polymorph F3 is an ensemble of orderings. The values are for ordering F3-880 (P1, 60 atoms), ordering F3-243 (P1, 60 atoms), ordering F3-1 (P1, 60 atoms) and ordering F3-1576 (P1, 60 atoms), which stand for 50%, 35%, 8% and 7% of its weight at 300 K, each for itself and for any uncalculated orderings that are assigned to it. Its values are their averages with those weights, scaled to add up to one, at every temperature, and a spread is their weighted standard deviation. Each is a periodic ordering, so disorder within a crystal isn't included.

### Ordering F3-880

The structure (60 atoms in the primitive cell) is at rest in the potential, and its harmonic constants come from a supercell of 2520 atoms.

#### How anharmonic it is

Six supercells were drawn at each temperature from the harmonic phonons' own distribution of displacements, with zero-point motion and without modes under 0.3 THz. The measure is the rms of the force that the harmonic constants miss, over the rms of the whole force. The test's supercell is smaller than the phonons', and has harmonic constants of its own. Perturbation theory is taken here to be rough where that passes 0.4.

| T (K) | All atoms | P | K | Tl | O | Rb |
| --- | --- | --- | --- | --- | --- | --- |
| 100 | 0.189 | 0.179 | 0.253 | 0.221 | 0.197 | 0.247 |
| 300 | 0.272 | 0.227 | 0.503 | 0.413 | 0.302 | 0.402 |
| 600 | 0.372 | 0.282 | 0.620 | 0.549 | 0.425 | 0.534 |

#### Third-order force constants

Each atom of the primitive cell was moved by ±0.03 Å along each axis, together with each atom within 5.57 Å of it, in a supercell of 120 atoms. That took 93,024 supercells. From the force F on a third atom, Φ = −[F(+,+) − F(+,−) − F(−,+) + F(−,−)]/(4h²), where h is the step. The constants were kept for the 58,002 ordered sets of three atoms, the first in the primitive cell, that all lie within that range of one another. They should not depend on the order of the three, and averaging over the orders changed them by 0.25%. They should also sum to zero over any one atom, since moving the whole crystal costs nothing. The cut-off breaks that rule slightly, and restoring it changed them by 0.21%.

#### Widths

A mode decays into two others, or merges with one, at a rate given by the golden rule, and its width is that rate over 2π. The sum runs over a mesh of 60 wave vectors, of which 31 are distinct, with tetrahedra for the conservation of energy. Natural isotopes add a width that doesn't depend on temperature. Widths here are full widths in THz, and a lifetime is τ = 1/(2π × width). These are the optical modes at Γ. The rule fails for a mode that is wider than its frequency, and overstates the isotopes' width in a flat branch. No separate long-range electric term is added to the phonons, so the splitting of longitudinal from transverse optical modes is missing at Γ and rough near it.

| Mode | THz | Width at 100 K | 300 K | 600 K | From isotopes | Lifetime at 300 K (ps) |
| --- | --- | --- | --- | --- | --- | --- |
| 4 | 1.05 | 0.0190 | 0.0621 | 0.1253 | 0.0000 | 2.56 |
| 5 | 1.06 | 0.0254 | 0.0828 | 0.1670 | 0.0000 | 1.92 |
| 6 | 1.11 | 0.0254 | 0.0831 | 0.1676 | 0.0001 | 1.91 |
| 7 | 1.17 | 0.0193 | 0.0631 | 0.1274 | 0.0001 | 2.52 |
| 8 | 1.22 | 0.0184 | 0.0603 | 0.1217 | 0.0001 | 2.64 |
| 9 | 1.26 | 0.0180 | 0.0591 | 0.1193 | 0.0001 | 2.69 |
| 10 | 1.29 | 0.0193 | 0.0633 | 0.1279 | 0.0001 | 2.51 |
| 11 | 1.35 | 0.0166 | 0.0549 | 0.1110 | 0.0001 | 2.90 |
| 12 | 1.44 | 0.0240 | 0.0794 | 0.1605 | 0.0001 | 2.00 |
| 13 | 1.47 | 0.0198 | 0.0655 | 0.1324 | 0.0001 | 2.43 |
| 14 | 1.51 | 0.0206 | 0.0683 | 0.1382 | 0.0000 | 2.33 |
| 15 | 1.59 | 0.0162 | 0.0539 | 0.1089 | 0.0001 | 2.95 |
| 16 | 1.71 | 0.0289 | 0.0964 | 0.1950 | 0.0001 | 1.65 |
| 17 | 1.73 | 0.0332 | 0.1103 | 0.2233 | 0.0001 | 1.44 |
| 18 | 1.86 | 0.0419 | 0.1385 | 0.2802 | 0.0003 | 1.15 |
| 19 | 1.87 | 0.0363 | 0.1203 | 0.2432 | 0.0003 | 1.32 |
| 20 | 1.92 | 0.0471 | 0.1551 | 0.3135 | 0.0002 | 1.02 |
| 21 | 1.92 | 0.0312 | 0.1034 | 0.2092 | 0.0002 | 1.54 |
| 22 | 2.03 | 0.0394 | 0.1302 | 0.2633 | 0.0003 | 1.22 |
| 23 | 2.08 | 0.0392 | 0.1294 | 0.2616 | 0.0003 | 1.23 |
| 24 | 2.12 | 0.0368 | 0.1194 | 0.2411 | 0.0001 | 1.33 |
| 25 | 2.17 | 0.0410 | 0.1362 | 0.2757 | 0.0003 | 1.17 |
| 26 | 2.20 | 0.0364 | 0.1185 | 0.2393 | 0.0002 | 1.34 |
| 27 | 2.25 | 0.0380 | 0.1235 | 0.2496 | 0.0002 | 1.29 |
| 28 | 2.34 | 0.0474 | 0.1529 | 0.3086 | 0.0002 | 1.04 |
| 29 | 2.39 | 0.0517 | 0.1638 | 0.3297 | 0.0004 | 0.970 |
| 30 | 2.42 | 0.0422 | 0.1356 | 0.2736 | 0.0002 | 1.17 |
| 31 | 2.49 | 0.0505 | 0.1610 | 0.3246 | 0.0002 | 0.987 |
| 32 | 2.50 | 0.0450 | 0.1432 | 0.2888 | 0.0002 | 1.11 |
| 33 | 2.60 | 0.0457 | 0.1453 | 0.2931 | 0.0005 | 1.09 |
| 34 | 2.68 | 0.0511 | 0.1609 | 0.3241 | 0.0002 | 0.988 |
| 35 | 2.70 | 0.0428 | 0.1372 | 0.2767 | 0.0003 | 1.16 |
| 36 | 2.75 | 0.0400 | 0.1283 | 0.2590 | 0.0001 | 1.24 |
| 37 | 2.81 | 0.0509 | 0.1595 | 0.3208 | 0.0002 | 0.997 |
| 38 | 2.86 | 0.0502 | 0.1576 | 0.3173 | 0.0003 | 1.01 |
| 39 | 2.90 | 0.0691 | 0.2137 | 0.4295 | 0.0003 | 0.744 |
| 40 | 2.92 | 0.0374 | 0.1189 | 0.2399 | 0.0004 | 1.33 |
| 41 | 3.04 | 0.0731 | 0.2265 | 0.4555 | 0.0003 | 0.702 |
| 42 | 3.07 | 0.0485 | 0.1511 | 0.3041 | 0.0005 | 1.05 |
| 43 | 3.18 | 0.0679 | 0.2094 | 0.4211 | 0.0002 | 0.759 |
| 44 | 3.23 | 0.0563 | 0.1734 | 0.3487 | 0.0002 | 0.917 |
| 45 | 3.27 | 0.0646 | 0.1965 | 0.3946 | 0.0004 | 0.808 |
| 46 | 3.28 | 0.0653 | 0.2015 | 0.4050 | 0.0004 | 0.788 |
| 47 | 3.36 | 0.0742 | 0.2275 | 0.4577 | 0.0009 | 0.697 |
| 48 | 3.40 | 0.0722 | 0.2243 | 0.4526 | 0.0009 | 0.707 |
| 49 | 3.52 | 0.0559 | 0.1753 | 0.3537 | 0.0015 | 0.900 |
| 50 | 3.58 | 0.0725 | 0.2230 | 0.4494 | 0.0010 | 0.710 |
| 51 | 3.61 | 0.0599 | 0.1844 | 0.3715 | 0.0014 | 0.856 |
| 52 | 3.68 | 0.0621 | 0.1919 | 0.3863 | 0.0026 | 0.819 |
| 53 | 3.72 | 0.0718 | 0.2225 | 0.4484 | 0.0048 | 0.700 |
| 54 | 3.74 | 0.0660 | 0.2065 | 0.4168 | 0.0011 | 0.767 |
| 55 | 3.75 | 0.0712 | 0.2214 | 0.4467 | 0.0028 | 0.710 |
| 56 | 3.83 | 0.0753 | 0.2345 | 0.4733 | 0.0015 | 0.675 |
| 57 | 3.92 | 0.0752 | 0.2339 | 0.4721 | 0.0014 | 0.676 |
| 58 | 4.00 | 0.0646 | 0.2098 | 0.4261 | 0.0014 | 0.754 |
| 59 | 4.07 | 0.0678 | 0.2102 | 0.4250 | 0.0008 | 0.754 |
| 60 | 4.19 | 0.0792 | 0.2446 | 0.4957 | 0.0006 | 0.649 |
| 61 | 4.21 | 0.0753 | 0.2304 | 0.4644 | 0.0016 | 0.686 |
| 62 | 4.25 | 0.0795 | 0.2504 | 0.5068 | 0.0014 | 0.632 |
| 63 | 4.36 | 0.1011 | 0.3046 | 0.6125 | 0.0018 | 0.519 |
| 64 | 4.40 | 0.0897 | 0.2790 | 0.5637 | 0.0006 | 0.569 |
| 65 | 4.42 | 0.0773 | 0.2394 | 0.4848 | 0.0010 | 0.662 |
| 66 | 4.47 | 0.0812 | 0.2501 | 0.5069 | 0.0011 | 0.634 |
| 67 | 4.59 | 0.0925 | 0.2831 | 0.5724 | 0.0005 | 0.561 |
| 68 | 4.63 | 0.0916 | 0.2797 | 0.5655 | 0.0010 | 0.567 |
| 69 | 4.79 | 0.0986 | 0.3043 | 0.6157 | 0.0005 | 0.522 |
| 70 | 4.82 | 0.1118 | 0.3403 | 0.6869 | 0.0006 | 0.467 |
| 71 | 4.89 | 0.1148 | 0.3508 | 0.7078 | 0.0003 | 0.453 |
| 72 | 5.00 | 0.1122 | 0.3462 | 0.6988 | 0.0011 | 0.458 |
| 73 | 6.23 | 0.1265 | 0.3669 | 0.7374 | 0.0000 | 0.434 |
| 74 | 6.32 | 0.1173 | 0.3372 | 0.6767 | 0.0003 | 0.472 |
| 75 | 7.62 | 0.0862 | 0.2454 | 0.4980 | 0.0000 | 0.648 |
| 76 | 7.63 | 0.1127 | 0.3077 | 0.6189 | 0.0000 | 0.517 |
| 77 | 7.69 | 0.0893 | 0.2481 | 0.5009 | 0.0000 | 0.642 |
| 78 | 7.73 | 0.0753 | 0.2192 | 0.4473 | 0.0001 | 0.726 |
| 79 | 8.25 | 0.0632 | 0.1793 | 0.3651 | 0.0002 | 0.887 |
| 80 | 8.36 | 0.0920 | 0.2462 | 0.4958 | 0.0037 | 0.637 |
| 81 | 8.55 | 0.0832 | 0.2258 | 0.4549 | 0.0022 | 0.698 |
| 82 | 8.57 | 0.0826 | 0.2159 | 0.4313 | 0.0015 | 0.732 |
| 83 | 8.60 | 0.0606 | 0.1699 | 0.3437 | 0.0031 | 0.920 |
| 84 | 8.71 | 0.0542 | 0.1493 | 0.3006 | 0.0012 | 1.06 |
| 85 | 8.74 | 0.0546 | 0.1499 | 0.3017 | 0.0010 | 1.06 |
| 86 | 8.85 | 0.0575 | 0.1590 | 0.3201 | 0.0009 | 0.995 |
| 87 | 9.05 | 0.0503 | 0.1448 | 0.2956 | 0.0004 | 1.10 |
| 88 | 9.09 | 0.0429 | 0.1260 | 0.2592 | 0.0001 | 1.26 |
| 89 | 9.17 | 0.0528 | 0.1491 | 0.3032 | 0.0000 | 1.07 |
| 90 | 9.18 | 0.0557 | 0.1600 | 0.3272 | 0.0001 | 0.994 |
| 91 | 10.40 | 0.0332 | 0.1100 | 0.2325 | 0.0003 | 1.44 |
| 92 | 10.44 | 0.0362 | 0.1143 | 0.2406 | 0.0001 | 1.39 |
| 93 | 10.56 | 0.0449 | 0.1332 | 0.2747 | 0.0001 | 1.19 |
| 94 | 10.57 | 0.0390 | 0.1184 | 0.2472 | 0.0002 | 1.34 |
| 95 | 11.38 | 0.0429 | 0.1112 | 0.2256 | 0.0013 | 1.42 |
| 96 | 11.43 | 0.0434 | 0.1148 | 0.2321 | 0.0017 | 1.37 |
| 97 | 11.76 | 0.0568 | 0.1475 | 0.2968 | 0.0000 | 1.08 |
| 98 | 11.84 | 0.0571 | 0.1456 | 0.2921 | 0.0001 | 1.09 |
| 99 | 12.20 | 0.0554 | 0.1512 | 0.3068 | 0.0010 | 1.05 |
| 100 | 12.31 | 0.0536 | 0.1477 | 0.3024 | 0.0005 | 1.07 |
| 101 | 12.41 | 0.0502 | 0.1383 | 0.2831 | 0.0002 | 1.15 |
| 102 | 12.49 | 0.0494 | 0.1353 | 0.2774 | 0.0005 | 1.17 |
| 103 | 13.10 | 0.0771 | 0.2115 | 0.4265 | 0.0018 | 0.746 |
| 104 | 13.19 | 0.0804 | 0.2109 | 0.4218 | 0.0075 | 0.729 |
| 105 | 13.25 | 0.0624 | 0.1572 | 0.3154 | 0.0023 | 0.998 |
| 106 | 13.28 | 0.0461 | 0.1265 | 0.2635 | 0.0027 | 1.23 |
| 107 | 13.35 | 0.0457 | 0.1259 | 0.2618 | 0.0024 | 1.24 |
| 108 | 13.39 | 0.0471 | 0.1265 | 0.2609 | 0.0057 | 1.20 |
| 109 | 14.71 | 0.0217 | 0.0609 | 0.1254 | 0.0010 | 2.57 |
| 110 | 14.72 | 0.0206 | 0.0554 | 0.1141 | 0.0010 | 2.82 |
| 111 | 14.77 | 0.0217 | 0.0599 | 0.1231 | 0.0008 | 2.62 |
| 112 | 14.86 | 0.0237 | 0.0653 | 0.1351 | 0.0026 | 2.34 |
| 113 | 14.95 | 0.0215 | 0.0564 | 0.1164 | 0.0015 | 2.75 |
| 114 | 14.97 | 0.0252 | 0.0638 | 0.1306 | 0.0022 | 2.41 |
| 115 | 15.02 | 0.0306 | 0.0792 | 0.1663 | 0.0010 | 1.98 |
| 116 | 15.11 | 0.0321 | 0.0858 | 0.1824 | 0.0012 | 1.83 |
| 117 | 15.25 | 0.0334 | 0.0839 | 0.1693 | 0.0021 | 1.85 |
| 118 | 15.31 | 0.0327 | 0.0819 | 0.1645 | 0.0006 | 1.93 |
| 119 | 15.35 | 0.0342 | 0.0838 | 0.1681 | 0.0009 | 1.88 |
| 120 | 15.44 | 0.0299 | 0.0788 | 0.1613 | 0.0012 | 1.99 |
| 121 | 16.53 | 0.0566 | 0.1551 | 0.3309 | 0.0033 | 1.00 |
| 122 | 16.55 | 0.0903 | 0.2197 | 0.4509 | 0.0015 | 0.720 |
| 123 | 16.59 | 0.0665 | 0.1748 | 0.3674 | 0.0024 | 0.898 |
| 124 | 16.70 | 0.0713 | 0.1706 | 0.3508 | 0.0009 | 0.928 |
| 125 | 16.74 | 0.0778 | 0.1893 | 0.3872 | 0.0018 | 0.833 |
| 126 | 16.77 | 0.0515 | 0.1229 | 0.2552 | 0.0012 | 1.28 |
| 127 | 16.93 | 0.0500 | 0.1490 | 0.3135 | 0.0014 | 1.06 |
| 128 | 17.05 | 0.0482 | 0.1398 | 0.2943 | 0.0058 | 1.09 |
| 129 | 17.16 | 0.0464 | 0.1480 | 0.3172 | 0.0019 | 1.06 |
| 130 | 17.20 | 0.0499 | 0.1567 | 0.3367 | 0.0014 | 1.01 |
| 131 | 18.06 | 0.0676 | 0.1514 | 0.3079 | 0.0020 | 1.04 |
| 132 | 18.14 | 0.0656 | 0.1539 | 0.3165 | 0.0011 | 1.03 |
| 133 | 20.32 | 0.1270 | 0.2925 | 0.5847 | 0.0000 | 0.544 |
| 134 | 20.57 | 0.1229 | 0.2692 | 0.5244 | 0.0000 | 0.591 |
| 135 | 21.38 | 0.1517 | 0.2920 | 0.5551 | 0.0005 | 0.544 |
| 136 | 21.51 | 0.1379 | 0.2662 | 0.5098 | 0.0003 | 0.597 |
| 137 | 21.64 | 0.1261 | 0.2506 | 0.4857 | 0.0003 | 0.634 |
| 138 | 21.75 | 0.1162 | 0.2276 | 0.4396 | 0.0007 | 0.697 |
| 139 | 22.76 | 0.0481 | 0.1115 | 0.2293 | 0.0007 | 1.42 |
| 140 | 22.86 | 0.0618 | 0.1316 | 0.2623 | 0.0002 | 1.21 |
| 141 | 22.92 | 0.1055 | 0.1900 | 0.3574 | 0.0086 | 0.801 |
| 142 | 22.98 | 0.0577 | 0.1201 | 0.2383 | 0.0082 | 1.24 |
| 143 | 23.04 | 0.0872 | 0.1707 | 0.3323 | 0.0012 | 0.926 |
| 144 | 23.17 | 0.0457 | 0.0986 | 0.1973 | 0.0000 | 1.61 |
| 145 | 26.48 | 0.2990 | 0.5359 | 0.9986 | 0.0002 | 0.297 |
| 146 | 26.55 | 0.2818 | 0.5341 | 1.0127 | 0.0014 | 0.297 |
| 147 | 28.60 | 0.0807 | 0.1834 | 0.3614 | 0.0037 | 0.851 |
| 148 | 28.72 | 0.0997 | 0.2168 | 0.4227 | 0.0025 | 0.726 |
| 149 | 28.92 | 0.1143 | 0.2436 | 0.4765 | 0.0022 | 0.647 |
| 150 | 29.10 | 0.1075 | 0.2584 | 0.5224 | 0.0041 | 0.606 |
| 151 | 30.78 | 0.1997 | 0.3198 | 0.5542 | 0.0008 | 0.496 |
| 152 | 30.86 | 0.1507 | 0.2528 | 0.4442 | 0.0020 | 0.625 |
| 153 | 30.90 | 0.1758 | 0.2948 | 0.5176 | 0.0044 | 0.532 |
| 154 | 30.96 | 0.1605 | 0.2685 | 0.4711 | 0.0130 | 0.566 |
| 155 | 31.29 | 0.1493 | 0.2622 | 0.4638 | 0.0152 | 0.574 |
| 156 | 31.37 | 0.1552 | 0.2629 | 0.4601 | 0.0098 | 0.584 |
| 157 | 32.64 | 0.0440 | 0.0756 | 0.1341 | 0.0098 | 1.86 |
| 158 | 32.76 | 0.0448 | 0.0746 | 0.1308 | 0.0031 | 2.05 |
| 159 | 33.05 | 0.0755 | 0.1053 | 0.1746 | 0.0073 | 1.41 |
| 160 | 33.16 | 0.0727 | 0.0978 | 0.1592 | 0.0042 | 1.56 |
| 161 | 33.26 | 0.0551 | 0.0799 | 0.1346 | 0.0060 | 1.85 |
| 162 | 33.30 | 0.0631 | 0.0865 | 0.1420 | 0.0085 | 1.67 |
| 163 | 34.15 | 0.0547 | 0.0933 | 0.1672 | 0.0044 | 1.63 |
| 164 | 34.27 | 0.0569 | 0.0919 | 0.1615 | 0.0007 | 1.72 |
| 165 | 34.32 | 0.0511 | 0.0953 | 0.1768 | 0.0004 | 1.66 |
| 166 | 34.37 | 0.0505 | 0.0872 | 0.1573 | 0.0053 | 1.72 |
| 167 | 34.76 | 0.0428 | 0.0802 | 0.1483 | 0.0239 | 1.53 |
| 168 | 34.90 | 0.0561 | 0.1023 | 0.1875 | 0.0245 | 1.26 |
| 169 | 37.52 | 0.0940 | 0.1486 | 0.2512 | 0.0469 | 0.814 |
| 170 | 37.61 | 0.0850 | 0.1290 | 0.2151 | 0.0000 | 1.23 |
| 171 | 37.71 | 0.0753 | 0.1160 | 0.1941 | 0.0011 | 1.36 |
| 172 | 37.79 | 0.0930 | 0.1324 | 0.2148 | 0.0334 | 0.960 |
| 173 | 38.07 | 0.0860 | 0.1220 | 0.1973 | 0.0133 | 1.18 |
| 174 | 38.08 | 0.0846 | 0.1205 | 0.1955 | 0.0141 | 1.18 |
| 175 | 38.32 | 0.0617 | 0.0910 | 0.1495 | 0.0061 | 1.64 |
| 176 | 38.41 | 0.0683 | 0.1048 | 0.1750 | 0.0099 | 1.39 |
| 177 | 38.54 | 0.0500 | 0.0738 | 0.1213 | 0.0092 | 1.92 |
| 178 | 38.68 | 0.0516 | 0.0752 | 0.1229 | 0.0011 | 2.09 |
| 179 | 38.93 | 0.0586 | 0.0861 | 0.1412 | 0.0108 | 1.64 |
| 180 | 39.35 | 0.0981 | 0.1355 | 0.2159 | 0.0011 | 1.17 |

Over the whole mesh at 300 K, with the branches numbered by frequency and the means weighted by heat capacity:

| Branch | Mean THz | Heat capacity (kJ/(m³ K)) | Mean speed (km/s) | Mean width (THz) | Particle conductivity (mW/(m K)) |
| --- | --- | --- | --- | --- | --- |
| 1 | 0.69 | 13.4 | 1.349 | 0.0335 | 80.5 |
| 2 | 0.84 | 13.4 | 1.129 | 0.0332 | 58.2 |
| 3 | 0.98 | 13.4 | 0.635 | 0.0483 | 26.1 |
| 4 | 1.05 | 13.6 | 0.417 | 0.0548 | 3.9 |
| 5 | 1.11 | 13.6 | 0.235 | 0.0549 | 0.9 |
| 6 | 1.15 | 13.6 | 0.313 | 0.0586 | 1.5 |
| 7 | 1.19 | 13.6 | 0.244 | 0.0590 | 1.0 |
| 8 | 1.23 | 13.6 | 0.227 | 0.0604 | 0.7 |
| 9 | 1.29 | 13.6 | 0.251 | 0.0612 | 0.9 |
| 10 | 1.34 | 13.6 | 0.270 | 0.0670 | 1.1 |
| 11 | 1.39 | 13.6 | 0.243 | 0.0663 | 0.8 |
| 12 | 1.45 | 13.6 | 0.287 | 0.0709 | 1.0 |
| 13 | 1.52 | 13.6 | 0.307 | 0.0698 | 1.3 |
| 14 | 1.58 | 13.6 | 0.333 | 0.0779 | 1.3 |
| 15 | 1.64 | 13.6 | 0.280 | 0.0889 | 0.9 |
| 16 | 1.70 | 13.6 | 0.347 | 0.0941 | 1.1 |
| 17 | 1.76 | 13.6 | 0.282 | 0.1001 | 0.8 |
| 18 | 1.81 | 13.6 | 0.303 | 0.1046 | 0.8 |
| 19 | 1.87 | 13.6 | 0.280 | 0.1082 | 0.8 |
| 20 | 1.92 | 13.6 | 0.294 | 0.1132 | 0.7 |
| 21 | 1.98 | 13.5 | 0.298 | 0.1105 | 0.8 |
| 22 | 2.03 | 13.5 | 0.374 | 0.1195 | 1.0 |
| 23 | 2.10 | 13.5 | 0.370 | 0.1218 | 1.0 |
| 24 | 2.15 | 13.5 | 0.285 | 0.1307 | 0.7 |
| 25 | 2.19 | 13.5 | 0.326 | 0.1434 | 0.6 |
| 26 | 2.25 | 13.5 | 0.310 | 0.1422 | 0.6 |
| 27 | 2.29 | 13.5 | 0.339 | 0.1467 | 0.7 |
| 28 | 2.34 | 13.5 | 0.353 | 0.1524 | 0.8 |
| 29 | 2.39 | 13.5 | 0.334 | 0.1533 | 0.7 |
| 30 | 2.44 | 13.5 | 0.335 | 0.1538 | 0.7 |
| 31 | 2.50 | 13.5 | 0.307 | 0.1493 | 0.6 |
| 32 | 2.54 | 13.5 | 0.314 | 0.1554 | 0.6 |
| 33 | 2.59 | 13.5 | 0.272 | 0.1459 | 0.5 |
| 34 | 2.65 | 13.5 | 0.315 | 0.1476 | 0.6 |
| 35 | 2.70 | 13.5 | 0.311 | 0.1502 | 0.6 |
| 36 | 2.77 | 13.4 | 0.340 | 0.1533 | 0.8 |
| 37 | 2.83 | 13.4 | 0.395 | 0.1589 | 0.9 |
| 38 | 2.88 | 13.4 | 0.312 | 0.1613 | 0.5 |
| 39 | 2.94 | 13.4 | 0.399 | 0.1615 | 1.0 |
| 40 | 3.01 | 13.4 | 0.339 | 0.1704 | 0.6 |
| 41 | 3.07 | 13.4 | 0.324 | 0.1756 | 0.5 |
| 42 | 3.14 | 13.4 | 0.294 | 0.1831 | 0.4 |
| 43 | 3.20 | 13.4 | 0.257 | 0.1829 | 0.3 |
| 44 | 3.26 | 13.4 | 0.270 | 0.1882 | 0.4 |
| 45 | 3.30 | 13.3 | 0.260 | 0.1891 | 0.3 |
| 46 | 3.35 | 13.3 | 0.243 | 0.1908 | 0.3 |
| 47 | 3.40 | 13.3 | 0.213 | 0.2040 | 0.2 |
| 48 | 3.45 | 13.3 | 0.233 | 0.2043 | 0.2 |
| 49 | 3.50 | 13.3 | 0.244 | 0.2032 | 0.3 |
| 50 | 3.56 | 13.3 | 0.192 | 0.2018 | 0.2 |
| 51 | 3.60 | 13.3 | 0.229 | 0.2118 | 0.2 |
| 52 | 3.66 | 13.3 | 0.240 | 0.2152 | 0.2 |
| 53 | 3.70 | 13.3 | 0.240 | 0.2154 | 0.2 |
| 54 | 3.75 | 13.3 | 0.178 | 0.2180 | 0.1 |
| 55 | 3.79 | 13.3 | 0.176 | 0.2157 | 0.1 |
| 56 | 3.84 | 13.2 | 0.282 | 0.2227 | 0.3 |
| 57 | 3.93 | 13.2 | 0.264 | 0.2273 | 0.3 |
| 58 | 3.98 | 13.2 | 0.280 | 0.2253 | 0.3 |
| 59 | 4.08 | 13.2 | 0.284 | 0.2314 | 0.3 |
| 60 | 4.15 | 13.2 | 0.261 | 0.2450 | 0.3 |
| 61 | 4.21 | 13.2 | 0.264 | 0.2511 | 0.2 |
| 62 | 4.29 | 13.1 | 0.240 | 0.2562 | 0.2 |
| 63 | 4.36 | 13.1 | 0.234 | 0.2635 | 0.2 |
| 64 | 4.42 | 13.1 | 0.187 | 0.2650 | 0.1 |
| 65 | 4.47 | 13.1 | 0.157 | 0.2676 | 0.1 |
| 66 | 4.53 | 13.1 | 0.200 | 0.2731 | 0.1 |
| 67 | 4.61 | 13.1 | 0.296 | 0.2789 | 0.3 |
| 68 | 4.67 | 13.0 | 0.367 | 0.2886 | 0.4 |
| 69 | 4.75 | 13.0 | 0.419 | 0.3051 | 0.5 |
| 70 | 4.87 | 13.0 | 0.413 | 0.3134 | 0.5 |
| 71 | 4.95 | 13.0 | 0.215 | 0.3366 | 0.1 |
| 72 | 5.02 | 12.9 | 0.219 | 0.3428 | 0.2 |
| 73 | 6.38 | 12.5 | 0.708 | 0.3179 | 1.4 |
| 74 | 6.48 | 12.5 | 0.754 | 0.3284 | 1.5 |
| 75 | 7.05 | 12.3 | 2.481 | 0.2764 | 16.3 |
| 76 | 7.16 | 12.3 | 2.416 | 0.2898 | 15.6 |
| 77 | 7.98 | 11.9 | 1.623 | 0.2282 | 8.7 |
| 78 | 8.11 | 11.9 | 1.516 | 0.2351 | 7.9 |
| 79 | 8.33 | 11.8 | 0.354 | 0.1738 | 0.6 |
| 80 | 8.41 | 11.8 | 0.331 | 0.2299 | 0.4 |
| 81 | 8.51 | 11.7 | 0.179 | 0.1912 | 0.1 |
| 82 | 8.55 | 11.7 | 0.203 | 0.1884 | 0.2 |
| 83 | 8.59 | 11.7 | 0.200 | 0.1946 | 0.2 |
| 84 | 8.64 | 11.7 | 0.226 | 0.1827 | 0.3 |
| 85 | 8.69 | 11.7 | 0.268 | 0.1642 | 0.4 |
| 86 | 8.76 | 11.6 | 0.526 | 0.1710 | 1.3 |
| 87 | 8.86 | 11.6 | 0.813 | 0.1545 | 3.3 |
| 88 | 8.94 | 11.6 | 0.951 | 0.1642 | 4.1 |
| 89 | 9.42 | 11.3 | 1.677 | 0.1548 | 12.0 |
| 90 | 9.55 | 11.3 | 1.608 | 0.1531 | 11.1 |
| 91 | 10.14 | 11.0 | 1.301 | 0.1380 | 8.3 |
| 92 | 10.25 | 11.0 | 1.293 | 0.1415 | 7.4 |
| 93 | 10.76 | 10.7 | 1.371 | 0.1200 | 9.7 |
| 94 | 10.82 | 10.7 | 1.237 | 0.1239 | 7.7 |
| 95 | 11.29 | 10.5 | 0.776 | 0.1122 | 3.6 |
| 96 | 11.34 | 10.5 | 0.807 | 0.1151 | 3.6 |
| 97 | 11.81 | 10.2 | 0.152 | 0.1571 | 0.1 |
| 98 | 11.95 | 10.2 | 0.358 | 0.1552 | 0.6 |
| 99 | 12.07 | 10.1 | 0.496 | 0.1616 | 1.3 |
| 100 | 12.21 | 10.0 | 0.522 | 0.1562 | 1.2 |
| 101 | 12.65 | 9.8 | 1.663 | 0.1335 | 12.3 |
| 102 | 12.76 | 9.8 | 1.389 | 0.1393 | 8.6 |
| 103 | 13.11 | 9.6 | 0.322 | 0.1916 | 0.6 |
| 104 | 13.18 | 9.6 | 0.338 | 0.1903 | 0.6 |
| 105 | 13.22 | 9.5 | 0.190 | 0.1623 | 0.2 |
| 106 | 13.27 | 9.5 | 0.226 | 0.1573 | 0.2 |
| 107 | 13.31 | 9.5 | 0.211 | 0.1475 | 0.2 |
| 108 | 13.38 | 9.5 | 0.240 | 0.1389 | 0.3 |
| 109 | 14.64 | 8.8 | 0.443 | 0.0576 | 2.1 |
| 110 | 14.73 | 8.8 | 0.393 | 0.0616 | 1.8 |
| 111 | 14.81 | 8.7 | 0.503 | 0.0605 | 2.7 |
| 112 | 14.90 | 8.7 | 0.445 | 0.0660 | 1.9 |
| 113 | 14.95 | 8.7 | 0.393 | 0.0707 | 1.4 |
| 114 | 15.01 | 8.6 | 0.386 | 0.0718 | 1.4 |
| 115 | 15.06 | 8.6 | 0.432 | 0.0764 | 1.8 |
| 116 | 15.13 | 8.6 | 0.492 | 0.0763 | 2.1 |
| 117 | 15.20 | 8.5 | 0.445 | 0.0776 | 2.0 |
| 118 | 15.25 | 8.5 | 0.477 | 0.0774 | 1.7 |
| 119 | 15.37 | 8.5 | 0.704 | 0.0769 | 4.7 |
| 120 | 15.57 | 8.3 | 1.311 | 0.0739 | 17.9 |
| 121 | 16.50 | 7.9 | 0.497 | 0.2079 | 0.6 |
| 122 | 16.60 | 7.8 | 0.372 | 0.1912 | 0.5 |
| 123 | 16.69 | 7.8 | 0.476 | 0.1559 | 0.9 |
| 124 | 16.80 | 7.7 | 0.515 | 0.1508 | 1.1 |
| 125 | 16.85 | 7.7 | 0.560 | 0.1436 | 1.4 |
| 126 | 16.93 | 7.7 | 0.812 | 0.1447 | 3.1 |
| 127 | 17.00 | 7.6 | 0.649 | 0.1441 | 2.4 |
| 128 | 17.12 | 7.6 | 0.703 | 0.1418 | 2.3 |
| 129 | 17.23 | 7.5 | 1.351 | 0.1469 | 8.1 |
| 130 | 17.34 | 7.5 | 1.211 | 0.1363 | 8.2 |
| 131 | 17.93 | 7.2 | 1.372 | 0.1293 | 7.8 |
| 132 | 18.06 | 7.1 | 1.589 | 0.1337 | 9.8 |
| 133 | 20.47 | 6.0 | 0.531 | 0.2913 | 0.4 |
| 134 | 20.71 | 5.9 | 0.560 | 0.2725 | 0.4 |
| 135 | 21.06 | 5.7 | 1.420 | 0.2815 | 2.7 |
| 136 | 21.30 | 5.6 | 1.362 | 0.2857 | 2.4 |
| 137 | 21.90 | 5.4 | 1.698 | 0.2233 | 4.7 |
| 138 | 22.08 | 5.3 | 1.694 | 0.1740 | 5.3 |
| 139 | 22.58 | 5.1 | 1.091 | 0.0998 | 4.0 |
| 140 | 22.71 | 5.0 | 1.122 | 0.1001 | 4.4 |
| 141 | 22.93 | 4.9 | 0.123 | 0.1492 | 0.0 |
| 142 | 23.01 | 4.9 | 0.193 | 0.1316 | 0.1 |
| 143 | 23.11 | 4.9 | 0.191 | 0.1374 | 0.1 |
| 144 | 23.25 | 4.8 | 0.208 | 0.1236 | 0.1 |
| 145 | 26.76 | 3.6 | 2.049 | 0.4555 | 2.4 |
| 146 | 26.99 | 3.5 | 2.811 | 0.4081 | 7.6 |
| 147 | 28.06 | 3.2 | 3.463 | 0.2169 | 11.5 |
| 148 | 28.48 | 3.0 | 3.574 | 0.2263 | 10.6 |
| 149 | 29.39 | 2.8 | 2.564 | 0.2532 | 4.4 |
| 150 | 29.62 | 2.7 | 2.156 | 0.2772 | 2.9 |
| 151 | 30.39 | 2.5 | 1.895 | 0.2937 | 1.8 |
| 152 | 30.51 | 2.5 | 1.872 | 0.2820 | 1.9 |
| 153 | 31.03 | 2.4 | 1.055 | 0.3159 | 0.5 |
| 154 | 31.16 | 2.4 | 0.937 | 0.3527 | 0.4 |
| 155 | 31.33 | 2.3 | 0.324 | 0.3492 | 0.0 |
| 156 | 31.46 | 2.3 | 0.278 | 0.3510 | 0.0 |
| 157 | 32.66 | 2.0 | 0.626 | 0.0844 | 0.7 |
| 158 | 32.88 | 2.0 | 0.729 | 0.0907 | 0.9 |
| 159 | 33.09 | 1.9 | 1.011 | 0.1182 | 1.2 |
| 160 | 33.30 | 1.9 | 1.119 | 0.1013 | 1.5 |
| 161 | 33.43 | 1.9 | 1.012 | 0.0982 | 1.2 |
| 162 | 33.67 | 1.8 | 1.618 | 0.1164 | 2.7 |
| 163 | 33.96 | 1.8 | 1.313 | 0.1155 | 1.5 |
| 164 | 34.06 | 1.8 | 1.299 | 0.1173 | 1.5 |
| 165 | 34.46 | 1.7 | 0.775 | 0.0945 | 0.7 |
| 166 | 34.57 | 1.7 | 0.872 | 0.0948 | 0.8 |
| 167 | 34.77 | 1.6 | 0.284 | 0.0968 | 0.1 |
| 168 | 34.90 | 1.6 | 0.346 | 0.1074 | 0.1 |
| 169 | 37.52 | 1.2 | 0.257 | 0.1749 | 0.0 |
| 170 | 37.66 | 1.2 | 0.149 | 0.1727 | 0.0 |
| 171 | 37.77 | 1.2 | 0.252 | 0.1481 | 0.0 |
| 172 | 37.85 | 1.2 | 0.363 | 0.1456 | 0.1 |
| 173 | 38.03 | 1.2 | 0.374 | 0.1318 | 0.1 |
| 174 | 38.14 | 1.1 | 0.350 | 0.1281 | 0.1 |
| 175 | 38.28 | 1.1 | 0.273 | 0.1295 | 0.0 |
| 176 | 38.42 | 1.1 | 0.421 | 0.1098 | 0.1 |
| 177 | 38.58 | 1.1 | 0.463 | 0.0990 | 0.1 |
| 178 | 38.78 | 1.1 | 0.842 | 0.1037 | 0.6 |
| 179 | 39.07 | 1.0 | 1.241 | 0.1095 | 1.0 |
| 180 | 39.66 | 1.0 | 1.629 | 0.1218 | 1.4 |

The heat capacity comes to 1.68 MJ/(m³ K), and the last column to 0.532 W/(m K). The mean mode moves at 0.55 km/s and has a width of 0.17 THz, against a mean spacing between branches of 40.17/180 = 0.22 THz. Weighted by the particle conductivity, the median speed is 1.94 km/s, the median lifetime 1.4 ps and the median mean free path 2.3 nm.

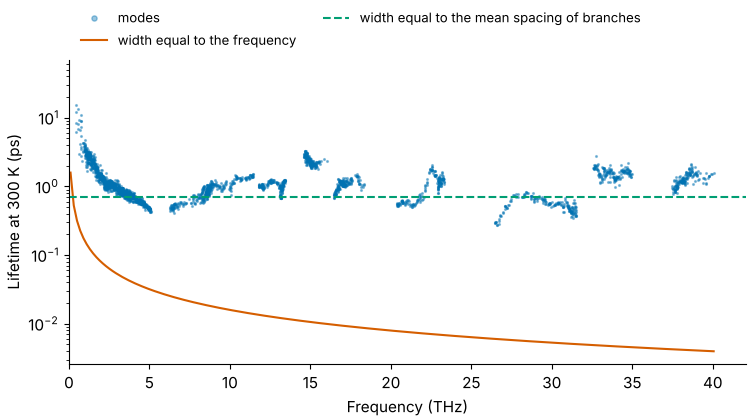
The lifetimes at 300 K of 2,500 modes of ordering F3-880, picked at random from the mesh's distinct wave vectors. Modes below the dashed line overlap their neighbours, as do some above it where branches crowd. Below the solid line a mode would hardly oscillate, and none of those drawn lies there.

#### The conductivity

Conductivities are in W/(m K). x, y and z are the Cartesian axes in which the conventional cell's unit vectors are a = (1.000, 0.004, −0.004), b = (0.156, 0.988, −0.002), c = (0.096, 0.100, 0.990).

| T (K) | xx | yy | zz | yz | xz | xy | Mean as particles | Mean between branches | Mean in total | Width ÷ frequency, capped at 100%, mean by heat capacity |
| --- | --- | --- | --- | --- | --- | --- | --- | --- | --- | --- |
| 50 | 1.845 | 1.283 | 2.178 | 0.015 | −0.512 | −0.048 | 1.701 | 0.068 | 1.769 | 0.8% |
| 100 | 0.977 | 0.638 | 1.302 | 0.027 | −0.415 | −0.048 | 0.805 | 0.167 | 0.972 | 1.7% |
| 150 | 0.867 | 0.513 | 1.283 | 0.046 | −0.494 | −0.057 | 0.656 | 0.232 | 0.888 | 2.3% |
| 200 | 0.845 | 0.470 | 1.317 | 0.058 | −0.550 | −0.063 | 0.597 | 0.281 | 0.877 | 2.9% |
| 300 | 0.841 | 0.450 | 1.358 | 0.068 | −0.597 | −0.068 | 0.532 | 0.351 | 0.883 | 3.9% |
| 400 | 0.834 | 0.454 | 1.345 | 0.068 | −0.590 | −0.069 | 0.481 | 0.396 | 0.878 | 4.8% |
| 500 | 0.818 | 0.461 | 1.303 | 0.065 | −0.559 | −0.067 | 0.435 | 0.426 | 0.861 | 5.7% |
| 600 | 0.799 | 0.467 | 1.251 | 0.060 | −0.522 | −0.064 | 0.392 | 0.446 | 0.839 | 6.5% |
| 750 | 0.770 | 0.474 | 1.175 | 0.053 | −0.468 | −0.058 | 0.338 | 0.468 | 0.806 | 7.9% |
| 900 | 0.746 | 0.480 | 1.111 | 0.048 | −0.421 | −0.052 | 0.295 | 0.484 | 0.779 | 9.3% |

At 300 K the principal values are 0.427, 0.466 and 1.76, and the terms between branches give 40% of the mean. From 300 to 600 K the mean goes as T to the power −0.07, where particles with a classical heat capacity would give −1. The value at 50 K hangs on few modes, and is the least sure.

With the heat capacity C, the mean conductivity gives the diffusivity κ/C, which sets how fast a change of temperature spreads, and the effusivity √(κC), which sets how much heat a surface takes up.

| T (K) | κ (W/(m K)) | C (MJ/(m³ K)) | Diffusivity (mm²/s) | Effusivity (W √s/(m² K)) |
| --- | --- | --- | --- | --- |
| 100 | 0.972 | 0.945 | 1.03 | 960 |
| 300 | 0.883 | 1.68 | 0.524 | 1220 |
| 600 | 0.839 | 2.13 | 0.394 | 1340 |

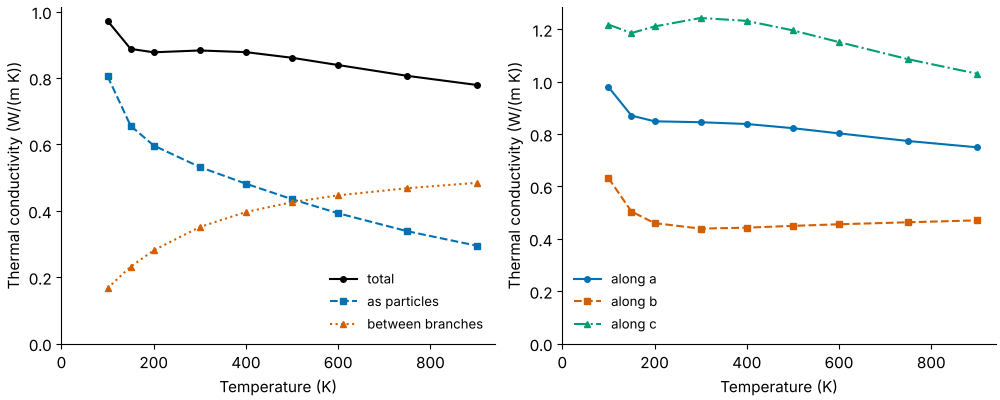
The lattice's thermal conductivity of ordering F3-880, from the first run (on a mesh, with Lorentzian lines), as the mean over directions with its two parts (left), and in total along the conventional cell's axes (right).

#### Which phonons carry it

| Frequency (THz) | Particle conductivity at 300 K (mW/(m K)) |
| --- | --- |
| 0.00 to 2.00 | 185.2 |
| 2.00 to 4.01 | 18.1 |
| 4.01 to 6.01 | 3.6 |
| 6.01 to 8.01 | 44.5 |
| 8.01 to 10.02 | 42.4 |
| 10.02 to 12.02 | 39.6 |
| 12.02 to 14.02 | 25.3 |
| 14.02 to 16.02 | 40.0 |
| 16.02 to 18.03 | 44.8 |
| 18.03 to 20.03 | 2.8 |
| 20.03 to 22.03 | 10.5 |
| 22.03 to 24.04 | 14.1 |
| 24.04 to 26.04 | 0.0 |
| 26.04 to 28.04 | 16.2 |
| 28.04 to 30.05 | 23.3 |
| 30.05 to 32.05 | 4.7 |
| 32.05 to 34.05 | 10.0 |
| 34.05 to 36.05 | 2.9 |
| 36.05 to 38.06 | 0.2 |
| 38.06 to 40.06 | 3.4 |

| Mean free path up to (nm) | Share of the particle conductivity |
| --- | --- |
| 0.24 | 1.0% |
| 0.48 | 4.3% |
| 0.96 | 11.3% |
| 1.9 | 38.3% |
| 3.9 | 64.7% |
| 7.7 | 71.7% |
| 15 | 80.8% |
| 31 | 95.9% |

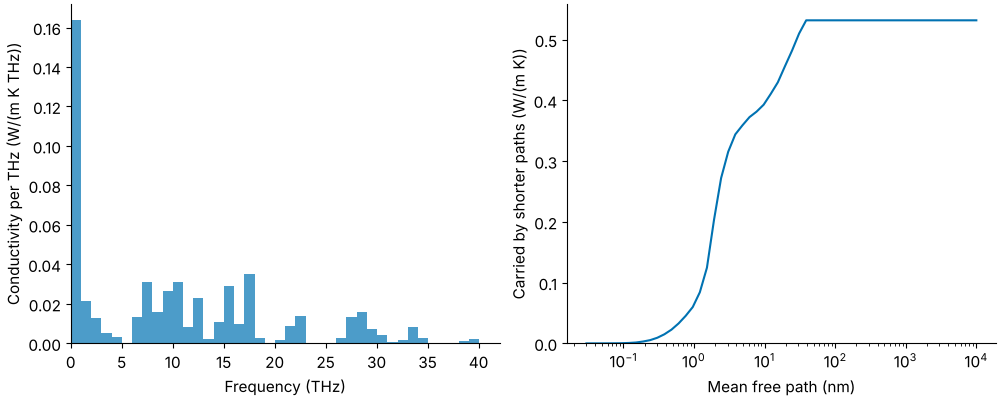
Which phonons of ordering F3-880 carry the particle part of the conductivity at 300 K, by frequency (left) and accumulated over mean free path (right). Half of it comes from under 9.0 THz, and half from paths shorter than 2.3 nm.

Walls a distance L apart add a rate of about v/L to each mode. This is the mean conductivity with them, taking the terms between branches as unchanged, beside that of an isotopically pure crystal.

| T (K) | Large crystal | L = 10 nm | L = 30 nm | L = 100 nm | L = 1,000 nm | No isotopes |
| --- | --- | --- | --- | --- | --- | --- |
| 100 | 0.972 | 0.451 | 0.593 | 0.760 | 0.938 | 0.974 |
| 300 | 0.883 | 0.722 | 0.799 | 0.850 | 0.879 | 0.886 |
| 600 | 0.839 | 0.771 | 0.809 | 0.828 | 0.838 | 0.842 |

#### Convergence

At 300 K, as means over directions in W/(m K):

| Run | Wave vectors | Range of the constants (Å) | As particles | Between branches | Total |
| --- | --- | --- | --- | --- | --- |
| Main | 60 | 5.57 | 0.532 | 0.351 | 0.883 |
| Coarser mesh | 36 | 5.57 | 0.486 | 0.358 | 0.844 |
| Coarser mesh and shorter range | 36 | 4.56 | 0.465 | 0.364 | 0.829 |

The runs' differences give an error bar on the mean at 300 K. Where the finer mesh gives more, what a mesh misses is taken to go as its spacing.

| Source | Arithmetic | Change (W/(m K)) |
| --- | --- | --- |
| Mesh, carried on to an endless one | (0.883 − 0.844)/(∛(60/36) − 1) | 0.210 |
| Range of the constants | 0.829 − 0.844 | −0.015 |

The root of the sum of their squares is 0.211 W/(m K).

A finite mesh misses the longest sound waves, and relaxation times treat collisions that keep the crystal momentum as if they resisted the flow. Both tend to make the value too low, and leaving out four-phonon scattering and defects makes it too high.

### Ordering F3-243

The structure (60 atoms in the primitive cell) is at rest in the potential, and its harmonic constants come from a supercell of 2520 atoms.

#### How anharmonic it is

Six supercells were drawn at each temperature from the harmonic phonons' own distribution of displacements, with zero-point motion and without modes under 0.3 THz. The measure is the rms of the force that the harmonic constants miss, over the rms of the whole force. The test's supercell is smaller than the phonons', and has harmonic constants of its own. Perturbation theory is taken here to be rough where that passes 0.4.

| T (K) | All atoms | P | Tl | O | Rb | K |
| --- | --- | --- | --- | --- | --- | --- |
| 100 | 0.187 | 0.180 | 0.238 | 0.192 | 0.238 | 0.296 |
| 300 | 0.260 | 0.222 | 0.371 | 0.287 | 0.393 | 0.465 |
| 600 | 0.411 | 0.311 | 0.562 | 0.467 | 0.507 | 0.621 |

#### Third-order force constants

Each atom of the primitive cell was moved by ±0.03 Å along each axis, together with each atom within 5.42 Å of it, in a supercell of 120 atoms. That took 86,760 supercells. From the force F on a third atom, Φ = −[F(+,+) − F(+,−) − F(−,+) + F(−,−)]/(4h²), where h is the step. The constants were kept for the 49,800 ordered sets of three atoms, the first in the primitive cell, that all lie within that range of one another. They should not depend on the order of the three, and averaging over the orders changed them by 0.22%. They should also sum to zero over any one atom, since moving the whole crystal costs nothing. The cut-off breaks that rule slightly, and restoring it changed them by 0.23%.

#### Widths

A mode decays into two others, or merges with one, at a rate given by the golden rule, and its width is that rate over 2π. The sum runs over a mesh of 60 wave vectors, of which 31 are distinct, with tetrahedra for the conservation of energy. Natural isotopes add a width that doesn't depend on temperature. Widths here are full widths in THz, and a lifetime is τ = 1/(2π × width). These are the optical modes at Γ. The rule fails for a mode that is wider than its frequency, and overstates the isotopes' width in a flat branch. No separate long-range electric term is added to the phonons, so the splitting of longitudinal from transverse optical modes is missing at Γ and rough near it.

| Mode | THz | Width at 100 K | 300 K | 600 K | From isotopes | Lifetime at 300 K (ps) |
| --- | --- | --- | --- | --- | --- | --- |
| 4 | 0.93 | 0.0168 | 0.0549 | 0.1108 | 0.0000 | 2.90 |
| 5 | 1.03 | 0.0185 | 0.0606 | 0.1223 | 0.0000 | 2.63 |
| 6 | 1.11 | 0.0207 | 0.0685 | 0.1384 | 0.0000 | 2.32 |
| 7 | 1.18 | 0.0289 | 0.0945 | 0.1906 | 0.0001 | 1.68 |
| 8 | 1.21 | 0.0143 | 0.0474 | 0.0957 | 0.0001 | 3.35 |
| 9 | 1.25 | 0.0140 | 0.0463 | 0.0936 | 0.0002 | 3.42 |
| 10 | 1.28 | 0.0156 | 0.0513 | 0.1036 | 0.0002 | 3.09 |
| 11 | 1.36 | 0.0207 | 0.0691 | 0.1396 | 0.0001 | 2.30 |
| 12 | 1.39 | 0.0144 | 0.0482 | 0.0975 | 0.0000 | 3.30 |
| 13 | 1.47 | 0.0241 | 0.0801 | 0.1619 | 0.0000 | 1.99 |
| 14 | 1.50 | 0.0170 | 0.0566 | 0.1144 | 0.0001 | 2.81 |
| 15 | 1.62 | 0.0218 | 0.0725 | 0.1466 | 0.0000 | 2.20 |
| 16 | 1.69 | 0.0316 | 0.1059 | 0.2145 | 0.0001 | 1.50 |
| 17 | 1.76 | 0.0260 | 0.0861 | 0.1742 | 0.0003 | 1.84 |
| 18 | 1.78 | 0.0273 | 0.0915 | 0.1854 | 0.0002 | 1.74 |
| 19 | 1.85 | 0.0410 | 0.1348 | 0.2722 | 0.0002 | 1.18 |
| 20 | 1.90 | 0.0359 | 0.1180 | 0.2385 | 0.0001 | 1.35 |
| 21 | 1.99 | 0.0399 | 0.1327 | 0.2688 | 0.0001 | 1.20 |
| 22 | 1.99 | 0.0439 | 0.1438 | 0.2904 | 0.0001 | 1.11 |
| 23 | 2.09 | 0.0531 | 0.1722 | 0.3477 | 0.0001 | 0.924 |
| 24 | 2.12 | 0.0435 | 0.1430 | 0.2890 | 0.0002 | 1.11 |
| 25 | 2.15 | 0.0349 | 0.1139 | 0.2300 | 0.0002 | 1.40 |
| 26 | 2.21 | 0.0472 | 0.1529 | 0.3086 | 0.0003 | 1.04 |
| 27 | 2.25 | 0.0433 | 0.1423 | 0.2876 | 0.0002 | 1.12 |
| 28 | 2.36 | 0.0368 | 0.1198 | 0.2420 | 0.0002 | 1.33 |
| 29 | 2.39 | 0.0298 | 0.0975 | 0.1970 | 0.0002 | 1.63 |
| 30 | 2.43 | 0.0503 | 0.1585 | 0.3192 | 0.0002 | 1.00 |
| 31 | 2.55 | 0.0521 | 0.1667 | 0.3361 | 0.0004 | 0.953 |
| 32 | 2.61 | 0.0370 | 0.1175 | 0.2369 | 0.0002 | 1.35 |
| 33 | 2.69 | 0.0466 | 0.1493 | 0.3010 | 0.0004 | 1.06 |
| 34 | 2.74 | 0.0489 | 0.1549 | 0.3121 | 0.0001 | 1.03 |
| 35 | 2.78 | 0.0446 | 0.1409 | 0.2837 | 0.0005 | 1.13 |
| 36 | 2.82 | 0.0477 | 0.1517 | 0.3057 | 0.0002 | 1.05 |
| 37 | 2.89 | 0.0516 | 0.1601 | 0.3217 | 0.0003 | 0.992 |
| 38 | 2.99 | 0.0378 | 0.1206 | 0.2433 | 0.0009 | 1.31 |
| 39 | 3.04 | 0.0591 | 0.1829 | 0.3676 | 0.0002 | 0.869 |
| 40 | 3.09 | 0.0527 | 0.1664 | 0.3356 | 0.0000 | 0.956 |
| 41 | 3.15 | 0.0484 | 0.1521 | 0.3064 | 0.0002 | 1.05 |
| 42 | 3.19 | 0.0695 | 0.2124 | 0.4265 | 0.0001 | 0.749 |
| 43 | 3.24 | 0.0631 | 0.1955 | 0.3935 | 0.0004 | 0.812 |
| 44 | 3.26 | 0.0594 | 0.1841 | 0.3707 | 0.0004 | 0.862 |
| 45 | 3.38 | 0.0675 | 0.2060 | 0.4140 | 0.0013 | 0.768 |
| 46 | 3.40 | 0.0521 | 0.1607 | 0.3237 | 0.0037 | 0.968 |
| 47 | 3.46 | 0.0627 | 0.1925 | 0.3871 | 0.0008 | 0.823 |
| 48 | 3.50 | 0.0570 | 0.1781 | 0.3589 | 0.0029 | 0.879 |
| 49 | 3.51 | 0.0522 | 0.1631 | 0.3295 | 0.0006 | 0.973 |
| 50 | 3.57 | 0.0701 | 0.2199 | 0.4442 | 0.0014 | 0.719 |
| 51 | 3.62 | 0.0760 | 0.2321 | 0.4666 | 0.0031 | 0.677 |
| 52 | 3.65 | 0.0740 | 0.2252 | 0.4531 | 0.0020 | 0.700 |
| 53 | 3.70 | 0.0659 | 0.2041 | 0.4115 | 0.0018 | 0.773 |
| 54 | 3.72 | 0.0783 | 0.2380 | 0.4788 | 0.0002 | 0.668 |
| 55 | 3.83 | 0.0589 | 0.1836 | 0.3710 | 0.0009 | 0.863 |
| 56 | 3.85 | 0.0610 | 0.1891 | 0.3815 | 0.0019 | 0.833 |
| 57 | 3.87 | 0.0656 | 0.2076 | 0.4198 | 0.0012 | 0.762 |
| 58 | 3.98 | 0.0591 | 0.1871 | 0.3790 | 0.0008 | 0.847 |
| 59 | 4.03 | 0.0690 | 0.2139 | 0.4335 | 0.0006 | 0.742 |
| 60 | 4.06 | 0.0752 | 0.2380 | 0.4830 | 0.0012 | 0.665 |
| 61 | 4.15 | 0.0705 | 0.2137 | 0.4305 | 0.0011 | 0.741 |
| 62 | 4.20 | 0.0741 | 0.2260 | 0.4554 | 0.0056 | 0.687 |
| 63 | 4.23 | 0.0879 | 0.2690 | 0.5420 | 0.0004 | 0.591 |
| 64 | 4.30 | 0.0877 | 0.2666 | 0.5367 | 0.0009 | 0.595 |
| 65 | 4.31 | 0.0866 | 0.2675 | 0.5400 | 0.0032 | 0.588 |
| 66 | 4.44 | 0.0936 | 0.2837 | 0.5725 | 0.0003 | 0.560 |
| 67 | 4.55 | 0.1066 | 0.3257 | 0.6566 | 0.0016 | 0.486 |
| 68 | 4.58 | 0.0883 | 0.2701 | 0.5455 | 0.0012 | 0.587 |
| 69 | 4.73 | 0.1114 | 0.3419 | 0.6919 | 0.0003 | 0.465 |
| 70 | 4.75 | 0.1113 | 0.3412 | 0.6902 | 0.0003 | 0.466 |
| 71 | 4.88 | 0.1108 | 0.3359 | 0.6771 | 0.0008 | 0.473 |
| 72 | 4.97 | 0.1182 | 0.3524 | 0.7089 | 0.0003 | 0.451 |
| 73 | 6.30 | 0.1305 | 0.3732 | 0.7484 | 0.0000 | 0.426 |
| 74 | 6.36 | 0.1459 | 0.4080 | 0.8148 | 0.0003 | 0.390 |
| 75 | 7.57 | 0.1016 | 0.2829 | 0.5692 | 0.0000 | 0.563 |
| 76 | 7.61 | 0.0847 | 0.2381 | 0.4810 | 0.0000 | 0.668 |
| 77 | 7.66 | 0.1088 | 0.2996 | 0.6031 | 0.0000 | 0.531 |
| 78 | 7.72 | 0.0900 | 0.2566 | 0.5219 | 0.0000 | 0.620 |
| 79 | 8.20 | 0.0663 | 0.1851 | 0.3781 | 0.0002 | 0.859 |
| 80 | 8.39 | 0.0720 | 0.2146 | 0.4444 | 0.0037 | 0.729 |
| 81 | 8.61 | 0.0657 | 0.1762 | 0.3543 | 0.0023 | 0.892 |
| 82 | 8.66 | 0.0534 | 0.1485 | 0.3006 | 0.0028 | 1.05 |
| 83 | 8.69 | 0.0424 | 0.1223 | 0.2487 | 0.0030 | 1.27 |
| 84 | 8.70 | 0.0537 | 0.1504 | 0.3034 | 0.0021 | 1.04 |
| 85 | 8.75 | 0.0534 | 0.1439 | 0.2887 | 0.0014 | 1.10 |
| 86 | 8.81 | 0.0555 | 0.1506 | 0.3025 | 0.0013 | 1.05 |
| 87 | 9.05 | 0.0481 | 0.1413 | 0.2883 | 0.0004 | 1.12 |
| 88 | 9.08 | 0.0366 | 0.1131 | 0.2336 | 0.0004 | 1.40 |
| 89 | 9.21 | 0.0492 | 0.1462 | 0.2995 | 0.0001 | 1.09 |
| 90 | 9.22 | 0.0381 | 0.1216 | 0.2522 | 0.0002 | 1.31 |
| 91 | 10.42 | 0.0425 | 0.1260 | 0.2623 | 0.0002 | 1.26 |
| 92 | 10.45 | 0.0419 | 0.1289 | 0.2703 | 0.0000 | 1.23 |
| 93 | 10.52 | 0.0444 | 0.1322 | 0.2732 | 0.0000 | 1.20 |
| 94 | 10.55 | 0.0400 | 0.1145 | 0.2354 | 0.0001 | 1.39 |
| 95 | 11.40 | 0.0353 | 0.0981 | 0.2016 | 0.0009 | 1.61 |
| 96 | 11.43 | 0.0340 | 0.0934 | 0.1911 | 0.0014 | 1.68 |
| 97 | 11.81 | 0.0547 | 0.1417 | 0.2847 | 0.0000 | 1.12 |
| 98 | 11.88 | 0.0522 | 0.1331 | 0.2665 | 0.0031 | 1.17 |
| 99 | 12.27 | 0.0606 | 0.1570 | 0.3160 | 0.0006 | 1.01 |
| 100 | 12.36 | 0.0537 | 0.1463 | 0.2995 | 0.0002 | 1.09 |
| 101 | 12.44 | 0.0546 | 0.1494 | 0.3055 | 0.0002 | 1.06 |
| 102 | 12.52 | 0.0529 | 0.1441 | 0.2957 | 0.0005 | 1.10 |
| 103 | 13.09 | 0.0685 | 0.1971 | 0.4004 | 0.0026 | 0.797 |
| 104 | 13.17 | 0.0663 | 0.1932 | 0.3935 | 0.0172 | 0.756 |
| 105 | 13.31 | 0.0476 | 0.1312 | 0.2722 | 0.0059 | 1.16 |
| 106 | 13.32 | 0.0463 | 0.1284 | 0.2665 | 0.0043 | 1.20 |
| 107 | 13.36 | 0.0457 | 0.1262 | 0.2612 | 0.0050 | 1.21 |
| 108 | 13.41 | 0.0422 | 0.1139 | 0.2357 | 0.0074 | 1.31 |
| 109 | 14.75 | 0.0206 | 0.0548 | 0.1126 | 0.0010 | 2.85 |
| 110 | 14.76 | 0.0198 | 0.0541 | 0.1123 | 0.0009 | 2.89 |
| 111 | 14.79 | 0.0213 | 0.0582 | 0.1209 | 0.0016 | 2.66 |
| 112 | 14.85 | 0.0214 | 0.0566 | 0.1150 | 0.0018 | 2.73 |
| 113 | 14.96 | 0.0222 | 0.0570 | 0.1194 | 0.0020 | 2.70 |
| 114 | 14.98 | 0.0211 | 0.0547 | 0.1149 | 0.0013 | 2.84 |
| 115 | 15.06 | 0.0260 | 0.0681 | 0.1453 | 0.0013 | 2.30 |
| 116 | 15.13 | 0.0273 | 0.0756 | 0.1672 | 0.0013 | 2.07 |
| 117 | 15.28 | 0.0322 | 0.0788 | 0.1582 | 0.0012 | 1.99 |
| 118 | 15.30 | 0.0276 | 0.0690 | 0.1387 | 0.0013 | 2.27 |
| 119 | 15.36 | 0.0372 | 0.0963 | 0.1948 | 0.0020 | 1.62 |
| 120 | 15.45 | 0.0325 | 0.0842 | 0.1715 | 0.0008 | 1.87 |
| 121 | 16.52 | 0.0678 | 0.1793 | 0.3771 | 0.0028 | 0.874 |
| 122 | 16.56 | 0.0775 | 0.2074 | 0.4347 | 0.0043 | 0.752 |
| 123 | 16.59 | 0.0729 | 0.1825 | 0.3767 | 0.0016 | 0.865 |
| 124 | 16.68 | 0.0709 | 0.1612 | 0.3270 | 0.0017 | 0.977 |
| 125 | 16.72 | 0.0980 | 0.2411 | 0.4912 | 0.0047 | 0.648 |
| 126 | 16.73 | 0.0407 | 0.1153 | 0.2487 | 0.0010 | 1.37 |
| 127 | 16.90 | 0.0516 | 0.1483 | 0.3114 | 0.0025 | 1.06 |
| 128 | 16.99 | 0.0568 | 0.1499 | 0.3088 | 0.0016 | 1.05 |
| 129 | 17.11 | 0.0533 | 0.1585 | 0.3349 | 0.0015 | 0.994 |
| 130 | 17.20 | 0.0577 | 0.1637 | 0.3447 | 0.0017 | 0.962 |
| 131 | 18.10 | 0.0745 | 0.1592 | 0.3207 | 0.0017 | 0.989 |
| 132 | 18.15 | 0.0686 | 0.1538 | 0.3125 | 0.0010 | 1.03 |
| 133 | 20.38 | 0.1627 | 0.3517 | 0.6868 | 0.0000 | 0.453 |
| 134 | 20.60 | 0.1485 | 0.2986 | 0.5644 | 0.0015 | 0.530 |
| 135 | 21.44 | 0.1147 | 0.2230 | 0.4336 | 0.0006 | 0.712 |
| 136 | 21.58 | 0.1315 | 0.2513 | 0.4797 | 0.0003 | 0.633 |
| 137 | 21.70 | 0.1073 | 0.2120 | 0.4105 | 0.0003 | 0.750 |
| 138 | 21.81 | 0.1321 | 0.2592 | 0.4987 | 0.0007 | 0.612 |
| 139 | 22.83 | 0.0450 | 0.1001 | 0.2040 | 0.0007 | 1.58 |
| 140 | 22.93 | 0.0746 | 0.1411 | 0.2731 | 0.0001 | 1.13 |
| 141 | 22.96 | 0.0650 | 0.1308 | 0.2585 | 0.0001 | 1.22 |
| 142 | 23.01 | 0.0802 | 0.1590 | 0.3144 | 0.0074 | 0.956 |
| 143 | 23.12 | 0.0626 | 0.1254 | 0.2463 | 0.0000 | 1.27 |
| 144 | 23.17 | 0.0453 | 0.0968 | 0.1940 | 0.0083 | 1.51 |
| 145 | 26.47 | 0.1807 | 0.3767 | 0.7310 | 0.0008 | 0.422 |
| 146 | 26.49 | 0.2206 | 0.4283 | 0.8179 | 0.0009 | 0.371 |
| 147 | 28.52 | 0.0862 | 0.1873 | 0.3642 | 0.0039 | 0.832 |
| 148 | 28.68 | 0.1168 | 0.2438 | 0.4677 | 0.0025 | 0.646 |
| 149 | 28.89 | 0.1246 | 0.2484 | 0.4727 | 0.0018 | 0.636 |
| 150 | 29.13 | 0.0972 | 0.2193 | 0.4341 | 0.0052 | 0.709 |
| 151 | 30.68 | 0.1824 | 0.2967 | 0.5168 | 0.0067 | 0.525 |
| 152 | 30.80 | 0.2092 | 0.3316 | 0.5727 | 0.0014 | 0.478 |
| 153 | 30.85 | 0.1630 | 0.2669 | 0.4660 | 0.0038 | 0.588 |
| 154 | 30.93 | 0.1669 | 0.2774 | 0.4861 | 0.0097 | 0.554 |
| 155 | 31.27 | 0.1634 | 0.2825 | 0.4975 | 0.0351 | 0.501 |
| 156 | 31.32 | 0.1185 | 0.2138 | 0.3809 | 0.0185 | 0.685 |
| 157 | 32.58 | 0.0490 | 0.0805 | 0.1400 | 0.0085 | 1.79 |
| 158 | 32.73 | 0.0474 | 0.0757 | 0.1306 | 0.0047 | 1.98 |
| 159 | 33.03 | 0.0727 | 0.0973 | 0.1580 | 0.0087 | 1.50 |
| 160 | 33.06 | 0.0672 | 0.0902 | 0.1465 | 0.0207 | 1.44 |
| 161 | 33.15 | 0.0573 | 0.0785 | 0.1289 | 0.0093 | 1.81 |
| 162 | 33.16 | 0.0689 | 0.0939 | 0.1537 | 0.0088 | 1.55 |
| 163 | 34.16 | 0.0600 | 0.0977 | 0.1726 | 0.0035 | 1.57 |
| 164 | 34.21 | 0.0442 | 0.0745 | 0.1326 | 0.0019 | 2.08 |
| 165 | 34.32 | 0.0509 | 0.0903 | 0.1641 | 0.0028 | 1.71 |
| 166 | 34.39 | 0.0477 | 0.0878 | 0.1616 | 0.0038 | 1.74 |
| 167 | 34.74 | 0.0438 | 0.0819 | 0.1511 | 0.0192 | 1.57 |
| 168 | 34.93 | 0.0519 | 0.0968 | 0.1793 | 0.0178 | 1.39 |
| 169 | 37.71 | 0.0589 | 0.0941 | 0.1600 | 0.0436 | 1.16 |
| 170 | 37.80 | 0.0867 | 0.1286 | 0.2122 | 0.0004 | 1.23 |
| 171 | 37.89 | 0.0653 | 0.0989 | 0.1645 | 0.0304 | 1.23 |
| 172 | 37.97 | 0.1025 | 0.1424 | 0.2283 | 0.0020 | 1.10 |
| 173 | 38.11 | 0.0858 | 0.1200 | 0.1931 | 0.0127 | 1.20 |
| 174 | 38.20 | 0.0849 | 0.1167 | 0.1859 | 0.0118 | 1.24 |
| 175 | 38.24 | 0.0759 | 0.1057 | 0.1694 | 0.0130 | 1.34 |
| 176 | 38.40 | 0.0633 | 0.0892 | 0.1439 | 0.0049 | 1.69 |
| 177 | 38.44 | 0.0539 | 0.0800 | 0.1319 | 0.0060 | 1.85 |
| 178 | 38.56 | 0.0580 | 0.0858 | 0.1412 | 0.0028 | 1.80 |
| 179 | 38.64 | 0.0517 | 0.0762 | 0.1252 | 0.0078 | 1.90 |
| 180 | 39.29 | 0.1274 | 0.1727 | 0.2726 | 0.0010 | 0.917 |

Over the whole mesh at 300 K, with the branches numbered by frequency and the means weighted by heat capacity:

| Branch | Mean THz | Heat capacity (kJ/(m³ K)) | Mean speed (km/s) | Mean width (THz) | Particle conductivity (mW/(m K)) |
| --- | --- | --- | --- | --- | --- |
| 1 | 0.69 | 13.4 | 1.371 | 0.0314 | 83.4 |
| 2 | 0.81 | 13.4 | 1.055 | 0.0333 | 52.5 |
| 3 | 0.94 | 13.4 | 0.632 | 0.0454 | 26.0 |
| 4 | 1.02 | 13.6 | 0.426 | 0.0508 | 3.4 |
| 5 | 1.08 | 13.6 | 0.435 | 0.0522 | 3.8 |
| 6 | 1.14 | 13.6 | 0.325 | 0.0494 | 2.1 |
| 7 | 1.18 | 13.6 | 0.256 | 0.0495 | 1.5 |
| 8 | 1.21 | 13.6 | 0.178 | 0.0500 | 0.7 |
| 9 | 1.26 | 13.6 | 0.230 | 0.0487 | 1.1 |
| 10 | 1.30 | 13.6 | 0.232 | 0.0547 | 0.9 |
| 11 | 1.37 | 13.6 | 0.281 | 0.0645 | 1.1 |
| 12 | 1.44 | 13.6 | 0.272 | 0.0625 | 1.1 |
| 13 | 1.50 | 13.6 | 0.384 | 0.0713 | 2.0 |
| 14 | 1.56 | 13.6 | 0.380 | 0.0788 | 1.7 |
| 15 | 1.64 | 13.6 | 0.526 | 0.0860 | 3.8 |
| 16 | 1.71 | 13.6 | 0.346 | 0.0988 | 1.3 |
| 17 | 1.77 | 13.6 | 0.305 | 0.1006 | 1.0 |
| 18 | 1.82 | 13.6 | 0.288 | 0.1057 | 0.7 |
| 19 | 1.88 | 13.6 | 0.297 | 0.1181 | 0.7 |
| 20 | 1.93 | 13.6 | 0.354 | 0.1204 | 1.0 |
| 21 | 1.98 | 13.6 | 0.372 | 0.1212 | 1.0 |
| 22 | 2.04 | 13.6 | 0.340 | 0.1247 | 0.8 |
| 23 | 2.09 | 13.5 | 0.334 | 0.1279 | 0.8 |
| 24 | 2.14 | 13.5 | 0.350 | 0.1309 | 0.8 |
| 25 | 2.20 | 13.5 | 0.374 | 0.1339 | 1.1 |
| 26 | 2.25 | 13.5 | 0.314 | 0.1342 | 0.7 |
| 27 | 2.31 | 13.5 | 0.347 | 0.1419 | 0.7 |
| 28 | 2.37 | 13.5 | 0.322 | 0.1419 | 0.6 |
| 29 | 2.44 | 13.5 | 0.425 | 0.1461 | 1.3 |
| 30 | 2.49 | 13.5 | 0.414 | 0.1534 | 1.0 |
| 31 | 2.57 | 13.5 | 0.343 | 0.1512 | 0.7 |
| 32 | 2.63 | 13.5 | 0.429 | 0.1509 | 1.1 |
| 33 | 2.69 | 13.5 | 0.376 | 0.1479 | 0.9 |
| 34 | 2.76 | 13.5 | 0.348 | 0.1526 | 0.7 |
| 35 | 2.81 | 13.4 | 0.300 | 0.1462 | 0.6 |
| 36 | 2.87 | 13.4 | 0.289 | 0.1499 | 0.5 |
| 37 | 2.93 | 13.4 | 0.316 | 0.1578 | 0.6 |
| 38 | 3.00 | 13.4 | 0.255 | 0.1643 | 0.3 |
| 39 | 3.06 | 13.4 | 0.236 | 0.1734 | 0.3 |
| 40 | 3.11 | 13.4 | 0.275 | 0.1781 | 0.4 |
| 41 | 3.17 | 13.4 | 0.256 | 0.1759 | 0.3 |
| 42 | 3.21 | 13.4 | 0.231 | 0.1675 | 0.3 |
| 43 | 3.25 | 13.4 | 0.196 | 0.1733 | 0.2 |
| 44 | 3.29 | 13.4 | 0.253 | 0.1841 | 0.3 |
| 45 | 3.35 | 13.3 | 0.201 | 0.1818 | 0.2 |
| 46 | 3.39 | 13.3 | 0.270 | 0.1836 | 0.3 |
| 47 | 3.44 | 13.3 | 0.215 | 0.1900 | 0.2 |
| 48 | 3.49 | 13.3 | 0.212 | 0.1893 | 0.2 |
| 49 | 3.53 | 13.3 | 0.227 | 0.1901 | 0.2 |
| 50 | 3.58 | 13.3 | 0.184 | 0.1983 | 0.2 |
| 51 | 3.62 | 13.3 | 0.229 | 0.1935 | 0.2 |
| 52 | 3.66 | 13.3 | 0.212 | 0.1951 | 0.2 |
| 53 | 3.70 | 13.3 | 0.232 | 0.1903 | 0.2 |
| 54 | 3.75 | 13.3 | 0.210 | 0.1922 | 0.2 |
| 55 | 3.80 | 13.3 | 0.252 | 0.1941 | 0.3 |
| 56 | 3.85 | 13.2 | 0.274 | 0.2007 | 0.3 |
| 57 | 3.90 | 13.2 | 0.271 | 0.2057 | 0.3 |
| 58 | 3.95 | 13.2 | 0.305 | 0.2141 | 0.4 |
| 59 | 4.01 | 13.2 | 0.285 | 0.2150 | 0.3 |
| 60 | 4.08 | 13.2 | 0.270 | 0.2216 | 0.3 |
| 61 | 4.14 | 13.2 | 0.216 | 0.2319 | 0.2 |
| 62 | 4.20 | 13.2 | 0.221 | 0.2458 | 0.2 |
| 63 | 4.26 | 13.2 | 0.276 | 0.2542 | 0.3 |
| 64 | 4.32 | 13.1 | 0.268 | 0.2679 | 0.3 |
| 65 | 4.38 | 13.1 | 0.268 | 0.2734 | 0.2 |
| 66 | 4.47 | 13.1 | 0.230 | 0.2830 | 0.2 |
| 67 | 4.54 | 13.1 | 0.288 | 0.2905 | 0.2 |
| 68 | 4.64 | 13.1 | 0.427 | 0.2944 | 0.5 |
| 69 | 4.73 | 13.0 | 0.469 | 0.3129 | 0.6 |
| 70 | 4.82 | 13.0 | 0.327 | 0.3384 | 0.3 |
| 71 | 4.91 | 13.0 | 0.399 | 0.3643 | 0.5 |
| 72 | 5.05 | 13.0 | 0.403 | 0.3477 | 0.4 |
| 73 | 6.41 | 12.5 | 0.540 | 0.3521 | 0.7 |
| 74 | 6.52 | 12.5 | 0.581 | 0.3556 | 0.8 |
| 75 | 7.04 | 12.3 | 2.311 | 0.2886 | 14.0 |
| 76 | 7.14 | 12.3 | 2.277 | 0.2968 | 13.7 |
| 77 | 7.99 | 12.0 | 1.802 | 0.2449 | 9.3 |
| 78 | 8.12 | 11.9 | 1.639 | 0.2301 | 9.3 |
| 79 | 8.32 | 11.8 | 0.543 | 0.1937 | 1.3 |
| 80 | 8.42 | 11.8 | 0.240 | 0.2060 | 0.2 |
| 81 | 8.54 | 11.7 | 0.297 | 0.1716 | 0.5 |
| 82 | 8.58 | 11.7 | 0.293 | 0.1613 | 0.5 |
| 83 | 8.62 | 11.7 | 0.353 | 0.1569 | 0.7 |
| 84 | 8.66 | 11.7 | 0.321 | 0.1504 | 0.6 |
| 85 | 8.71 | 11.7 | 0.234 | 0.1441 | 0.4 |
| 86 | 8.76 | 11.6 | 0.392 | 0.1404 | 0.9 |
| 87 | 8.88 | 11.6 | 0.664 | 0.1387 | 2.6 |
| 88 | 8.97 | 11.5 | 0.816 | 0.1274 | 4.0 |
| 89 | 9.42 | 11.4 | 1.554 | 0.1337 | 12.5 |
| 90 | 9.56 | 11.3 | 1.489 | 0.1402 | 10.9 |
| 91 | 10.15 | 11.0 | 1.270 | 0.1413 | 8.0 |
| 92 | 10.25 | 11.0 | 1.269 | 0.1449 | 6.8 |
| 93 | 10.75 | 10.7 | 1.523 | 0.1130 | 12.5 |
| 94 | 10.81 | 10.7 | 1.372 | 0.1119 | 10.6 |
| 95 | 11.29 | 10.5 | 0.858 | 0.1095 | 4.5 |
| 96 | 11.33 | 10.5 | 0.931 | 0.1057 | 5.1 |
| 97 | 11.86 | 10.2 | 0.214 | 0.1534 | 0.2 |
| 98 | 11.98 | 10.2 | 0.369 | 0.1453 | 0.6 |
| 99 | 12.12 | 10.1 | 0.546 | 0.1601 | 1.5 |
| 100 | 12.26 | 10.0 | 0.598 | 0.1636 | 1.4 |
| 101 | 12.69 | 9.8 | 1.686 | 0.1323 | 12.8 |
| 102 | 12.80 | 9.8 | 1.514 | 0.1375 | 9.6 |
| 103 | 13.10 | 9.6 | 0.284 | 0.1793 | 0.4 |
| 104 | 13.17 | 9.6 | 0.240 | 0.1698 | 0.3 |
| 105 | 13.26 | 9.5 | 0.269 | 0.1489 | 0.3 |
| 106 | 13.29 | 9.5 | 0.227 | 0.1507 | 0.2 |
| 107 | 13.33 | 9.5 | 0.276 | 0.1446 | 0.3 |
| 108 | 13.39 | 9.5 | 0.192 | 0.1305 | 0.2 |
| 109 | 14.67 | 8.8 | 0.439 | 0.0526 | 2.3 |
| 110 | 14.75 | 8.8 | 0.491 | 0.0531 | 3.2 |
| 111 | 14.84 | 8.7 | 0.567 | 0.0595 | 3.2 |
| 112 | 14.92 | 8.7 | 0.484 | 0.0631 | 2.9 |
| 113 | 14.97 | 8.7 | 0.421 | 0.0631 | 1.8 |
| 114 | 15.02 | 8.6 | 0.537 | 0.0665 | 2.9 |
| 115 | 15.09 | 8.6 | 0.473 | 0.0682 | 2.7 |
| 116 | 15.14 | 8.6 | 0.435 | 0.0718 | 2.6 |
| 117 | 15.20 | 8.5 | 0.434 | 0.0724 | 1.9 |
| 118 | 15.26 | 8.5 | 0.592 | 0.0762 | 2.4 |
| 119 | 15.37 | 8.5 | 0.757 | 0.0787 | 5.0 |
| 120 | 15.58 | 8.3 | 1.360 | 0.0723 | 20.0 |
| 121 | 16.50 | 7.9 | 0.535 | 0.2090 | 0.7 |
| 122 | 16.58 | 7.8 | 0.416 | 0.2089 | 0.5 |
| 123 | 16.69 | 7.8 | 0.424 | 0.1623 | 0.6 |
| 124 | 16.76 | 7.8 | 0.570 | 0.1578 | 1.2 |
| 125 | 16.82 | 7.7 | 0.714 | 0.1675 | 1.8 |
| 126 | 16.90 | 7.7 | 0.751 | 0.1530 | 2.3 |
| 127 | 16.97 | 7.7 | 0.609 | 0.1518 | 2.2 |
| 128 | 17.11 | 7.6 | 0.799 | 0.1552 | 3.0 |
| 129 | 17.23 | 7.5 | 1.469 | 0.1596 | 9.2 |
| 130 | 17.34 | 7.5 | 1.295 | 0.1503 | 8.6 |
| 131 | 17.95 | 7.2 | 1.423 | 0.1262 | 9.0 |
| 132 | 18.06 | 7.1 | 1.627 | 0.1258 | 11.5 |
| 133 | 20.53 | 6.0 | 0.655 | 0.3268 | 0.5 |
| 134 | 20.74 | 5.9 | 0.652 | 0.2807 | 0.6 |
| 135 | 21.12 | 5.7 | 1.491 | 0.2773 | 3.0 |
| 136 | 21.34 | 5.6 | 1.483 | 0.2616 | 3.0 |
| 137 | 21.96 | 5.3 | 1.817 | 0.1915 | 6.3 |
| 138 | 22.14 | 5.3 | 1.826 | 0.1569 | 7.1 |
| 139 | 22.65 | 5.1 | 1.236 | 0.0865 | 5.7 |
| 140 | 22.77 | 5.0 | 1.165 | 0.0976 | 5.1 |
| 141 | 23.00 | 4.9 | 0.178 | 0.1240 | 0.1 |
| 142 | 23.03 | 4.9 | 0.161 | 0.1276 | 0.1 |
| 143 | 23.18 | 4.8 | 0.208 | 0.1076 | 0.1 |
| 144 | 23.25 | 4.8 | 0.211 | 0.1172 | 0.1 |
| 145 | 26.74 | 3.6 | 2.087 | 0.4359 | 2.5 |
| 146 | 26.95 | 3.5 | 3.047 | 0.3983 | 7.9 |
| 147 | 27.99 | 3.2 | 3.637 | 0.2336 | 11.7 |
| 148 | 28.44 | 3.1 | 3.627 | 0.2317 | 10.4 |
| 149 | 29.34 | 2.8 | 2.543 | 0.2444 | 4.4 |
| 150 | 29.59 | 2.7 | 1.912 | 0.2711 | 2.5 |
| 151 | 30.33 | 2.6 | 1.642 | 0.2865 | 1.5 |
| 152 | 30.50 | 2.5 | 1.840 | 0.2735 | 1.9 |
| 153 | 30.97 | 2.4 | 0.947 | 0.2901 | 0.5 |
| 154 | 31.13 | 2.4 | 0.912 | 0.3212 | 0.5 |
| 155 | 31.29 | 2.3 | 0.327 | 0.3425 | 0.1 |
| 156 | 31.42 | 2.3 | 0.315 | 0.3306 | 0.0 |
| 157 | 32.63 | 2.0 | 0.695 | 0.0850 | 0.8 |
| 158 | 32.82 | 2.0 | 0.907 | 0.0749 | 1.4 |
| 159 | 33.04 | 2.0 | 1.115 | 0.1151 | 1.3 |
| 160 | 33.21 | 1.9 | 1.327 | 0.1161 | 1.9 |
| 161 | 33.34 | 1.9 | 1.089 | 0.1066 | 1.3 |
| 162 | 33.55 | 1.9 | 1.726 | 0.1236 | 2.9 |
| 163 | 33.92 | 1.8 | 1.448 | 0.1061 | 2.0 |
| 164 | 34.03 | 1.8 | 1.271 | 0.1073 | 1.6 |
| 165 | 34.44 | 1.7 | 0.959 | 0.0907 | 1.0 |
| 166 | 34.57 | 1.7 | 0.974 | 0.0951 | 1.1 |
| 167 | 34.76 | 1.6 | 0.419 | 0.0893 | 0.2 |
| 168 | 34.92 | 1.6 | 0.425 | 0.0944 | 0.2 |
| 169 | 37.72 | 1.2 | 0.262 | 0.1292 | 0.0 |
| 170 | 37.86 | 1.2 | 0.160 | 0.1445 | 0.0 |
| 171 | 37.92 | 1.2 | 0.213 | 0.1456 | 0.0 |
| 172 | 38.01 | 1.2 | 0.251 | 0.1484 | 0.0 |
| 173 | 38.08 | 1.2 | 0.246 | 0.1437 | 0.0 |
| 174 | 38.17 | 1.1 | 0.291 | 0.1335 | 0.0 |
| 175 | 38.26 | 1.1 | 0.321 | 0.1231 | 0.1 |
| 176 | 38.36 | 1.1 | 0.427 | 0.1112 | 0.1 |
| 177 | 38.48 | 1.1 | 0.582 | 0.1021 | 0.3 |
| 178 | 38.68 | 1.1 | 1.035 | 0.1006 | 0.8 |
| 179 | 38.95 | 1.0 | 1.703 | 0.1124 | 1.7 |
| 180 | 39.58 | 1.0 | 1.888 | 0.1321 | 1.8 |

The heat capacity comes to 1.69 MJ/(m³ K), and the last column to 0.570 W/(m K). The mean mode moves at 0.57 km/s and has a width of 0.16 THz, against a mean spacing between branches of 40.13/180 = 0.22 THz. Weighted by the particle conductivity, the median speed is 1.87 km/s, the median lifetime 1.5 ps and the median mean free path 2.5 nm.

#### The conductivity

Conductivities are in W/(m K). x, y and z are the Cartesian axes in which the conventional cell's unit vectors are a = (1.000, 0.006, −0.003), b = (0.158, 0.987, 0.001), c = (0.097, 0.102, 0.990).

| T (K) | xx | yy | zz | yz | xz | xy | Mean as particles | Mean between branches | Mean in total | Width ÷ frequency, capped at 100%, mean by heat capacity |
| --- | --- | --- | --- | --- | --- | --- | --- | --- | --- | --- |
| 50 | 1.867 | 1.292 | 2.367 | −0.057 | −0.533 | −0.079 | 1.776 | 0.066 | 1.842 | 0.7% |
| 100 | 0.987 | 0.620 | 1.392 | 0.007 | −0.425 | −0.067 | 0.832 | 0.168 | 1.000 | 1.6% |
| 150 | 0.887 | 0.491 | 1.381 | 0.038 | −0.520 | −0.075 | 0.684 | 0.236 | 0.920 | 2.3% |
| 200 | 0.872 | 0.448 | 1.425 | 0.056 | −0.587 | −0.081 | 0.630 | 0.285 | 0.915 | 2.8% |
| 300 | 0.871 | 0.430 | 1.467 | 0.071 | −0.641 | −0.086 | 0.570 | 0.353 | 0.923 | 3.7% |
| 400 | 0.861 | 0.437 | 1.447 | 0.072 | −0.632 | −0.087 | 0.520 | 0.395 | 0.915 | 4.6% |
| 500 | 0.841 | 0.446 | 1.394 | 0.068 | −0.598 | −0.084 | 0.472 | 0.422 | 0.894 | 5.5% |
| 600 | 0.818 | 0.454 | 1.332 | 0.064 | −0.557 | −0.080 | 0.427 | 0.441 | 0.868 | 6.3% |
| 750 | 0.784 | 0.462 | 1.243 | 0.056 | −0.498 | −0.073 | 0.369 | 0.460 | 0.830 | 7.7% |
| 900 | 0.756 | 0.469 | 1.168 | 0.051 | −0.446 | −0.067 | 0.323 | 0.475 | 0.798 | 9.0% |

At 300 K the principal values are 0.402, 0.482 and 1.88, and the terms between branches give 38% of the mean. From 300 to 600 K the mean goes as T to the power −0.09, where particles with a classical heat capacity would give −1. The value at 50 K hangs on few modes, and is the least sure.

With the heat capacity C, the mean conductivity gives the diffusivity κ/C, which sets how fast a change of temperature spreads, and the effusivity √(κC), which sets how much heat a surface takes up.

| T (K) | κ (W/(m K)) | C (MJ/(m³ K)) | Diffusivity (mm²/s) | Effusivity (W √s/(m² K)) |
| --- | --- | --- | --- | --- |
| 100 | 1.000 | 0.945 | 1.06 | 970 |
| 300 | 0.923 | 1.69 | 0.548 | 1250 |
| 600 | 0.868 | 2.13 | 0.407 | 1360 |

#### Which phonons carry it

| Frequency (THz) | Particle conductivity at 300 K (mW/(m K)) |
| --- | --- |
| 0.00 to 2.00 | 190.7 |
| 2.00 to 4.00 | 18.7 |
| 4.00 to 6.00 | 4.3 |
| 6.00 to 8.00 | 38.5 |
| 8.00 to 10.00 | 45.3 |
| 10.00 to 12.00 | 47.2 |
| 12.00 to 14.00 | 27.5 |
| 14.00 to 16.00 | 49.4 |
| 16.00 to 18.00 | 47.6 |
| 18.00 to 20.01 | 4.3 |
| 20.01 to 22.01 | 11.4 |
| 22.01 to 24.01 | 20.3 |
| 24.01 to 26.01 | 0.0 |
| 26.01 to 28.01 | 17.6 |
| 28.01 to 30.01 | 21.8 |
| 30.01 to 32.01 | 4.4 |
| 32.01 to 34.01 | 11.9 |
| 34.01 to 36.01 | 3.9 |
| 36.01 to 38.01 | 0.1 |
| 38.01 to 40.01 | 4.9 |

| Mean free path up to (nm) | Share of the particle conductivity |
| --- | --- |
| 0.24 | 1.0% |
| 0.48 | 4.1% |
| 0.96 | 10.4% |
| 1.9 | 34.6% |
| 3.9 | 65.4% |
| 7.7 | 74.2% |
| 15 | 85.0% |
| 31 | 97.6% |

Walls a distance L apart add a rate of about v/L to each mode. This is the mean conductivity with them, taking the terms between branches as unchanged, beside that of an isotopically pure crystal.

| T (K) | Large crystal | L = 10 nm | L = 30 nm | L = 100 nm | L = 1,000 nm | No isotopes |
| --- | --- | --- | --- | --- | --- | --- |
| 100 | 1.000 | 0.469 | 0.617 | 0.786 | 0.965 | 1.00 |
| 300 | 0.923 | 0.753 | 0.835 | 0.888 | 0.919 | 0.927 |
| 600 | 0.868 | 0.795 | 0.836 | 0.857 | 0.867 | 0.871 |

#### Convergence

At 300 K, as means over directions in W/(m K):

| Run | Wave vectors | Range of the constants (Å) | As particles | Between branches | Total |
| --- | --- | --- | --- | --- | --- |
| Main | 60 | 5.42 | 0.570 | 0.353 | 0.923 |
| Coarser mesh | 36 | 5.42 | 0.520 | 0.365 | 0.885 |
| Coarser mesh and shorter range | 36 | 4.45 | 0.502 | 0.371 | 0.873 |

The runs' differences give an error bar on the mean at 300 K. Where the finer mesh gives more, what a mesh misses is taken to go as its spacing.

| Source | Arithmetic | Change (W/(m K)) |
| --- | --- | --- |
| Mesh, carried on to an endless one | (0.923 − 0.885)/(∛(60/36) − 1) | 0.205 |
| Range of the constants | 0.873 − 0.885 | −0.012 |

The root of the sum of their squares is 0.205 W/(m K).

A finite mesh misses the longest sound waves, and relaxation times treat collisions that keep the crystal momentum as if they resisted the flow. Both tend to make the value too low, and leaving out four-phonon scattering and defects makes it too high.

### Ordering F3-1

The structure (60 atoms in the primitive cell) is at rest in the potential, and its harmonic constants come from a supercell of 2520 atoms.

#### How anharmonic it is

Six supercells were drawn at each temperature from the harmonic phonons' own distribution of displacements, with zero-point motion and without modes under 0.3 THz. The measure is the rms of the force that the harmonic constants miss, over the rms of the whole force. The test's supercell is smaller than the phonons', and has harmonic constants of its own. Perturbation theory is taken here to be rough where that passes 0.4.

| T (K) | All atoms | O | P | K | Rb | Tl |
| --- | --- | --- | --- | --- | --- | --- |
| 100 | 0.182 | 0.190 | 0.174 | 0.264 | 0.262 | 0.215 |
| 300 | 0.257 | 0.285 | 0.218 | 0.403 | 0.420 | 0.409 |
| 600 | 0.375 | 0.428 | 0.290 | 0.569 | 0.493 | 0.492 |

#### Third-order force constants

Each atom of the primitive cell was moved by ±0.03 Å along each axis, together with each atom within 5.64 Å of it, in a supercell of 120 atoms. That took 98,064 supercells. From the force F on a third atom, Φ = −[F(+,+) − F(+,−) − F(−,+) + F(−,−)]/(4h²), where h is the step. The constants were kept for the 64,842 ordered sets of three atoms, the first in the primitive cell, that all lie within that range of one another. They should not depend on the order of the three, and averaging over the orders changed them by 0.32%. They should also sum to zero over any one atom, since moving the whole crystal costs nothing. The cut-off breaks that rule slightly, and restoring it changed them by 0.21%.

#### Widths

A mode decays into two others, or merges with one, at a rate given by the golden rule, and its width is that rate over 2π. The sum runs over a mesh of 60 wave vectors, of which 31 are distinct, with tetrahedra for the conservation of energy. Natural isotopes add a width that doesn't depend on temperature. Widths here are full widths in THz, and a lifetime is τ = 1/(2π × width). These are the optical modes at Γ. The rule fails for a mode that is wider than its frequency, and overstates the isotopes' width in a flat branch. No separate long-range electric term is added to the phonons, so the splitting of longitudinal from transverse optical modes is missing at Γ and rough near it.

| Mode | THz | Width at 100 K | 300 K | 600 K | From isotopes | Lifetime at 300 K (ps) |
| --- | --- | --- | --- | --- | --- | --- |
| 4 | 1.09 | 0.0178 | 0.0588 | 0.1189 | 0.0000 | 2.70 |
| 5 | 1.13 | 0.0131 | 0.0434 | 0.0877 | 0.0001 | 3.66 |
| 6 | 1.14 | 0.0264 | 0.0858 | 0.1730 | 0.0001 | 1.85 |
| 7 | 1.19 | 0.0190 | 0.0630 | 0.1273 | 0.0001 | 2.52 |
| 8 | 1.24 | 0.0320 | 0.1050 | 0.2118 | 0.0001 | 1.51 |
| 9 | 1.27 | 0.0225 | 0.0735 | 0.1483 | 0.0001 | 2.16 |
| 10 | 1.28 | 0.0271 | 0.0888 | 0.1793 | 0.0001 | 1.79 |
| 11 | 1.34 | 0.0176 | 0.0584 | 0.1180 | 0.0001 | 2.72 |
| 12 | 1.36 | 0.0168 | 0.0560 | 0.1133 | 0.0001 | 2.84 |
| 13 | 1.45 | 0.0189 | 0.0628 | 0.1270 | 0.0001 | 2.53 |
| 14 | 1.62 | 0.0344 | 0.1142 | 0.2309 | 0.0000 | 1.39 |
| 15 | 1.63 | 0.0187 | 0.0626 | 0.1268 | 0.0001 | 2.54 |
| 16 | 1.67 | 0.0315 | 0.1047 | 0.2117 | 0.0000 | 1.52 |
| 17 | 1.72 | 0.0225 | 0.0749 | 0.1517 | 0.0001 | 2.12 |
| 18 | 1.81 | 0.0225 | 0.0745 | 0.1507 | 0.0001 | 2.13 |
| 19 | 1.89 | 0.0289 | 0.0964 | 0.1952 | 0.0002 | 1.65 |
| 20 | 1.96 | 0.0275 | 0.0920 | 0.1864 | 0.0000 | 1.73 |
| 21 | 2.00 | 0.0308 | 0.1019 | 0.2061 | 0.0002 | 1.56 |
| 22 | 2.11 | 0.0295 | 0.0976 | 0.1974 | 0.0002 | 1.63 |
| 23 | 2.14 | 0.0346 | 0.1135 | 0.2294 | 0.0003 | 1.40 |
| 24 | 2.17 | 0.0368 | 0.1193 | 0.2407 | 0.0001 | 1.33 |
| 25 | 2.18 | 0.0401 | 0.1286 | 0.2594 | 0.0002 | 1.24 |
| 26 | 2.23 | 0.0611 | 0.1965 | 0.3963 | 0.0001 | 0.809 |
| 27 | 2.38 | 0.0850 | 0.2685 | 0.5403 | 0.0001 | 0.593 |
| 28 | 2.39 | 0.0401 | 0.1295 | 0.2613 | 0.0001 | 1.23 |
| 29 | 2.46 | 0.0627 | 0.1973 | 0.3970 | 0.0001 | 0.806 |
| 30 | 2.56 | 0.0359 | 0.1163 | 0.2347 | 0.0003 | 1.37 |
| 31 | 2.58 | 0.0437 | 0.1382 | 0.2783 | 0.0002 | 1.15 |
| 32 | 2.61 | 0.0430 | 0.1364 | 0.2747 | 0.0001 | 1.17 |
| 33 | 2.65 | 0.0422 | 0.1330 | 0.2677 | 0.0003 | 1.19 |
| 34 | 2.74 | 0.0509 | 0.1623 | 0.3270 | 0.0002 | 0.979 |
| 35 | 2.79 | 0.0447 | 0.1441 | 0.2909 | 0.0003 | 1.10 |
| 36 | 2.81 | 0.0567 | 0.1792 | 0.3609 | 0.0001 | 0.888 |
| 37 | 2.86 | 0.0369 | 0.1180 | 0.2381 | 0.0005 | 1.34 |
| 38 | 2.94 | 0.0459 | 0.1445 | 0.2910 | 0.0005 | 1.10 |
| 39 | 3.02 | 0.0511 | 0.1596 | 0.3213 | 0.0008 | 0.992 |
| 40 | 3.06 | 0.0550 | 0.1708 | 0.3436 | 0.0004 | 0.930 |
| 41 | 3.11 | 0.0448 | 0.1402 | 0.2822 | 0.0005 | 1.13 |
| 42 | 3.13 | 0.0514 | 0.1612 | 0.3249 | 0.0004 | 0.985 |
| 43 | 3.17 | 0.0528 | 0.1656 | 0.3338 | 0.0005 | 0.958 |
| 44 | 3.20 | 0.0548 | 0.1720 | 0.3465 | 0.0005 | 0.922 |
| 45 | 3.32 | 0.0513 | 0.1620 | 0.3269 | 0.0005 | 0.979 |
| 46 | 3.35 | 0.0541 | 0.1672 | 0.3362 | 0.0009 | 0.947 |
| 47 | 3.43 | 0.0639 | 0.1998 | 0.4029 | 0.0005 | 0.795 |
| 48 | 3.46 | 0.0620 | 0.1951 | 0.3938 | 0.0010 | 0.812 |
| 49 | 3.48 | 0.0494 | 0.1551 | 0.3136 | 0.0007 | 1.02 |
| 50 | 3.51 | 0.0700 | 0.2195 | 0.4429 | 0.0010 | 0.722 |
| 51 | 3.58 | 0.0511 | 0.1595 | 0.3218 | 0.0004 | 0.996 |
| 52 | 3.64 | 0.0590 | 0.1883 | 0.3810 | 0.0004 | 0.844 |
| 53 | 3.69 | 0.0524 | 0.1663 | 0.3367 | 0.0011 | 0.951 |
| 54 | 3.76 | 0.0763 | 0.2370 | 0.4782 | 0.0002 | 0.671 |
| 55 | 3.85 | 0.0737 | 0.2279 | 0.4592 | 0.0014 | 0.694 |
| 56 | 3.91 | 0.0767 | 0.2411 | 0.4875 | 0.0016 | 0.656 |
| 57 | 3.97 | 0.0721 | 0.2266 | 0.4577 | 0.0010 | 0.699 |
| 58 | 4.02 | 0.0675 | 0.2130 | 0.4314 | 0.0014 | 0.742 |
| 59 | 4.16 | 0.0855 | 0.2671 | 0.5394 | 0.0016 | 0.592 |
| 60 | 4.18 | 0.0703 | 0.2173 | 0.4393 | 0.0011 | 0.729 |
| 61 | 4.21 | 0.0844 | 0.2652 | 0.5374 | 0.0007 | 0.599 |
| 62 | 4.25 | 0.0998 | 0.3014 | 0.6062 | 0.0018 | 0.525 |
| 63 | 4.36 | 0.0758 | 0.2368 | 0.4783 | 0.0009 | 0.670 |
| 64 | 4.45 | 0.0828 | 0.2529 | 0.5111 | 0.0004 | 0.628 |
| 65 | 4.52 | 0.0932 | 0.2902 | 0.5888 | 0.0007 | 0.547 |
| 66 | 4.62 | 0.1142 | 0.3435 | 0.6913 | 0.0025 | 0.460 |
| 67 | 4.62 | 0.0785 | 0.2467 | 0.5012 | 0.0004 | 0.644 |
| 68 | 4.68 | 0.0890 | 0.2814 | 0.5719 | 0.0006 | 0.564 |
| 69 | 4.83 | 0.0996 | 0.3047 | 0.6163 | 0.0010 | 0.521 |
| 70 | 4.88 | 0.0989 | 0.3119 | 0.6329 | 0.0015 | 0.508 |
| 71 | 4.99 | 0.1162 | 0.3509 | 0.7070 | 0.0005 | 0.453 |
| 72 | 5.06 | 0.1236 | 0.3738 | 0.7534 | 0.0003 | 0.425 |
| 73 | 6.18 | 0.1100 | 0.3224 | 0.6493 | 0.0000 | 0.494 |
| 74 | 6.31 | 0.1237 | 0.3525 | 0.7063 | 0.0003 | 0.451 |
| 75 | 7.58 | 0.1230 | 0.3305 | 0.6606 | 0.0000 | 0.481 |
| 76 | 7.61 | 0.0914 | 0.2625 | 0.5317 | 0.0000 | 0.606 |
| 77 | 7.65 | 0.1058 | 0.2939 | 0.5915 | 0.0000 | 0.542 |
| 78 | 7.70 | 0.0917 | 0.2571 | 0.5195 | 0.0001 | 0.619 |
| 79 | 8.27 | 0.0711 | 0.2080 | 0.4278 | 0.0001 | 0.765 |
| 80 | 8.41 | 0.0910 | 0.2511 | 0.5087 | 0.0035 | 0.625 |
| 81 | 8.54 | 0.0687 | 0.1909 | 0.3872 | 0.0019 | 0.826 |
| 82 | 8.61 | 0.0596 | 0.1615 | 0.3254 | 0.0014 | 0.977 |
| 83 | 8.67 | 0.0804 | 0.2162 | 0.4340 | 0.0016 | 0.731 |
| 84 | 8.70 | 0.0642 | 0.1690 | 0.3378 | 0.0030 | 0.925 |
| 85 | 8.73 | 0.0543 | 0.1494 | 0.3013 | 0.0005 | 1.06 |
| 86 | 8.83 | 0.0621 | 0.1656 | 0.3316 | 0.0013 | 0.954 |
| 87 | 9.11 | 0.0471 | 0.1353 | 0.2768 | 0.0003 | 1.17 |
| 88 | 9.17 | 0.0552 | 0.1541 | 0.3127 | 0.0000 | 1.03 |
| 89 | 9.18 | 0.0705 | 0.1864 | 0.3745 | 0.0000 | 0.854 |
| 90 | 9.24 | 0.0550 | 0.1569 | 0.3223 | 0.0001 | 1.01 |
| 91 | 10.41 | 0.0319 | 0.1022 | 0.2154 | 0.0004 | 1.55 |
| 92 | 10.46 | 0.0324 | 0.1031 | 0.2172 | 0.0000 | 1.54 |
| 93 | 10.57 | 0.0357 | 0.1085 | 0.2259 | 0.0001 | 1.47 |
| 94 | 10.59 | 0.0406 | 0.1175 | 0.2422 | 0.0001 | 1.35 |
| 95 | 11.38 | 0.0515 | 0.1306 | 0.2639 | 0.0013 | 1.21 |
| 96 | 11.42 | 0.0391 | 0.1026 | 0.2096 | 0.0016 | 1.53 |
| 97 | 11.75 | 0.0521 | 0.1372 | 0.2774 | 0.0000 | 1.16 |
| 98 | 11.81 | 0.0488 | 0.1317 | 0.2675 | 0.0033 | 1.18 |
| 99 | 12.24 | 0.0417 | 0.1170 | 0.2398 | 0.0008 | 1.35 |
| 100 | 12.33 | 0.0422 | 0.1185 | 0.2441 | 0.0000 | 1.34 |
| 101 | 12.36 | 0.0451 | 0.1270 | 0.2619 | 0.0000 | 1.25 |
| 102 | 12.42 | 0.0403 | 0.1170 | 0.2431 | 0.0003 | 1.36 |
| 103 | 13.12 | 0.0724 | 0.1883 | 0.3764 | 0.0072 | 0.814 |
| 104 | 13.18 | 0.0823 | 0.2144 | 0.4283 | 0.0034 | 0.731 |
| 105 | 13.26 | 0.0497 | 0.1301 | 0.2650 | 0.0057 | 1.17 |
| 106 | 13.31 | 0.0469 | 0.1309 | 0.2720 | 0.0046 | 1.17 |
| 107 | 13.37 | 0.0502 | 0.1342 | 0.2766 | 0.0033 | 1.16 |
| 108 | 13.39 | 0.0460 | 0.1260 | 0.2607 | 0.0091 | 1.18 |
| 109 | 14.70 | 0.0209 | 0.0557 | 0.1149 | 0.0009 | 2.81 |
| 110 | 14.74 | 0.0201 | 0.0536 | 0.1107 | 0.0008 | 2.93 |
| 111 | 14.81 | 0.0244 | 0.0607 | 0.1223 | 0.0017 | 2.55 |
| 112 | 14.86 | 0.0223 | 0.0555 | 0.1133 | 0.0020 | 2.77 |
| 113 | 14.95 | 0.0241 | 0.0604 | 0.1241 | 0.0017 | 2.57 |
| 114 | 14.99 | 0.0267 | 0.0643 | 0.1306 | 0.0015 | 2.42 |
| 115 | 15.02 | 0.0269 | 0.0722 | 0.1548 | 0.0009 | 2.18 |
| 116 | 15.11 | 0.0289 | 0.0773 | 0.1657 | 0.0015 | 2.02 |
| 117 | 15.26 | 0.0319 | 0.0790 | 0.1595 | 0.0017 | 1.97 |
| 118 | 15.30 | 0.0322 | 0.0798 | 0.1610 | 0.0007 | 1.98 |
| 119 | 15.34 | 0.0341 | 0.0824 | 0.1657 | 0.0017 | 1.89 |
| 120 | 15.42 | 0.0349 | 0.0907 | 0.1843 | 0.0010 | 1.73 |
| 121 | 16.53 | 0.0622 | 0.1658 | 0.3488 | 0.0068 | 0.922 |
| 122 | 16.61 | 0.0649 | 0.1655 | 0.3423 | 0.0060 | 0.928 |
| 123 | 16.66 | 0.0695 | 0.1869 | 0.3945 | 0.0020 | 0.843 |
| 124 | 16.72 | 0.0751 | 0.1820 | 0.3736 | 0.0016 | 0.867 |
| 125 | 16.74 | 0.0618 | 0.1493 | 0.3077 | 0.0013 | 1.06 |
| 126 | 16.78 | 0.0430 | 0.1117 | 0.2377 | 0.0026 | 1.39 |
| 127 | 17.00 | 0.0478 | 0.1471 | 0.3136 | 0.0058 | 1.04 |
| 128 | 17.11 | 0.0433 | 0.1235 | 0.2610 | 0.0036 | 1.25 |
| 129 | 17.18 | 0.0481 | 0.1575 | 0.3391 | 0.0017 | 0.999 |
| 130 | 17.29 | 0.0392 | 0.1269 | 0.2752 | 0.0019 | 1.24 |
| 131 | 18.06 | 0.0612 | 0.1397 | 0.2867 | 0.0020 | 1.12 |
| 132 | 18.14 | 0.0686 | 0.1553 | 0.3183 | 0.0011 | 1.02 |
| 133 | 20.39 | 0.1510 | 0.3304 | 0.6534 | 0.0000 | 0.482 |
| 134 | 20.58 | 0.1301 | 0.2666 | 0.5114 | 0.0024 | 0.592 |
| 135 | 21.43 | 0.1354 | 0.2633 | 0.5097 | 0.0010 | 0.602 |
| 136 | 21.49 | 0.1376 | 0.2704 | 0.5215 | 0.0005 | 0.587 |
| 137 | 21.65 | 0.1383 | 0.2686 | 0.5167 | 0.0003 | 0.592 |
| 138 | 21.72 | 0.1331 | 0.2573 | 0.4954 | 0.0008 | 0.617 |
| 139 | 22.74 | 0.0503 | 0.1135 | 0.2365 | 0.0010 | 1.39 |
| 140 | 22.80 | 0.0580 | 0.1251 | 0.2549 | 0.0004 | 1.27 |
| 141 | 22.95 | 0.0482 | 0.1037 | 0.2092 | 0.0076 | 1.43 |
| 142 | 23.03 | 0.0435 | 0.0953 | 0.1916 | 0.0010 | 1.65 |
| 143 | 23.07 | 0.0596 | 0.1172 | 0.2300 | 0.0001 | 1.36 |
| 144 | 23.10 | 0.0489 | 0.0992 | 0.1938 | 0.0036 | 1.55 |
| 145 | 26.52 | 0.2692 | 0.5138 | 0.9760 | 0.0007 | 0.309 |
| 146 | 26.52 | 0.2734 | 0.5212 | 0.9893 | 0.0008 | 0.305 |
| 147 | 28.60 | 0.0826 | 0.1840 | 0.3600 | 0.0032 | 0.850 |
| 148 | 28.66 | 0.0913 | 0.2015 | 0.3941 | 0.0029 | 0.779 |
| 149 | 29.01 | 0.0985 | 0.2116 | 0.4171 | 0.0020 | 0.745 |
| 150 | 29.04 | 0.1104 | 0.2327 | 0.4547 | 0.0025 | 0.677 |
| 151 | 30.77 | 0.1596 | 0.2538 | 0.4387 | 0.0013 | 0.624 |
| 152 | 30.83 | 0.1637 | 0.2646 | 0.4597 | 0.0004 | 0.601 |
| 153 | 30.90 | 0.1477 | 0.2417 | 0.4221 | 0.0002 | 0.658 |
| 154 | 31.04 | 0.2048 | 0.3276 | 0.5661 | 0.0099 | 0.472 |
| 155 | 31.32 | 0.1370 | 0.2408 | 0.4260 | 0.0173 | 0.617 |
| 156 | 31.39 | 0.1288 | 0.2217 | 0.3899 | 0.0204 | 0.657 |
| 157 | 32.65 | 0.0441 | 0.0757 | 0.1344 | 0.0069 | 1.93 |
| 158 | 32.73 | 0.0450 | 0.0716 | 0.1241 | 0.0037 | 2.11 |
| 159 | 33.08 | 0.0625 | 0.0844 | 0.1376 | 0.0083 | 1.72 |
| 160 | 33.13 | 0.0702 | 0.0957 | 0.1569 | 0.0054 | 1.57 |
| 161 | 33.16 | 0.0451 | 0.0672 | 0.1147 | 0.0078 | 2.12 |
| 162 | 33.20 | 0.0578 | 0.0817 | 0.1363 | 0.0077 | 1.78 |
| 163 | 34.18 | 0.0511 | 0.0878 | 0.1580 | 0.0025 | 1.76 |
| 164 | 34.22 | 0.0699 | 0.1081 | 0.1871 | 0.0013 | 1.45 |
| 165 | 34.27 | 0.0599 | 0.0937 | 0.1625 | 0.0004 | 1.69 |
| 166 | 34.31 | 0.0528 | 0.0877 | 0.1559 | 0.0036 | 1.74 |
| 167 | 34.73 | 0.0444 | 0.0896 | 0.1696 | 0.0174 | 1.49 |
| 168 | 34.84 | 0.0536 | 0.1012 | 0.1881 | 0.0191 | 1.32 |
| 169 | 37.65 | 0.1009 | 0.1503 | 0.2485 | 0.0303 | 0.881 |
| 170 | 37.74 | 0.0821 | 0.1336 | 0.2283 | 0.0463 | 0.885 |
| 171 | 37.76 | 0.0846 | 0.1299 | 0.2171 | 0.0582 | 0.846 |
| 172 | 37.78 | 0.0944 | 0.1327 | 0.2142 | 0.0555 | 0.845 |
| 173 | 37.93 | 0.0850 | 0.1190 | 0.1916 | 0.0040 | 1.29 |
| 174 | 38.00 | 0.0697 | 0.1005 | 0.1638 | 0.0270 | 1.25 |
| 175 | 38.34 | 0.0677 | 0.1062 | 0.1789 | 0.0109 | 1.36 |
| 176 | 38.43 | 0.0634 | 0.0921 | 0.1503 | 0.0245 | 1.36 |
| 177 | 38.69 | 0.0511 | 0.0746 | 0.1223 | 0.0071 | 1.95 |
| 178 | 38.80 | 0.0602 | 0.0900 | 0.1488 | 0.0039 | 1.70 |
| 179 | 38.89 | 0.0670 | 0.1003 | 0.1657 | 0.0074 | 1.48 |
| 180 | 39.23 | 0.1401 | 0.1917 | 0.3040 | 0.0012 | 0.825 |

Over the whole mesh at 300 K, with the branches numbered by frequency and the means weighted by heat capacity:

| Branch | Mean THz | Heat capacity (kJ/(m³ K)) | Mean speed (km/s) | Mean width (THz) | Particle conductivity (mW/(m K)) |
| --- | --- | --- | --- | --- | --- |
| 1 | 0.71 | 13.4 | 1.419 | 0.0304 | 91.7 |
| 2 | 0.84 | 13.4 | 1.168 | 0.0343 | 61.0 |
| 3 | 0.98 | 13.4 | 0.661 | 0.0498 | 22.6 |
| 4 | 1.07 | 13.6 | 0.376 | 0.0556 | 3.0 |
| 5 | 1.13 | 13.6 | 0.310 | 0.0563 | 1.9 |
| 6 | 1.17 | 13.6 | 0.209 | 0.0583 | 0.7 |
| 7 | 1.21 | 13.6 | 0.230 | 0.0576 | 0.9 |
| 8 | 1.25 | 13.6 | 0.179 | 0.0622 | 0.5 |
| 9 | 1.29 | 13.6 | 0.176 | 0.0602 | 0.5 |
| 10 | 1.34 | 13.6 | 0.202 | 0.0625 | 0.6 |
| 11 | 1.39 | 13.6 | 0.262 | 0.0648 | 1.0 |
| 12 | 1.44 | 13.6 | 0.251 | 0.0685 | 0.8 |
| 13 | 1.51 | 13.6 | 0.338 | 0.0727 | 1.5 |
| 14 | 1.58 | 13.6 | 0.331 | 0.0772 | 1.4 |
| 15 | 1.64 | 13.6 | 0.325 | 0.0843 | 1.2 |
| 16 | 1.71 | 13.6 | 0.352 | 0.0879 | 1.3 |
| 17 | 1.78 | 13.6 | 0.368 | 0.0923 | 1.3 |
| 18 | 1.83 | 13.6 | 0.300 | 0.0875 | 1.0 |
| 19 | 1.88 | 13.6 | 0.310 | 0.0878 | 1.1 |
| 20 | 1.93 | 13.6 | 0.273 | 0.0974 | 0.7 |
| 21 | 1.99 | 13.6 | 0.267 | 0.0960 | 0.7 |
| 22 | 2.07 | 13.5 | 0.283 | 0.1199 | 0.6 |
| 23 | 2.13 | 13.5 | 0.307 | 0.1274 | 0.7 |
| 24 | 2.19 | 13.5 | 0.369 | 0.1342 | 0.9 |
| 25 | 2.24 | 13.5 | 0.351 | 0.1438 | 0.8 |
| 26 | 2.29 | 13.5 | 0.420 | 0.1521 | 1.1 |
| 27 | 2.34 | 13.5 | 0.329 | 0.1680 | 0.6 |
| 28 | 2.42 | 13.5 | 0.405 | 0.1754 | 0.9 |
| 29 | 2.49 | 13.5 | 0.305 | 0.1727 | 0.5 |
| 30 | 2.55 | 13.5 | 0.359 | 0.1592 | 0.8 |
| 31 | 2.62 | 13.5 | 0.325 | 0.1559 | 0.6 |
| 32 | 2.67 | 13.5 | 0.340 | 0.1539 | 0.7 |
| 33 | 2.72 | 13.5 | 0.332 | 0.1522 | 0.7 |
| 34 | 2.76 | 13.5 | 0.350 | 0.1530 | 0.7 |
| 35 | 2.83 | 13.4 | 0.262 | 0.1512 | 0.4 |
| 36 | 2.87 | 13.4 | 0.291 | 0.1493 | 0.5 |
| 37 | 2.92 | 13.4 | 0.297 | 0.1511 | 0.5 |
| 38 | 2.97 | 13.4 | 0.313 | 0.1531 | 0.6 |
| 39 | 3.01 | 13.4 | 0.321 | 0.1486 | 0.7 |
| 40 | 3.07 | 13.4 | 0.311 | 0.1494 | 0.6 |
| 41 | 3.12 | 13.4 | 0.240 | 0.1556 | 0.3 |
| 42 | 3.17 | 13.4 | 0.264 | 0.1534 | 0.4 |
| 43 | 3.22 | 13.4 | 0.281 | 0.1644 | 0.4 |
| 44 | 3.27 | 13.4 | 0.240 | 0.1647 | 0.3 |
| 45 | 3.31 | 13.4 | 0.269 | 0.1669 | 0.4 |
| 46 | 3.36 | 13.3 | 0.274 | 0.1720 | 0.4 |
| 47 | 3.41 | 13.3 | 0.252 | 0.1788 | 0.3 |
| 48 | 3.46 | 13.3 | 0.227 | 0.1794 | 0.3 |
| 49 | 3.50 | 13.3 | 0.249 | 0.1819 | 0.3 |
| 50 | 3.56 | 13.3 | 0.279 | 0.1866 | 0.4 |
| 51 | 3.61 | 13.3 | 0.240 | 0.1794 | 0.3 |
| 52 | 3.68 | 13.3 | 0.253 | 0.1953 | 0.3 |
| 53 | 3.74 | 13.3 | 0.235 | 0.2046 | 0.2 |
| 54 | 3.79 | 13.3 | 0.252 | 0.2162 | 0.3 |
| 55 | 3.84 | 13.2 | 0.281 | 0.2140 | 0.3 |
| 56 | 3.90 | 13.2 | 0.221 | 0.2311 | 0.2 |
| 57 | 3.96 | 13.2 | 0.231 | 0.2169 | 0.2 |
| 58 | 4.03 | 13.2 | 0.242 | 0.2219 | 0.2 |
| 59 | 4.11 | 13.2 | 0.307 | 0.2293 | 0.4 |
| 60 | 4.17 | 13.2 | 0.345 | 0.2415 | 0.4 |
| 61 | 4.22 | 13.2 | 0.265 | 0.2697 | 0.2 |
| 62 | 4.27 | 13.2 | 0.330 | 0.2662 | 0.4 |
| 63 | 4.34 | 13.1 | 0.440 | 0.2867 | 0.7 |
| 64 | 4.44 | 13.1 | 0.289 | 0.2735 | 0.3 |
| 65 | 4.53 | 13.1 | 0.283 | 0.2744 | 0.3 |
| 66 | 4.60 | 13.1 | 0.305 | 0.2714 | 0.3 |
| 67 | 4.67 | 13.1 | 0.159 | 0.2625 | 0.1 |
| 68 | 4.73 | 13.0 | 0.222 | 0.2898 | 0.2 |
| 69 | 4.84 | 13.0 | 0.323 | 0.3049 | 0.3 |
| 70 | 4.93 | 13.0 | 0.278 | 0.3129 | 0.3 |
| 71 | 5.03 | 13.0 | 0.249 | 0.3324 | 0.2 |
| 72 | 5.11 | 12.9 | 0.151 | 0.3488 | 0.1 |
| 73 | 6.35 | 12.6 | 0.626 | 0.3251 | 1.0 |
| 74 | 6.45 | 12.5 | 0.650 | 0.3225 | 1.1 |
| 75 | 7.03 | 12.3 | 2.349 | 0.2799 | 15.2 |
| 76 | 7.12 | 12.3 | 2.379 | 0.2894 | 15.0 |
| 77 | 7.97 | 12.0 | 1.612 | 0.2165 | 8.8 |
| 78 | 8.09 | 11.9 | 1.617 | 0.2168 | 9.6 |
| 79 | 8.35 | 11.8 | 0.370 | 0.2173 | 0.5 |
| 80 | 8.44 | 11.8 | 0.309 | 0.2492 | 0.3 |
| 81 | 8.51 | 11.7 | 0.181 | 0.1799 | 0.1 |
| 82 | 8.55 | 11.7 | 0.223 | 0.1738 | 0.2 |
| 83 | 8.61 | 11.7 | 0.284 | 0.1777 | 0.5 |
| 84 | 8.65 | 11.7 | 0.159 | 0.1879 | 0.1 |
| 85 | 8.70 | 11.7 | 0.274 | 0.1939 | 0.4 |
| 86 | 8.78 | 11.6 | 0.369 | 0.1768 | 0.7 |
| 87 | 8.90 | 11.6 | 0.837 | 0.1828 | 3.4 |
| 88 | 9.00 | 11.5 | 0.868 | 0.1820 | 3.1 |
| 89 | 9.46 | 11.3 | 1.535 | 0.1567 | 10.5 |
| 90 | 9.58 | 11.3 | 1.533 | 0.1612 | 10.2 |
| 91 | 10.17 | 11.0 | 1.236 | 0.1400 | 7.4 |
| 92 | 10.26 | 11.0 | 1.219 | 0.1387 | 6.8 |
| 93 | 10.78 | 10.7 | 1.373 | 0.1013 | 11.6 |
| 94 | 10.83 | 10.7 | 1.233 | 0.1078 | 8.9 |
| 95 | 11.28 | 10.5 | 0.757 | 0.1161 | 3.3 |
| 96 | 11.34 | 10.5 | 0.833 | 0.0991 | 4.7 |
| 97 | 11.81 | 10.2 | 0.232 | 0.1436 | 0.2 |
| 98 | 11.92 | 10.2 | 0.393 | 0.1433 | 0.7 |
| 99 | 12.07 | 10.1 | 0.688 | 0.1409 | 2.6 |
| 100 | 12.18 | 10.1 | 0.709 | 0.1365 | 2.3 |
| 101 | 12.63 | 9.8 | 1.840 | 0.1153 | 17.0 |
| 102 | 12.73 | 9.8 | 1.554 | 0.1218 | 12.1 |
| 103 | 13.12 | 9.6 | 0.204 | 0.1829 | 0.4 |
| 104 | 13.16 | 9.6 | 0.326 | 0.1808 | 0.6 |
| 105 | 13.23 | 9.5 | 0.321 | 0.1477 | 0.4 |
| 106 | 13.28 | 9.5 | 0.305 | 0.1467 | 0.5 |
| 107 | 13.33 | 9.5 | 0.158 | 0.1541 | 0.1 |
| 108 | 13.38 | 9.5 | 0.118 | 0.1526 | 0.1 |
| 109 | 14.64 | 8.8 | 0.508 | 0.0534 | 2.8 |
| 110 | 14.75 | 8.8 | 0.552 | 0.0559 | 3.7 |
| 111 | 14.83 | 8.7 | 0.585 | 0.0594 | 4.0 |
| 112 | 14.90 | 8.7 | 0.451 | 0.0639 | 1.9 |
| 113 | 14.96 | 8.7 | 0.412 | 0.0701 | 1.8 |
| 114 | 15.01 | 8.6 | 0.428 | 0.0698 | 1.8 |
| 115 | 15.07 | 8.6 | 0.503 | 0.0709 | 2.9 |
| 116 | 15.12 | 8.6 | 0.617 | 0.0700 | 3.8 |
| 117 | 15.19 | 8.5 | 0.591 | 0.0724 | 3.4 |
| 118 | 15.26 | 8.5 | 0.497 | 0.0765 | 1.8 |
| 119 | 15.37 | 8.5 | 0.716 | 0.0772 | 4.9 |
| 120 | 15.56 | 8.4 | 1.373 | 0.0737 | 21.0 |
| 121 | 16.54 | 7.9 | 0.315 | 0.1932 | 0.3 |
| 122 | 16.64 | 7.8 | 0.345 | 0.1933 | 0.4 |
| 123 | 16.73 | 7.8 | 0.420 | 0.1485 | 0.6 |
| 124 | 16.83 | 7.7 | 0.573 | 0.1566 | 1.3 |
| 125 | 16.88 | 7.7 | 0.593 | 0.1525 | 1.8 |
| 126 | 16.96 | 7.7 | 0.780 | 0.1427 | 2.7 |
| 127 | 17.04 | 7.6 | 0.670 | 0.1433 | 2.9 |
| 128 | 17.17 | 7.6 | 0.687 | 0.1366 | 2.6 |
| 129 | 17.26 | 7.5 | 1.177 | 0.1441 | 7.1 |
| 130 | 17.38 | 7.4 | 1.039 | 0.1263 | 6.2 |
| 131 | 17.94 | 7.2 | 1.302 | 0.1205 | 7.5 |
| 132 | 18.06 | 7.1 | 1.580 | 0.1266 | 10.4 |
| 133 | 20.53 | 6.0 | 0.562 | 0.2732 | 0.5 |
| 134 | 20.71 | 5.9 | 0.486 | 0.2701 | 0.3 |
| 135 | 21.11 | 5.7 | 1.351 | 0.2631 | 2.7 |
| 136 | 21.30 | 5.6 | 1.334 | 0.2761 | 2.3 |
| 137 | 21.90 | 5.4 | 1.664 | 0.2417 | 4.3 |
| 138 | 22.06 | 5.3 | 1.598 | 0.1951 | 4.4 |
| 139 | 22.58 | 5.1 | 0.963 | 0.0948 | 3.3 |
| 140 | 22.67 | 5.0 | 0.978 | 0.1014 | 3.5 |
| 141 | 22.95 | 4.9 | 0.138 | 0.1146 | 0.1 |
| 142 | 23.00 | 4.9 | 0.145 | 0.1148 | 0.1 |
| 143 | 23.13 | 4.9 | 0.262 | 0.1077 | 0.2 |
| 144 | 23.22 | 4.8 | 0.264 | 0.1158 | 0.2 |
| 145 | 26.79 | 3.6 | 2.159 | 0.4302 | 3.1 |
| 146 | 26.98 | 3.5 | 3.186 | 0.3753 | 9.5 |
| 147 | 28.04 | 3.2 | 3.841 | 0.2210 | 13.3 |
| 148 | 28.48 | 3.0 | 3.852 | 0.2177 | 12.1 |
| 149 | 29.37 | 2.8 | 2.477 | 0.2256 | 4.7 |
| 150 | 29.58 | 2.7 | 2.106 | 0.2551 | 3.2 |
| 151 | 30.42 | 2.5 | 1.544 | 0.2595 | 1.4 |
| 152 | 30.52 | 2.5 | 1.731 | 0.2589 | 1.8 |
| 153 | 31.06 | 2.4 | 0.874 | 0.2822 | 0.4 |
| 154 | 31.19 | 2.3 | 0.812 | 0.3264 | 0.3 |
| 155 | 31.36 | 2.3 | 0.298 | 0.3426 | 0.0 |
| 156 | 31.47 | 2.3 | 0.271 | 0.3345 | 0.0 |
| 157 | 32.67 | 2.0 | 0.740 | 0.0816 | 0.9 |
| 158 | 32.84 | 2.0 | 0.957 | 0.0844 | 1.5 |
| 159 | 33.08 | 1.9 | 1.239 | 0.1095 | 1.9 |
| 160 | 33.26 | 1.9 | 1.508 | 0.1048 | 2.6 |
| 161 | 33.38 | 1.9 | 1.111 | 0.0934 | 1.5 |
| 162 | 33.61 | 1.8 | 1.913 | 0.1160 | 3.9 |
| 163 | 33.93 | 1.8 | 1.419 | 0.1118 | 1.8 |
| 164 | 34.01 | 1.8 | 1.463 | 0.1106 | 2.0 |
| 165 | 34.44 | 1.7 | 0.965 | 0.0922 | 1.0 |
| 166 | 34.52 | 1.7 | 0.991 | 0.0949 | 1.1 |
| 167 | 34.73 | 1.6 | 0.364 | 0.1005 | 0.1 |
| 168 | 34.84 | 1.6 | 0.405 | 0.1060 | 0.2 |
| 169 | 37.67 | 1.2 | 0.230 | 0.1562 | 0.0 |
| 170 | 37.73 | 1.2 | 0.187 | 0.1791 | 0.0 |
| 171 | 37.78 | 1.2 | 0.148 | 0.1745 | 0.0 |
| 172 | 37.85 | 1.2 | 0.183 | 0.1454 | 0.0 |
| 173 | 38.00 | 1.2 | 0.375 | 0.1346 | 0.1 |
| 174 | 38.18 | 1.1 | 0.662 | 0.1275 | 0.4 |
| 175 | 38.29 | 1.1 | 0.284 | 0.1336 | 0.1 |
| 176 | 38.45 | 1.1 | 0.336 | 0.1078 | 0.1 |
| 177 | 38.57 | 1.1 | 0.558 | 0.1017 | 0.2 |
| 178 | 38.73 | 1.1 | 1.048 | 0.1153 | 0.8 |
| 179 | 39.05 | 1.0 | 1.657 | 0.1128 | 1.5 |
| 180 | 39.71 | 1.0 | 1.955 | 0.1389 | 1.7 |

The heat capacity comes to 1.68 MJ/(m³ K), and the last column to 0.571 W/(m K). The mean mode moves at 0.55 km/s and has a width of 0.16 THz, against a mean spacing between branches of 40.25/180 = 0.22 THz. Weighted by the particle conductivity, the median speed is 1.91 km/s, the median lifetime 1.6 ps and the median mean free path 2.7 nm.

#### The conductivity

Conductivities are in W/(m K). x, y and z are the Cartesian axes in which the conventional cell's unit vectors are a = (1.000, 0.000, 0.000), b = (0.148, 0.989, 0.000), c = (0.099, 0.090, 0.991).

| T (K) | xx | yy | zz | yz | xz | xy | Mean as particles | Mean between branches | Mean in total | Width ÷ frequency, capped at 100%, mean by heat capacity |
| --- | --- | --- | --- | --- | --- | --- | --- | --- | --- | --- |
| 50 | 2.049 | 1.317 | 2.302 | 0.096 | −0.390 | −0.073 | 1.823 | 0.067 | 1.889 | 0.7% |
| 100 | 1.045 | 0.636 | 1.354 | 0.055 | −0.359 | −0.063 | 0.845 | 0.167 | 1.012 | 1.6% |
| 150 | 0.919 | 0.507 | 1.346 | 0.065 | −0.468 | −0.070 | 0.690 | 0.234 | 0.924 | 2.2% |
| 200 | 0.892 | 0.464 | 1.390 | 0.074 | −0.540 | −0.074 | 0.632 | 0.284 | 0.915 | 2.8% |
| 300 | 0.884 | 0.446 | 1.439 | 0.081 | −0.599 | −0.076 | 0.571 | 0.353 | 0.923 | 3.7% |
| 400 | 0.874 | 0.452 | 1.429 | 0.080 | −0.596 | −0.075 | 0.523 | 0.395 | 0.918 | 4.6% |
| 500 | 0.854 | 0.458 | 1.384 | 0.075 | −0.567 | −0.072 | 0.477 | 0.421 | 0.899 | 5.5% |
| 600 | 0.830 | 0.463 | 1.327 | 0.070 | −0.530 | −0.068 | 0.434 | 0.439 | 0.873 | 6.3% |
| 750 | 0.795 | 0.467 | 1.241 | 0.062 | −0.474 | −0.061 | 0.377 | 0.458 | 0.835 | 7.6% |
| 900 | 0.766 | 0.471 | 1.167 | 0.056 | −0.426 | −0.055 | 0.330 | 0.472 | 0.801 | 9.0% |

At 300 K the principal values are 0.431, 0.507 and 1.83, and the terms between branches give 38% of the mean. From 300 to 600 K the mean goes as T to the power −0.08, where particles with a classical heat capacity would give −1. The value at 50 K hangs on few modes, and is the least sure.

With the heat capacity C, the mean conductivity gives the diffusivity κ/C, which sets how fast a change of temperature spreads, and the effusivity √(κC), which sets how much heat a surface takes up.

| T (K) | κ (W/(m K)) | C (MJ/(m³ K)) | Diffusivity (mm²/s) | Effusivity (W √s/(m² K)) |
| --- | --- | --- | --- | --- |
| 100 | 1.01 | 0.942 | 1.07 | 980 |
| 300 | 0.923 | 1.68 | 0.548 | 1250 |
| 600 | 0.873 | 2.13 | 0.409 | 1360 |

#### Which phonons carry it

| Frequency (THz) | Particle conductivity at 300 K (mW/(m K)) |
| --- | --- |
| 0.00 to 2.01 | 195.1 |
| 2.01 to 4.02 | 18.3 |
| 4.02 to 6.02 | 4.1 |
| 6.02 to 8.03 | 44.3 |
| 8.03 to 10.04 | 37.8 |
| 10.04 to 12.05 | 42.7 |
| 12.05 to 14.05 | 35.8 |
| 14.05 to 16.06 | 53.7 |
| 16.06 to 18.07 | 41.0 |
| 18.07 to 20.08 | 2.5 |
| 20.08 to 22.09 | 10.8 |
| 22.09 to 24.09 | 11.0 |
| 24.09 to 26.10 | 0.0 |
| 26.10 to 28.11 | 24.0 |
| 28.11 to 30.12 | 21.9 |
| 30.12 to 32.13 | 4.0 |
| 32.13 to 34.13 | 15.5 |
| 34.13 to 36.14 | 3.0 |
| 36.14 to 38.15 | 0.2 |
| 38.15 to 40.16 | 4.7 |

| Mean free path up to (nm) | Share of the particle conductivity |
| --- | --- |
| 0.24 | 0.9% |
| 0.48 | 4.0% |
| 0.96 | 10.0% |
| 1.9 | 34.2% |
| 3.9 | 63.5% |
| 7.7 | 71.4% |
| 15 | 81.6% |
| 31 | 93.2% |

Walls a distance L apart add a rate of about v/L to each mode. This is the mean conductivity with them, taking the terms between branches as unchanged, beside that of an isotopically pure crystal.

| T (K) | Large crystal | L = 10 nm | L = 30 nm | L = 100 nm | L = 1,000 nm | No isotopes |
| --- | --- | --- | --- | --- | --- | --- |
| 100 | 1.01 | 0.456 | 0.604 | 0.780 | 0.974 | 1.01 |
| 300 | 0.923 | 0.745 | 0.830 | 0.886 | 0.919 | 0.928 |
| 600 | 0.873 | 0.795 | 0.839 | 0.861 | 0.872 | 0.877 |

#### Convergence

At 300 K, as means over directions in W/(m K):

| Run | Wave vectors | Range of the constants (Å) | As particles | Between branches | Total |
| --- | --- | --- | --- | --- | --- |
| Main | 60 | 5.64 | 0.571 | 0.353 | 0.923 |
| Coarser mesh | 36 | 5.64 | 0.532 | 0.358 | 0.890 |
| Coarser mesh and shorter range | 36 | 4.62 | 0.515 | 0.364 | 0.879 |

The runs' differences give an error bar on the mean at 300 K. Where the finer mesh gives more, what a mesh misses is taken to go as its spacing.

| Source | Arithmetic | Change (W/(m K)) |
| --- | --- | --- |
| Mesh, carried on to an endless one | (0.923 − 0.890)/(∛(60/36) − 1) | 0.178 |
| Range of the constants | 0.879 − 0.890 | −0.011 |

The root of the sum of their squares is 0.178 W/(m K).

A finite mesh misses the longest sound waves, and relaxation times treat collisions that keep the crystal momentum as if they resisted the flow. Both tend to make the value too low, and leaving out four-phonon scattering and defects makes it too high.

### Ordering F3-1576

The structure (60 atoms in the primitive cell) is at rest in the potential, and its harmonic constants come from a supercell of 2520 atoms.

#### How anharmonic it is

Six supercells were drawn at each temperature from the harmonic phonons' own distribution of displacements, with zero-point motion and without modes under 0.3 THz. The measure is the rms of the force that the harmonic constants miss, over the rms of the whole force. The test's supercell is smaller than the phonons', and has harmonic constants of its own. Perturbation theory is taken here to be rough where that passes 0.4.

| T (K) | All atoms | P | K | Tl | O | Rb |
| --- | --- | --- | --- | --- | --- | --- |
| 100 | 0.188 | 0.177 | 0.293 | 0.249 | 0.197 | 0.242 |
| 300 | 0.263 | 0.222 | 0.418 | 0.365 | 0.293 | 0.360 |
| 600 | 0.399 | 0.308 | 0.604 | 0.528 | 0.450 | 0.567 |

#### Third-order force constants

Each atom of the primitive cell was moved by ±0.03 Å along each axis, together with each atom within 5.74 Å of it, in a supercell of 120 atoms. That took 101,160 supercells. From the force F on a third atom, Φ = −[F(+,+) − F(+,−) − F(−,+) + F(−,−)]/(4h²), where h is the step. The constants were kept for the 69,348 ordered sets of three atoms, the first in the primitive cell, that all lie within that range of one another. They should not depend on the order of the three, and averaging over the orders changed them by 0.29%. They should also sum to zero over any one atom, since moving the whole crystal costs nothing. The cut-off breaks that rule slightly, and restoring it changed them by 0.20%.

#### Widths

A mode decays into two others, or merges with one, at a rate given by the golden rule, and its width is that rate over 2π. The sum runs over a mesh of 60 wave vectors, of which 31 are distinct, with tetrahedra for the conservation of energy. Natural isotopes add a width that doesn't depend on temperature. Widths here are full widths in THz, and a lifetime is τ = 1/(2π × width). These are the optical modes at Γ. The rule fails for a mode that is wider than its frequency, and overstates the isotopes' width in a flat branch. No separate long-range electric term is added to the phonons, so the splitting of longitudinal from transverse optical modes is missing at Γ and rough near it.

| Mode | THz | Width at 100 K | 300 K | 600 K | From isotopes | Lifetime at 300 K (ps) |
| --- | --- | --- | --- | --- | --- | --- |
| 4 | 1.01 | 0.0565 | 0.1812 | 0.3648 | 0.0000 | 0.878 |
| 5 | 1.09 | 0.0318 | 0.1055 | 0.2132 | 0.0000 | 1.51 |
| 6 | 1.11 | 0.0200 | 0.0653 | 0.1317 | 0.0001 | 2.43 |
| 7 | 1.14 | 0.0220 | 0.0716 | 0.1444 | 0.0001 | 2.22 |
| 8 | 1.20 | 0.0219 | 0.0712 | 0.1437 | 0.0001 | 2.23 |
| 9 | 1.24 | 0.0347 | 0.1113 | 0.2242 | 0.0001 | 1.43 |
| 10 | 1.29 | 0.0239 | 0.0794 | 0.1604 | 0.0000 | 2.00 |
| 11 | 1.39 | 0.0204 | 0.0673 | 0.1359 | 0.0001 | 2.36 |
| 12 | 1.41 | 0.0192 | 0.0631 | 0.1275 | 0.0001 | 2.52 |
| 13 | 1.48 | 0.0195 | 0.0644 | 0.1302 | 0.0000 | 2.47 |
| 14 | 1.58 | 0.0237 | 0.0790 | 0.1597 | 0.0000 | 2.01 |
| 15 | 1.59 | 0.0164 | 0.0545 | 0.1103 | 0.0001 | 2.92 |
| 16 | 1.70 | 0.0326 | 0.1085 | 0.2195 | 0.0001 | 1.47 |
| 17 | 1.73 | 0.0509 | 0.1690 | 0.3419 | 0.0001 | 0.941 |
| 18 | 1.78 | 0.0522 | 0.1717 | 0.3468 | 0.0003 | 0.925 |
| 19 | 1.80 | 0.0322 | 0.1065 | 0.2153 | 0.0001 | 1.49 |
| 20 | 1.84 | 0.0335 | 0.1102 | 0.2227 | 0.0001 | 1.44 |
| 21 | 1.97 | 0.0428 | 0.1395 | 0.2818 | 0.0001 | 1.14 |
| 22 | 2.02 | 0.0513 | 0.1652 | 0.3332 | 0.0002 | 0.962 |
| 23 | 2.13 | 0.0477 | 0.1550 | 0.3129 | 0.0001 | 1.03 |
| 24 | 2.18 | 0.0697 | 0.2208 | 0.4446 | 0.0002 | 0.720 |
| 25 | 2.19 | 0.0563 | 0.1820 | 0.3670 | 0.0001 | 0.874 |
| 26 | 2.24 | 0.0397 | 0.1267 | 0.2552 | 0.0001 | 1.26 |
| 27 | 2.28 | 0.0437 | 0.1393 | 0.2810 | 0.0003 | 1.14 |
| 28 | 2.41 | 0.1124 | 0.3461 | 0.6945 | 0.0001 | 0.460 |
| 29 | 2.44 | 0.0626 | 0.2011 | 0.4054 | 0.0003 | 0.790 |
| 30 | 2.47 | 0.0437 | 0.1397 | 0.2816 | 0.0002 | 1.14 |
| 31 | 2.56 | 0.0458 | 0.1459 | 0.2941 | 0.0003 | 1.09 |
| 32 | 2.60 | 0.0484 | 0.1536 | 0.3094 | 0.0002 | 1.03 |
| 33 | 2.69 | 0.0534 | 0.1687 | 0.3396 | 0.0003 | 0.942 |
| 34 | 2.72 | 0.0511 | 0.1660 | 0.3352 | 0.0002 | 0.958 |
| 35 | 2.73 | 0.0533 | 0.1684 | 0.3389 | 0.0004 | 0.943 |
| 36 | 2.78 | 0.0489 | 0.1549 | 0.3120 | 0.0004 | 1.02 |
| 37 | 2.86 | 0.0716 | 0.2222 | 0.4466 | 0.0003 | 0.715 |
| 38 | 2.91 | 0.0680 | 0.2090 | 0.4198 | 0.0002 | 0.761 |
| 39 | 2.98 | 0.0674 | 0.2098 | 0.4220 | 0.0003 | 0.757 |
| 40 | 3.01 | 0.0827 | 0.2531 | 0.5079 | 0.0006 | 0.627 |
| 41 | 3.02 | 0.0499 | 0.1569 | 0.3160 | 0.0005 | 1.01 |
| 42 | 3.08 | 0.0644 | 0.1971 | 0.3956 | 0.0004 | 0.806 |
| 43 | 3.17 | 0.0623 | 0.1924 | 0.3868 | 0.0006 | 0.825 |
| 44 | 3.21 | 0.0760 | 0.2320 | 0.4655 | 0.0007 | 0.684 |
| 45 | 3.26 | 0.0617 | 0.1919 | 0.3862 | 0.0006 | 0.827 |
| 46 | 3.32 | 0.0594 | 0.1833 | 0.3686 | 0.0011 | 0.863 |
| 47 | 3.35 | 0.0671 | 0.2065 | 0.4157 | 0.0002 | 0.770 |
| 48 | 3.42 | 0.0828 | 0.2542 | 0.5113 | 0.0007 | 0.625 |
| 49 | 3.47 | 0.0847 | 0.2601 | 0.5233 | 0.0007 | 0.610 |
| 50 | 3.52 | 0.0588 | 0.1889 | 0.3822 | 0.0007 | 0.840 |
| 51 | 3.59 | 0.0816 | 0.2486 | 0.4999 | 0.0042 | 0.629 |
| 52 | 3.59 | 0.0637 | 0.2005 | 0.4053 | 0.0005 | 0.792 |
| 53 | 3.69 | 0.0739 | 0.2265 | 0.4558 | 0.0018 | 0.697 |
| 54 | 3.73 | 0.0818 | 0.2510 | 0.5053 | 0.0010 | 0.631 |
| 55 | 3.75 | 0.0841 | 0.2591 | 0.5222 | 0.0008 | 0.612 |
| 56 | 3.81 | 0.0722 | 0.2230 | 0.4493 | 0.0013 | 0.710 |
| 57 | 3.85 | 0.0815 | 0.2470 | 0.4967 | 0.0002 | 0.644 |
| 58 | 3.92 | 0.0824 | 0.2519 | 0.5081 | 0.0002 | 0.631 |
| 59 | 3.99 | 0.0810 | 0.2510 | 0.5072 | 0.0009 | 0.632 |
| 60 | 4.05 | 0.0876 | 0.2705 | 0.5465 | 0.0010 | 0.586 |
| 61 | 4.13 | 0.0712 | 0.2248 | 0.4543 | 0.0010 | 0.705 |
| 62 | 4.25 | 0.0872 | 0.2659 | 0.5364 | 0.0008 | 0.597 |
| 63 | 4.31 | 0.0997 | 0.3075 | 0.6203 | 0.0023 | 0.514 |
| 64 | 4.39 | 0.0914 | 0.2782 | 0.5612 | 0.0008 | 0.570 |
| 65 | 4.42 | 0.0999 | 0.3055 | 0.6163 | 0.0007 | 0.520 |
| 66 | 4.45 | 0.0918 | 0.2792 | 0.5632 | 0.0007 | 0.569 |
| 67 | 4.59 | 0.0775 | 0.2397 | 0.4864 | 0.0006 | 0.662 |
| 68 | 4.64 | 0.0986 | 0.3026 | 0.6126 | 0.0008 | 0.525 |
| 69 | 4.71 | 0.1144 | 0.3489 | 0.7045 | 0.0004 | 0.456 |
| 70 | 4.84 | 0.1116 | 0.3414 | 0.6901 | 0.0005 | 0.466 |
| 71 | 4.92 | 0.1134 | 0.3432 | 0.6920 | 0.0002 | 0.463 |
| 72 | 5.08 | 0.1053 | 0.3288 | 0.6660 | 0.0013 | 0.482 |
| 73 | 6.16 | 0.1203 | 0.3504 | 0.7052 | 0.0000 | 0.454 |
| 74 | 6.29 | 0.1284 | 0.3670 | 0.7352 | 0.0004 | 0.433 |
| 75 | 7.60 | 0.1068 | 0.2972 | 0.5995 | 0.0000 | 0.536 |
| 76 | 7.61 | 0.1513 | 0.4033 | 0.8062 | 0.0000 | 0.395 |
| 77 | 7.67 | 0.0955 | 0.2679 | 0.5407 | 0.0000 | 0.594 |
| 78 | 7.71 | 0.0834 | 0.2357 | 0.4784 | 0.0001 | 0.675 |
| 79 | 8.27 | 0.0705 | 0.1996 | 0.4054 | 0.0001 | 0.797 |
| 80 | 8.37 | 0.0692 | 0.1975 | 0.4041 | 0.0035 | 0.792 |
| 81 | 8.57 | 0.0677 | 0.1914 | 0.3878 | 0.0020 | 0.823 |
| 82 | 8.58 | 0.0664 | 0.1808 | 0.3656 | 0.0041 | 0.861 |
| 83 | 8.62 | 0.0491 | 0.1381 | 0.2801 | 0.0029 | 1.13 |
| 84 | 8.67 | 0.0720 | 0.1894 | 0.3781 | 0.0024 | 0.830 |
| 85 | 8.77 | 0.0520 | 0.1451 | 0.2931 | 0.0012 | 1.09 |
| 86 | 8.78 | 0.0442 | 0.1280 | 0.2600 | 0.0011 | 1.23 |
| 87 | 9.07 | 0.0487 | 0.1420 | 0.2907 | 0.0004 | 1.12 |
| 88 | 9.14 | 0.0443 | 0.1281 | 0.2618 | 0.0000 | 1.24 |
| 89 | 9.17 | 0.0614 | 0.1672 | 0.3377 | 0.0000 | 0.952 |
| 90 | 9.22 | 0.0433 | 0.1323 | 0.2747 | 0.0001 | 1.20 |
| 91 | 10.42 | 0.0338 | 0.1072 | 0.2239 | 0.0002 | 1.48 |
| 92 | 10.49 | 0.0400 | 0.1202 | 0.2499 | 0.0000 | 1.32 |
| 93 | 10.51 | 0.0340 | 0.1023 | 0.2124 | 0.0000 | 1.56 |
| 94 | 10.57 | 0.0448 | 0.1334 | 0.2788 | 0.0002 | 1.19 |
| 95 | 11.37 | 0.0429 | 0.1107 | 0.2255 | 0.0011 | 1.42 |
| 96 | 11.40 | 0.0447 | 0.1188 | 0.2406 | 0.0015 | 1.32 |
| 97 | 11.72 | 0.0587 | 0.1560 | 0.3149 | 0.0000 | 1.02 |
| 98 | 11.80 | 0.0599 | 0.1577 | 0.3179 | 0.0000 | 1.01 |
| 99 | 12.26 | 0.0547 | 0.1456 | 0.2944 | 0.0008 | 1.09 |
| 100 | 12.30 | 0.0506 | 0.1397 | 0.2870 | 0.0006 | 1.13 |
| 101 | 12.39 | 0.0445 | 0.1264 | 0.2617 | 0.0002 | 1.26 |
| 102 | 12.42 | 0.0544 | 0.1529 | 0.3155 | 0.0003 | 1.04 |
| 103 | 13.12 | 0.0748 | 0.2005 | 0.4029 | 0.0104 | 0.754 |
| 104 | 13.19 | 0.0818 | 0.2173 | 0.4353 | 0.0046 | 0.717 |
| 105 | 13.27 | 0.0521 | 0.1367 | 0.2790 | 0.0053 | 1.12 |
| 106 | 13.30 | 0.0476 | 0.1330 | 0.2764 | 0.0068 | 1.14 |
| 107 | 13.34 | 0.0437 | 0.1218 | 0.2538 | 0.0054 | 1.25 |
| 108 | 13.37 | 0.0445 | 0.1239 | 0.2569 | 0.0099 | 1.19 |
| 109 | 14.70 | 0.0228 | 0.0594 | 0.1211 | 0.0011 | 2.63 |
| 110 | 14.72 | 0.0209 | 0.0567 | 0.1178 | 0.0005 | 2.78 |
| 111 | 14.78 | 0.0228 | 0.0619 | 0.1274 | 0.0018 | 2.50 |
| 112 | 14.87 | 0.0214 | 0.0560 | 0.1157 | 0.0021 | 2.74 |
| 113 | 14.95 | 0.0247 | 0.0616 | 0.1244 | 0.0014 | 2.53 |
| 114 | 14.99 | 0.0290 | 0.0693 | 0.1408 | 0.0024 | 2.22 |
| 115 | 15.02 | 0.0294 | 0.0787 | 0.1671 | 0.0008 | 2.00 |
| 116 | 15.11 | 0.0305 | 0.0816 | 0.1738 | 0.0012 | 1.92 |
| 117 | 15.24 | 0.0292 | 0.0730 | 0.1477 | 0.0012 | 2.14 |
| 118 | 15.33 | 0.0384 | 0.1026 | 0.2092 | 0.0007 | 1.54 |
| 119 | 15.38 | 0.0291 | 0.0717 | 0.1435 | 0.0012 | 2.18 |
| 120 | 15.40 | 0.0316 | 0.0794 | 0.1594 | 0.0008 | 1.98 |
| 121 | 16.54 | 0.0895 | 0.2309 | 0.4802 | 0.0074 | 0.668 |
| 122 | 16.62 | 0.0733 | 0.1808 | 0.3717 | 0.0003 | 0.879 |
| 123 | 16.67 | 0.0959 | 0.2322 | 0.4730 | 0.0053 | 0.670 |
| 124 | 16.70 | 0.0668 | 0.1659 | 0.3435 | 0.0019 | 0.948 |
| 125 | 16.71 | 0.0583 | 0.1624 | 0.3448 | 0.0014 | 0.972 |
| 126 | 16.76 | 0.0687 | 0.1588 | 0.3259 | 0.0021 | 0.989 |
| 127 | 16.97 | 0.0461 | 0.1388 | 0.2931 | 0.0045 | 1.11 |
| 128 | 17.06 | 0.0506 | 0.1524 | 0.3220 | 0.0012 | 1.04 |
| 129 | 17.18 | 0.0523 | 0.1703 | 0.3650 | 0.0018 | 0.925 |
| 130 | 17.24 | 0.0407 | 0.1281 | 0.2767 | 0.0018 | 1.22 |
| 131 | 18.06 | 0.0689 | 0.1536 | 0.3125 | 0.0021 | 1.02 |
| 132 | 18.14 | 0.0568 | 0.1360 | 0.2836 | 0.0012 | 1.16 |
| 133 | 20.34 | 0.1418 | 0.3175 | 0.6283 | 0.0000 | 0.501 |
| 134 | 20.61 | 0.1244 | 0.2681 | 0.5210 | 0.0000 | 0.594 |
| 135 | 21.39 | 0.1734 | 0.3314 | 0.6279 | 0.0006 | 0.479 |
| 136 | 21.50 | 0.1593 | 0.3057 | 0.5845 | 0.0004 | 0.520 |
| 137 | 21.63 | 0.1233 | 0.2462 | 0.4786 | 0.0003 | 0.646 |
| 138 | 21.75 | 0.1379 | 0.2682 | 0.5121 | 0.0006 | 0.592 |
| 139 | 22.78 | 0.0520 | 0.1177 | 0.2429 | 0.0011 | 1.34 |
| 140 | 22.79 | 0.0609 | 0.1257 | 0.2488 | 0.0024 | 1.24 |
| 141 | 22.89 | 0.0609 | 0.1236 | 0.2423 | 0.0087 | 1.20 |
| 142 | 22.97 | 0.0625 | 0.1271 | 0.2484 | 0.0000 | 1.25 |
| 143 | 23.05 | 0.0525 | 0.1107 | 0.2216 | 0.0030 | 1.40 |
| 144 | 23.18 | 0.0488 | 0.1023 | 0.2040 | 0.0000 | 1.56 |
| 145 | 26.45 | 0.2490 | 0.4514 | 0.8446 | 0.0002 | 0.352 |
| 146 | 26.56 | 0.3194 | 0.6208 | 1.1858 | 0.0015 | 0.256 |
| 147 | 28.57 | 0.0924 | 0.1947 | 0.3762 | 0.0039 | 0.802 |
| 148 | 28.71 | 0.0979 | 0.2213 | 0.4377 | 0.0025 | 0.711 |
| 149 | 28.96 | 0.0960 | 0.2073 | 0.4057 | 0.0016 | 0.762 |
| 150 | 29.09 | 0.1085 | 0.2398 | 0.4711 | 0.0041 | 0.652 |
| 151 | 30.76 | 0.1740 | 0.2769 | 0.4791 | 0.0008 | 0.573 |
| 152 | 30.79 | 0.1591 | 0.2673 | 0.4702 | 0.0000 | 0.595 |
| 153 | 30.91 | 0.1556 | 0.2592 | 0.4544 | 0.0066 | 0.599 |
| 154 | 30.96 | 0.1643 | 0.2827 | 0.5001 | 0.0189 | 0.528 |
| 155 | 31.34 | 0.1467 | 0.2561 | 0.4524 | 0.0474 | 0.524 |
| 156 | 31.37 | 0.1514 | 0.2592 | 0.4554 | 0.0412 | 0.530 |
| 157 | 32.64 | 0.0493 | 0.0822 | 0.1439 | 0.0088 | 1.75 |
| 158 | 32.74 | 0.0458 | 0.0732 | 0.1268 | 0.0032 | 2.08 |
| 159 | 33.04 | 0.0590 | 0.0823 | 0.1361 | 0.0076 | 1.77 |
| 160 | 33.16 | 0.0554 | 0.0809 | 0.1370 | 0.0043 | 1.87 |
| 161 | 33.22 | 0.0573 | 0.0840 | 0.1425 | 0.0074 | 1.74 |
| 162 | 33.28 | 0.0534 | 0.0757 | 0.1262 | 0.0091 | 1.88 |
| 163 | 34.15 | 0.0634 | 0.0989 | 0.1713 | 0.0043 | 1.54 |
| 164 | 34.27 | 0.0478 | 0.0843 | 0.1533 | 0.0007 | 1.87 |
| 165 | 34.31 | 0.0529 | 0.0961 | 0.1768 | 0.0011 | 1.64 |
| 166 | 34.35 | 0.0705 | 0.1121 | 0.1958 | 0.0048 | 1.36 |
| 167 | 34.76 | 0.0429 | 0.0831 | 0.1552 | 0.0241 | 1.49 |
| 168 | 34.89 | 0.0556 | 0.1022 | 0.1878 | 0.0216 | 1.29 |
| 169 | 37.44 | 0.1273 | 0.1881 | 0.3097 | 0.0496 | 0.670 |
| 170 | 37.65 | 0.0905 | 0.1332 | 0.2192 | 0.2160 | 0.456 |
| 171 | 37.70 | 0.0603 | 0.0986 | 0.1690 | 0.0076 | 1.50 |
| 172 | 37.79 | 0.0916 | 0.1286 | 0.2073 | 0.0082 | 1.16 |
| 173 | 38.04 | 0.0827 | 0.1202 | 0.1965 | 0.0116 | 1.21 |
| 174 | 38.10 | 0.0772 | 0.1105 | 0.1795 | 0.0162 | 1.26 |
| 175 | 38.33 | 0.0654 | 0.0989 | 0.1640 | 0.0249 | 1.29 |
| 176 | 38.50 | 0.0720 | 0.1037 | 0.1687 | 0.0084 | 1.42 |
| 177 | 38.55 | 0.0551 | 0.0855 | 0.1435 | 0.0063 | 1.73 |
| 178 | 38.76 | 0.0557 | 0.0822 | 0.1350 | 0.0119 | 1.69 |
| 179 | 38.88 | 0.0608 | 0.0909 | 0.1501 | 0.0038 | 1.68 |
| 180 | 39.31 | 0.1100 | 0.1527 | 0.2439 | 0.0011 | 1.03 |

Over the whole mesh at 300 K, with the branches numbered by frequency and the means weighted by heat capacity:

| Branch | Mean THz | Heat capacity (kJ/(m³ K)) | Mean speed (km/s) | Mean width (THz) | Particle conductivity (mW/(m K)) |
| --- | --- | --- | --- | --- | --- |
| 1 | 0.68 | 13.4 | 1.392 | 0.0371 | 67.9 |
| 2 | 0.83 | 13.4 | 1.153 | 0.0422 | 48.4 |
| 3 | 0.96 | 13.4 | 0.639 | 0.0672 | 20.6 |
| 4 | 1.05 | 13.6 | 0.399 | 0.0851 | 3.1 |
| 5 | 1.10 | 13.6 | 0.264 | 0.0781 | 1.1 |
| 6 | 1.14 | 13.6 | 0.255 | 0.0788 | 0.9 |
| 7 | 1.19 | 13.6 | 0.250 | 0.0870 | 0.8 |
| 8 | 1.24 | 13.6 | 0.221 | 0.0726 | 0.7 |
| 9 | 1.28 | 13.6 | 0.267 | 0.0849 | 0.8 |
| 10 | 1.34 | 13.6 | 0.275 | 0.0855 | 0.8 |
| 11 | 1.39 | 13.6 | 0.265 | 0.0716 | 0.8 |
| 12 | 1.44 | 13.6 | 0.293 | 0.0817 | 0.9 |
| 13 | 1.51 | 13.6 | 0.263 | 0.0846 | 0.8 |
| 14 | 1.58 | 13.6 | 0.273 | 0.0816 | 0.9 |
| 15 | 1.63 | 13.6 | 0.304 | 0.0970 | 0.9 |
| 16 | 1.69 | 13.6 | 0.342 | 0.1013 | 1.1 |
| 17 | 1.75 | 13.5 | 0.392 | 0.1122 | 1.4 |
| 18 | 1.81 | 13.5 | 0.430 | 0.1209 | 1.5 |
| 19 | 1.86 | 13.5 | 0.327 | 0.1276 | 0.7 |
| 20 | 1.92 | 13.5 | 0.377 | 0.1270 | 1.1 |
| 21 | 1.97 | 13.5 | 0.312 | 0.1421 | 0.6 |
| 22 | 2.04 | 13.5 | 0.381 | 0.1411 | 0.9 |
| 23 | 2.10 | 13.5 | 0.325 | 0.1600 | 0.6 |
| 24 | 2.16 | 13.5 | 0.342 | 0.1948 | 0.5 |
| 25 | 2.22 | 13.5 | 0.336 | 0.2018 | 0.5 |
| 26 | 2.27 | 13.5 | 0.324 | 0.1946 | 0.5 |
| 27 | 2.32 | 13.5 | 0.335 | 0.2029 | 0.5 |
| 28 | 2.39 | 13.5 | 0.333 | 0.1892 | 0.5 |
| 29 | 2.43 | 13.5 | 0.323 | 0.1918 | 0.5 |
| 30 | 2.49 | 13.5 | 0.368 | 0.1833 | 0.7 |
| 31 | 2.54 | 13.5 | 0.351 | 0.1767 | 0.6 |
| 32 | 2.60 | 13.4 | 0.361 | 0.1720 | 0.6 |
| 33 | 2.65 | 13.4 | 0.320 | 0.1752 | 0.5 |
| 34 | 2.71 | 13.4 | 0.306 | 0.1696 | 0.5 |
| 35 | 2.76 | 13.4 | 0.353 | 0.1715 | 0.6 |
| 36 | 2.82 | 13.4 | 0.297 | 0.1683 | 0.5 |
| 37 | 2.88 | 13.4 | 0.308 | 0.1818 | 0.4 |
| 38 | 2.94 | 13.4 | 0.346 | 0.1887 | 0.5 |
| 39 | 2.99 | 13.4 | 0.275 | 0.1932 | 0.4 |
| 40 | 3.04 | 13.4 | 0.254 | 0.1876 | 0.3 |
| 41 | 3.09 | 13.4 | 0.307 | 0.1960 | 0.4 |
| 42 | 3.15 | 13.4 | 0.324 | 0.1969 | 0.5 |
| 43 | 3.20 | 13.3 | 0.234 | 0.1935 | 0.3 |
| 44 | 3.25 | 13.3 | 0.225 | 0.2133 | 0.2 |
| 45 | 3.29 | 13.3 | 0.238 | 0.2137 | 0.2 |
| 46 | 3.34 | 13.3 | 0.244 | 0.2171 | 0.2 |
| 47 | 3.39 | 13.3 | 0.233 | 0.2077 | 0.2 |
| 48 | 3.43 | 13.3 | 0.206 | 0.2141 | 0.2 |
| 49 | 3.48 | 13.3 | 0.257 | 0.2176 | 0.3 |
| 50 | 3.53 | 13.3 | 0.245 | 0.2210 | 0.2 |
| 51 | 3.58 | 13.3 | 0.191 | 0.2306 | 0.2 |
| 52 | 3.62 | 13.3 | 0.202 | 0.2284 | 0.2 |
| 53 | 3.68 | 13.3 | 0.231 | 0.2261 | 0.2 |
| 54 | 3.72 | 13.2 | 0.199 | 0.2289 | 0.1 |
| 55 | 3.76 | 13.2 | 0.229 | 0.2311 | 0.2 |
| 56 | 3.83 | 13.2 | 0.236 | 0.2288 | 0.2 |
| 57 | 3.89 | 13.2 | 0.246 | 0.2311 | 0.2 |
| 58 | 3.95 | 13.2 | 0.268 | 0.2468 | 0.3 |
| 59 | 4.02 | 13.2 | 0.256 | 0.2519 | 0.2 |
| 60 | 4.08 | 13.2 | 0.303 | 0.2541 | 0.3 |
| 61 | 4.17 | 13.1 | 0.336 | 0.2539 | 0.4 |
| 62 | 4.24 | 13.1 | 0.264 | 0.2779 | 0.2 |
| 63 | 4.31 | 13.1 | 0.303 | 0.2954 | 0.3 |
| 64 | 4.36 | 13.1 | 0.255 | 0.2873 | 0.2 |
| 65 | 4.43 | 13.1 | 0.228 | 0.3010 | 0.1 |
| 66 | 4.51 | 13.1 | 0.235 | 0.2982 | 0.2 |
| 67 | 4.59 | 13.0 | 0.262 | 0.2957 | 0.2 |
| 68 | 4.67 | 13.0 | 0.314 | 0.3057 | 0.3 |
| 69 | 4.74 | 13.0 | 0.417 | 0.3298 | 0.5 |
| 70 | 4.88 | 13.0 | 0.272 | 0.3360 | 0.2 |
| 71 | 4.97 | 12.9 | 0.185 | 0.3631 | 0.1 |
| 72 | 5.11 | 12.9 | 0.134 | 0.3436 | 0.0 |
| 73 | 6.32 | 12.5 | 0.555 | 0.3415 | 0.8 |
| 74 | 6.43 | 12.5 | 0.520 | 0.3470 | 0.7 |
| 75 | 7.03 | 12.3 | 2.397 | 0.2898 | 14.7 |
| 76 | 7.15 | 12.2 | 2.288 | 0.3052 | 13.9 |
| 77 | 7.97 | 11.9 | 1.642 | 0.2430 | 8.0 |
| 78 | 8.10 | 11.9 | 1.593 | 0.2366 | 8.4 |
| 79 | 8.34 | 11.8 | 0.299 | 0.1958 | 0.4 |
| 80 | 8.41 | 11.8 | 0.286 | 0.2079 | 0.3 |
| 81 | 8.52 | 11.7 | 0.176 | 0.1919 | 0.2 |
| 82 | 8.56 | 11.7 | 0.190 | 0.1759 | 0.2 |
| 83 | 8.60 | 11.7 | 0.246 | 0.1810 | 0.3 |
| 84 | 8.63 | 11.7 | 0.257 | 0.1724 | 0.3 |
| 85 | 8.68 | 11.6 | 0.275 | 0.1617 | 0.4 |
| 86 | 8.76 | 11.6 | 0.468 | 0.1566 | 1.1 |
| 87 | 8.88 | 11.6 | 0.834 | 0.1458 | 3.6 |
| 88 | 8.96 | 11.5 | 0.944 | 0.1632 | 4.1 |
| 89 | 9.44 | 11.3 | 1.562 | 0.1423 | 11.5 |
| 90 | 9.57 | 11.3 | 1.524 | 0.1502 | 10.6 |
| 91 | 10.15 | 11.0 | 1.256 | 0.1485 | 7.5 |
| 92 | 10.27 | 10.9 | 1.213 | 0.1460 | 6.6 |
| 93 | 10.75 | 10.7 | 1.355 | 0.1123 | 10.2 |
| 94 | 10.81 | 10.7 | 1.256 | 0.1214 | 8.1 |
| 95 | 11.28 | 10.5 | 0.684 | 0.1137 | 2.8 |
| 96 | 11.32 | 10.4 | 0.812 | 0.1194 | 3.5 |
| 97 | 11.76 | 10.2 | 0.108 | 0.1646 | 0.0 |
| 98 | 11.91 | 10.2 | 0.240 | 0.1588 | 0.3 |
| 99 | 12.07 | 10.1 | 0.663 | 0.1524 | 2.2 |
| 100 | 12.23 | 10.0 | 0.636 | 0.1513 | 1.8 |
| 101 | 12.63 | 9.8 | 1.738 | 0.1239 | 14.8 |
| 102 | 12.74 | 9.8 | 1.588 | 0.1364 | 10.9 |
| 103 | 13.12 | 9.6 | 0.279 | 0.1827 | 0.5 |
| 104 | 13.17 | 9.5 | 0.182 | 0.1913 | 0.2 |
| 105 | 13.24 | 9.5 | 0.299 | 0.1522 | 0.4 |
| 106 | 13.27 | 9.5 | 0.230 | 0.1559 | 0.2 |
| 107 | 13.32 | 9.5 | 0.217 | 0.1552 | 0.2 |
| 108 | 13.36 | 9.4 | 0.145 | 0.1435 | 0.1 |
| 109 | 14.63 | 8.8 | 0.480 | 0.0569 | 2.4 |
| 110 | 14.74 | 8.8 | 0.473 | 0.0589 | 2.7 |
| 111 | 14.81 | 8.7 | 0.618 | 0.0630 | 4.3 |
| 112 | 14.89 | 8.7 | 0.448 | 0.0630 | 1.7 |
| 113 | 14.96 | 8.6 | 0.395 | 0.0708 | 1.7 |
| 114 | 15.01 | 8.6 | 0.316 | 0.0709 | 1.1 |
| 115 | 15.07 | 8.6 | 0.429 | 0.0729 | 2.0 |
| 116 | 15.13 | 8.6 | 0.517 | 0.0739 | 2.5 |
| 117 | 15.19 | 8.5 | 0.531 | 0.0755 | 3.0 |
| 118 | 15.26 | 8.5 | 0.541 | 0.0808 | 2.1 |
| 119 | 15.37 | 8.4 | 0.731 | 0.0776 | 4.8 |
| 120 | 15.56 | 8.3 | 1.371 | 0.0739 | 19.3 |
| 121 | 16.54 | 7.8 | 0.515 | 0.2415 | 0.6 |
| 122 | 16.66 | 7.8 | 0.349 | 0.1880 | 0.4 |
| 123 | 16.72 | 7.8 | 0.402 | 0.1506 | 0.6 |
| 124 | 16.81 | 7.7 | 0.618 | 0.1418 | 1.8 |
| 125 | 16.86 | 7.7 | 0.621 | 0.1480 | 1.9 |
| 126 | 16.94 | 7.6 | 0.812 | 0.1449 | 3.1 |
| 127 | 17.02 | 7.6 | 0.712 | 0.1423 | 3.0 |
| 128 | 17.14 | 7.6 | 0.654 | 0.1401 | 2.5 |
| 129 | 17.25 | 7.5 | 1.184 | 0.1496 | 6.1 |
| 130 | 17.36 | 7.4 | 1.077 | 0.1313 | 6.4 |
| 131 | 17.93 | 7.2 | 1.259 | 0.1235 | 6.7 |
| 132 | 18.07 | 7.1 | 1.521 | 0.1233 | 9.5 |
| 133 | 20.49 | 6.0 | 0.552 | 0.2922 | 0.4 |
| 134 | 20.74 | 5.9 | 0.566 | 0.2706 | 0.5 |
| 135 | 21.07 | 5.7 | 1.433 | 0.3066 | 2.6 |
| 136 | 21.31 | 5.6 | 1.327 | 0.2819 | 2.3 |
| 137 | 21.88 | 5.4 | 1.707 | 0.2183 | 4.7 |
| 138 | 22.06 | 5.3 | 1.567 | 0.1873 | 4.3 |
| 139 | 22.58 | 5.1 | 1.053 | 0.1003 | 3.6 |
| 140 | 22.69 | 5.0 | 0.970 | 0.0987 | 3.9 |
| 141 | 22.89 | 4.9 | 0.164 | 0.1184 | 0.1 |
| 142 | 23.02 | 4.9 | 0.240 | 0.1275 | 0.1 |
| 143 | 23.09 | 4.9 | 0.178 | 0.1201 | 0.1 |
| 144 | 23.26 | 4.8 | 0.202 | 0.1240 | 0.1 |
| 145 | 26.74 | 3.6 | 2.075 | 0.4586 | 2.6 |
| 146 | 26.99 | 3.5 | 2.946 | 0.4532 | 8.0 |
| 147 | 28.04 | 3.2 | 3.610 | 0.2153 | 12.3 |
| 148 | 28.47 | 3.0 | 3.600 | 0.2197 | 10.8 |
| 149 | 29.38 | 2.8 | 2.641 | 0.2460 | 4.7 |
| 150 | 29.61 | 2.7 | 2.004 | 0.2656 | 2.7 |
| 151 | 30.39 | 2.5 | 1.624 | 0.2875 | 1.5 |
| 152 | 30.50 | 2.5 | 1.943 | 0.2723 | 2.0 |
| 153 | 31.02 | 2.4 | 0.863 | 0.3067 | 0.4 |
| 154 | 31.16 | 2.4 | 0.982 | 0.3265 | 0.5 |
| 155 | 31.35 | 2.3 | 0.197 | 0.3446 | 0.0 |
| 156 | 31.48 | 2.3 | 0.281 | 0.3459 | 0.0 |
| 157 | 32.65 | 2.0 | 0.640 | 0.0841 | 0.7 |
| 158 | 32.86 | 2.0 | 0.782 | 0.0842 | 1.0 |
| 159 | 33.08 | 1.9 | 0.975 | 0.1129 | 1.2 |
| 160 | 33.28 | 1.9 | 1.172 | 0.1040 | 1.5 |
| 161 | 33.41 | 1.9 | 1.006 | 0.0963 | 1.2 |
| 162 | 33.66 | 1.8 | 1.640 | 0.1170 | 2.8 |
| 163 | 33.95 | 1.8 | 1.305 | 0.1131 | 1.5 |
| 164 | 34.05 | 1.8 | 1.288 | 0.1182 | 1.5 |
| 165 | 34.46 | 1.7 | 0.829 | 0.0989 | 0.7 |
| 166 | 34.55 | 1.7 | 0.871 | 0.0980 | 0.8 |
| 167 | 34.76 | 1.6 | 0.280 | 0.1003 | 0.1 |
| 168 | 34.89 | 1.6 | 0.371 | 0.1041 | 0.1 |
| 169 | 37.48 | 1.2 | 0.243 | 0.2239 | 0.0 |
| 170 | 37.65 | 1.2 | 0.084 | 0.3175 | 0.0 |
| 171 | 37.76 | 1.2 | 0.286 | 0.1387 | 0.0 |
| 172 | 37.86 | 1.2 | 0.333 | 0.1520 | 0.1 |
| 173 | 38.05 | 1.2 | 0.327 | 0.1418 | 0.1 |
| 174 | 38.15 | 1.1 | 0.359 | 0.1266 | 0.1 |
| 175 | 38.33 | 1.1 | 0.233 | 0.1286 | 0.0 |
| 176 | 38.44 | 1.1 | 0.355 | 0.1146 | 0.1 |
| 177 | 38.58 | 1.1 | 0.505 | 0.0999 | 0.2 |
| 178 | 38.78 | 1.1 | 0.926 | 0.1095 | 0.6 |
| 179 | 39.07 | 1.0 | 1.449 | 0.1077 | 1.3 |
| 180 | 39.68 | 1.0 | 1.745 | 0.1298 | 1.5 |

The heat capacity comes to 1.68 MJ/(m³ K), and the last column to 0.499 W/(m K). The mean mode moves at 0.54 km/s and has a width of 0.18 THz, against a mean spacing between branches of 40.20/180 = 0.22 THz. Weighted by the particle conductivity, the median speed is 1.91 km/s, the median lifetime 1.4 ps and the median mean free path 2.3 nm.

#### The conductivity

Conductivities are in W/(m K). x, y and z are the Cartesian axes in which the conventional cell's unit vectors are a = (1.000, 0.002, −0.002), b = (0.156, 0.988, −0.001), c = (0.097, 0.099, 0.990).

| T (K) | xx | yy | zz | yz | xz | xy | Mean as particles | Mean between branches | Mean in total | Width ÷ frequency, capped at 100%, mean by heat capacity |
| --- | --- | --- | --- | --- | --- | --- | --- | --- | --- | --- |
| 50 | 1.569 | 1.100 | 1.750 | 0.030 | −0.384 | −0.063 | 1.397 | 0.076 | 1.473 | 0.9% |
| 100 | 0.878 | 0.574 | 1.137 | 0.029 | −0.353 | −0.054 | 0.687 | 0.176 | 0.863 | 1.9% |
| 150 | 0.810 | 0.475 | 1.185 | 0.045 | −0.455 | −0.063 | 0.582 | 0.241 | 0.823 | 2.7% |
| 200 | 0.808 | 0.444 | 1.252 | 0.057 | −0.524 | −0.067 | 0.544 | 0.291 | 0.835 | 3.3% |
| 300 | 0.821 | 0.435 | 1.322 | 0.067 | −0.581 | −0.071 | 0.499 | 0.361 | 0.860 | 4.4% |
| 400 | 0.822 | 0.444 | 1.323 | 0.067 | −0.577 | −0.071 | 0.458 | 0.405 | 0.863 | 5.4% |
| 500 | 0.810 | 0.454 | 1.287 | 0.064 | −0.549 | −0.068 | 0.417 | 0.433 | 0.850 | 6.4% |
| 600 | 0.792 | 0.462 | 1.240 | 0.060 | −0.513 | −0.064 | 0.378 | 0.453 | 0.831 | 7.4% |
| 750 | 0.765 | 0.471 | 1.168 | 0.053 | −0.460 | −0.058 | 0.328 | 0.474 | 0.801 | 8.9% |
| 900 | 0.743 | 0.478 | 1.105 | 0.048 | −0.413 | −0.052 | 0.286 | 0.489 | 0.775 | 10.5% |

At 300 K the principal values are 0.410, 0.457 and 1.71, and the terms between branches give 42% of the mean. From 300 to 600 K the mean goes as T to the power −0.05, where particles with a classical heat capacity would give −1. The value at 50 K hangs on few modes, and is the least sure.

With the heat capacity C, the mean conductivity gives the diffusivity κ/C, which sets how fast a change of temperature spreads, and the effusivity √(κC), which sets how much heat a surface takes up.

| T (K) | κ (W/(m K)) | C (MJ/(m³ K)) | Diffusivity (mm²/s) | Effusivity (W √s/(m² K)) |
| --- | --- | --- | --- | --- |
| 100 | 0.863 | 0.944 | 0.915 | 900 |
| 300 | 0.860 | 1.68 | 0.511 | 1200 |
| 600 | 0.831 | 2.13 | 0.391 | 1330 |

#### Which phonons carry it

| Frequency (THz) | Particle conductivity at 300 K (mW/(m K)) |
| --- | --- |
| 0.00 to 2.01 | 155.7 |
| 2.01 to 4.01 | 14.8 |
| 4.01 to 6.02 | 3.2 |
| 6.02 to 8.02 | 40.9 |
| 8.02 to 10.03 | 39.2 |
| 10.03 to 12.03 | 38.4 |
| 12.03 to 14.04 | 31.1 |
| 14.04 to 16.04 | 47.7 |
| 16.04 to 18.05 | 39.7 |
| 18.05 to 20.05 | 2.7 |
| 20.05 to 22.06 | 11.3 |
| 22.06 to 24.06 | 11.3 |
| 24.06 to 26.07 | 0.0 |
| 26.07 to 28.07 | 18.0 |
| 28.07 to 30.08 | 23.2 |
| 30.08 to 32.08 | 4.3 |
| 32.08 to 34.09 | 10.4 |
| 34.09 to 36.09 | 2.7 |
| 36.09 to 38.10 | 0.2 |
| 38.10 to 40.10 | 3.9 |

| Mean free path up to (nm) | Share of the particle conductivity |
| --- | --- |
| 0.24 | 1.3% |
| 0.48 | 4.9% |
| 0.96 | 11.0% |
| 1.9 | 37.9% |
| 3.9 | 67.1% |
| 7.7 | 75.5% |
| 15 | 86.8% |

Walls a distance L apart add a rate of about v/L to each mode. This is the mean conductivity with them, taking the terms between branches as unchanged, beside that of an isotopically pure crystal.

| T (K) | Large crystal | L = 10 nm | L = 30 nm | L = 100 nm | L = 1,000 nm | No isotopes |
| --- | --- | --- | --- | --- | --- | --- |
| 100 | 0.863 | 0.441 | 0.569 | 0.708 | 0.840 | 0.865 |
| 300 | 0.860 | 0.721 | 0.792 | 0.834 | 0.857 | 0.863 |
| 600 | 0.831 | 0.772 | 0.806 | 0.823 | 0.830 | 0.834 |

#### Convergence

At 300 K, as means over directions in W/(m K):

| Run | Wave vectors | Range of the constants (Å) | As particles | Between branches | Total |
| --- | --- | --- | --- | --- | --- |
| Main | 60 | 5.74 | 0.499 | 0.361 | 0.860 |
| Coarser mesh | 36 | 5.74 | 0.465 | 0.364 | 0.830 |
| Coarser mesh and shorter range | 36 | 4.71 | 0.456 | 0.368 | 0.824 |

The runs' differences give an error bar on the mean at 300 K. Where the finer mesh gives more, what a mesh misses is taken to go as its spacing.

| Source | Arithmetic | Change (W/(m K)) |
| --- | --- | --- |
| Mesh, carried on to an endless one | (0.860 − 0.830)/(∛(60/36) − 1) | 0.162 |
| Range of the constants | 0.824 − 0.830 | −0.006 |

The root of the sum of their squares is 0.162 W/(m K).

A finite mesh misses the longest sound waves, and relaxation times treat collisions that keep the crystal momentum as if they resisted the flow. Both tend to make the value too low, and leaving out four-phonon scattering and defects makes it too high.

### The polymorph's values

| T (K) | Mean over directions (W/(m K)) | Share from coherence between branches | Spread among orderings |
| --- | --- | --- | --- |
| 100 | 0.977 | 17% | 0.035 |
| 200 | 0.890 | 32% | 0.024 |
| 300 | 0.898 | 39% | 0.022 |
| 600 | 0.851 | 52% | 0.015 |
| 900 | 0.787 | 61% | 0.0098 |

At 300 K the mean is 0.90 ± 0.20 W/(m K). That bar is the mean's alone, and covers the mesh and the range of the third-order constants, but those constants weren't tested against DFT for ordering F3-880, ordering F3-243, ordering F3-1 or ordering F3-1576. It doesn't cover the harmonic supercell's size, four-phonon scattering, the shift of frequencies with temperature or defects, which may matter more.

At 300 K ordering F3-880 conducts 0.845, 0.439 and 1.24 W/(m K) along its conventional axes a, b and c. Half of its particle part comes from mean free paths under 2.3 nm, and grains of 30 nm would bring the average over the orderings down to 0.814 W/(m K).

The error bar is the weighted mean of the orderings' own, which are 0.211 for ordering F3-880, 0.205 for ordering F3-243, 0.178 for ordering F3-1 and 0.162 for ordering F3-1576. With the force constants interpolated between the supercell's own wave vectors, ordering F3-880 has imaginary modes down to 0.14i THz, which are left out of any sum that meets them. At q = (−1/14, 1/14, −1/14) in the conventional cell's reciprocal axes, interpolation gives 0.13i THz, and a supercell that holds that wave vector gives 0.20 THz. So that mode is an artefact of the interpolation. With the force constants interpolated between the supercell's own wave vectors, ordering F3-243 has imaginary modes down to 0.13i THz, which are left out of any sum that meets them. At q = (−1/13, 1/13, −1/13) in the conventional cell's reciprocal axes, interpolation gives 0.13i THz, and a supercell that holds that wave vector gives 0.21 THz. So that mode is an artefact of the interpolation. For K in ordering F3-880 50% of the rms force isn't harmonic at 300 K, so that element's motion is rough from there. In ordering F3-243 41% of the rms force at 600 K isn't harmonic, so its values at that temperature and above are rough. For K in ordering F3-243 47% of the rms force isn't harmonic at 300 K, so that element's motion is rough from there. For Rb in ordering F3-1 42% of the rms force isn't harmonic at 300 K, so that element's motion is rough from there. For K in ordering F3-1576 42% of the rms force isn't harmonic at 300 K, so that element's motion is rough from there. No separate long-range electric term is added to the phonons, so the splitting of longitudinal from transverse optical modes is missing at Γ and rough near it. The values are for a perfect crystal, and assume that the phase survives at each temperature.



Further known sources of error: the mesh of k-points or wave vectors.

## Inelastic neutron scattering of polymorph F3

The phonons here are calculated in the learned interatomic potential that was used for the structure search.

A neutron that creates a phonon loses that phonon's energy, so the scattering at each momentum transfer Q maps the spectrum. For one mode of angular frequency ω and eigenvector e, the strength is |Σ b·exp(−Q·U·Q/2)·(Q·e)/√m|²·(n + 1)·ħ/(2ω). Σ runs over the primitive cell's N atoms, b is the natural element's coherent scattering length in pymatgen's table, U the atom's mean square displacement, m its mass and n the mode's occupation. The dynamical matrix is taken at Q with the atoms' positions in its phases, so e already holds the phase factor through which the atoms interfere. S(Q, E) is the sum of the strengths in an energy bin, averaged over the directions of Q, and divided by N and by the bin's width. Modes under 0.1 THz are left out.

Polymorph F3 is an ensemble of orderings. This covers ordering F3-880 (P1, 60 atoms), ordering F3-243 (P1, 60 atoms), ordering F3-1 (P1, 60 atoms) and ordering F3-1576 (P1, 60 atoms), which stand for 50%, 35%, 8% and 7% of its weight at 300 K, each for itself and for any uncalculated orderings that are assigned to it.

### Ordering F3-880

The phonons are the learned potential's, from a supercell of 2520 atoms. In each of 40 shells of Q, 0.25 1/Å thick, 100 vectors were drawn at random. The table gives S(Q, E) in thousandths of fm² per meV and atom, averaged over ranges of Q in 1/Å. Empty rows are skipped. Below the optical modes the scattering comes from few of the vectors, and is the least sure. Warming fills the low modes, but its thermal factor also weakens every one-phonon line, so the warm spectrum can lie under the cold one at high energies.

| Energy (meV) | 20 K, Q 0 to 2 | 20 K, Q 2 to 4 | 20 K, Q 4 to 6 | 20 K, Q 6 to 8 | 20 K, Q 8 to 10 | 300 K, Q 2 to 10 |
| --- | --- | --- | --- | --- | --- | --- |
| 0.0 to 2.6 | 2.5 | 18.6 | 64.7 | 49.0 | 125.8 | 342.7 |
| 2.6 to 5.2 | 6.3 | 47.4 | 147.1 | 212.3 | 370.7 | 483.2 |
| 5.2 to 7.9 | 6.9 | 52.3 | 163.1 | 245.0 | 399.9 | 389.5 |
| 7.9 to 10.5 | 7.5 | 55.6 | 172.8 | 255.8 | 399.7 | 315.0 |
| 10.5 to 13.1 | 5.7 | 40.9 | 124.9 | 181.1 | 286.1 | 185.6 |
| 13.1 to 15.7 | 5.7 | 39.6 | 110.6 | 163.9 | 261.5 | 143.4 |
| 15.7 to 18.3 | 3.7 | 27.6 | 74.0 | 108.5 | 168.3 | 84.1 |
| 18.3 to 20.9 | 3.3 | 26.9 | 69.9 | 111.6 | 158.9 | 76.2 |
| 20.9 to 23.6 | 0.0 | 0.2 | 0.5 | 0.9 | 1.3 | 0.5 |
| 23.6 to 26.2 | 0.1 | 1.1 | 2.4 | 3.7 | 6.3 | 2.4 |
| 26.2 to 28.8 | 0.8 | 6.6 | 16.8 | 28.4 | 41.7 | 16.6 |
| 28.8 to 31.4 | 0.3 | 2.8 | 7.1 | 12.7 | 16.0 | 6.6 |
| 31.4 to 34.0 | 0.5 | 3.6 | 10.2 | 15.5 | 22.6 | 8.2 |
| 34.0 to 36.6 | 3.1 | 18.9 | 49.2 | 88.0 | 119.9 | 40.0 |
| 36.6 to 39.3 | 0.6 | 4.6 | 11.2 | 20.0 | 27.9 | 9.2 |
| 39.3 to 41.9 | 0.6 | 2.8 | 8.4 | 13.4 | 18.2 | 6.2 |
| 41.9 to 44.5 | 0.5 | 3.4 | 10.2 | 15.7 | 23.0 | 7.4 |
| 44.5 to 47.1 | 0.6 | 3.6 | 11.5 | 17.6 | 26.3 | 8.0 |
| 47.1 to 49.7 | 0.6 | 4.0 | 9.8 | 17.7 | 25.1 | 7.3 |
| 49.7 to 52.4 | 0.6 | 3.8 | 10.7 | 18.7 | 25.8 | 7.9 |
| 52.4 to 55.0 | 1.1 | 6.5 | 18.5 | 30.5 | 47.4 | 13.1 |
| 55.0 to 57.6 | 0.4 | 2.5 | 7.8 | 12.6 | 18.9 | 5.1 |
| 57.6 to 60.2 | 0.0 | 0.0 | 0.0 | 0.1 | 0.2 | 0.0 |
| 60.2 to 62.8 | 1.1 | 7.5 | 25.3 | 38.4 | 61.8 | 16.1 |
| 62.8 to 65.4 | 0.4 | 2.8 | 10.6 | 15.2 | 25.2 | 6.5 |
| 65.4 to 68.1 | 0.0 | 0.2 | 0.6 | 0.9 | 1.6 | 0.4 |
| 68.1 to 70.7 | 1.1 | 5.9 | 20.8 | 31.7 | 50.0 | 13.7 |
| 70.7 to 73.3 | 0.4 | 2.1 | 7.3 | 10.6 | 18.4 | 5.0 |
| 73.3 to 75.9 | 0.2 | 1.1 | 4.3 | 7.1 | 11.5 | 3.3 |
| 83.8 to 86.4 | 0.4 | 1.5 | 3.7 | 7.6 | 11.4 | 3.0 |
| 86.4 to 89.0 | 0.3 | 1.1 | 3.2 | 6.1 | 9.0 | 2.5 |
| 89.0 to 91.6 | 0.2 | 1.0 | 2.9 | 5.3 | 7.2 | 2.2 |
| 91.6 to 94.2 | 0.2 | 1.2 | 3.4 | 6.3 | 8.9 | 2.7 |
| 94.2 to 96.9 | 0.5 | 2.8 | 5.9 | 12.6 | 16.3 | 5.2 |
| 107.3 to 109.9 | 0.1 | 0.4 | 0.6 | 1.5 | 1.7 | 0.6 |
| 109.9 to 112.6 | 0.1 | 1.0 | 1.8 | 4.5 | 5.0 | 1.7 |
| 112.6 to 115.2 | 0.0 | 0.6 | 1.1 | 2.1 | 3.1 | 1.0 |
| 115.2 to 117.8 | 0.0 | 0.7 | 1.2 | 2.8 | 3.6 | 1.2 |
| 117.8 to 120.4 | 0.1 | 0.7 | 1.2 | 3.2 | 3.7 | 1.3 |
| 120.4 to 123.0 | 0.1 | 1.0 | 1.9 | 4.5 | 4.7 | 1.8 |
| 123.0 to 125.7 | 0.1 | 0.8 | 1.8 | 3.8 | 4.8 | 1.5 |
| 125.7 to 128.3 | 0.2 | 1.2 | 2.5 | 5.6 | 7.0 | 2.3 |
| 128.3 to 130.9 | 0.8 | 1.8 | 5.1 | 11.0 | 14.4 | 4.3 |
| 133.5 to 136.1 | 0.2 | 1.1 | 1.8 | 3.9 | 5.8 | 1.5 |
| 136.1 to 138.7 | 0.3 | 2.0 | 3.8 | 8.7 | 11.3 | 3.1 |
| 138.7 to 141.4 | 0.2 | 1.5 | 2.7 | 6.3 | 7.8 | 2.2 |
| 141.4 to 144.0 | 0.3 | 2.0 | 3.2 | 8.3 | 10.1 | 2.8 |
| 144.0 to 146.6 | 0.1 | 0.7 | 1.0 | 2.4 | 3.0 | 0.9 |
| 154.4 to 157.1 | 0.2 | 2.6 | 2.9 | 8.3 | 9.6 | 2.8 |
| 157.1 to 159.7 | 0.2 | 2.8 | 3.2 | 9.3 | 10.1 | 3.2 |
| 159.7 to 162.3 | 0.1 | 1.3 | 1.5 | 4.0 | 4.5 | 1.4 |
| 162.3 to 164.9 | 0.1 | 0.6 | 0.7 | 1.6 | 1.9 | 0.6 |
| 164.9 to 167.5 | 0.0 | 0.1 | 0.1 | 0.4 | 0.3 | 0.1 |

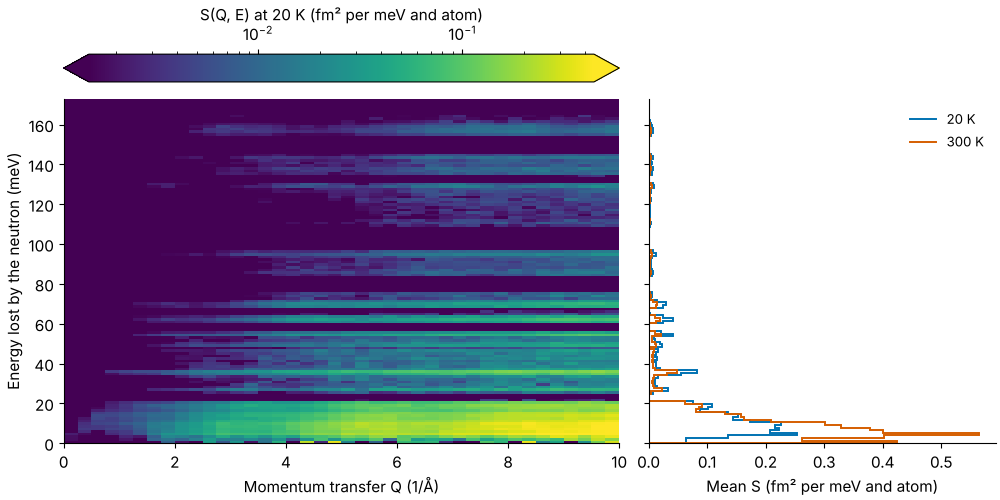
The coherent one-phonon scattering by a powder of ordering F3-880 at 20 K (left, on a logarithmic scale), and its mean over Q from 2 to 10 1/Å at two temperatures (right). The speckle comes from sampling 100 vectors in each shell of Q.

These are the peaks of the mean spectrum at 20 K. A peak is a bin, 1.31 meV wide, that stands over three combined standard errors above the dip between it and any higher one. The search starts after the first bin that lies wholly above 0.1 THz, and at most the ten highest are listed.

| Energy (meV) | THz | S (fm² per meV and atom) | Standard error of S over ten batches of directions |
| --- | --- | --- | --- |
| 4.6 | 1.11 | 0.2531 | ±0.0031 |
| 9.8 | 2.37 | 0.2257 | ±0.0027 |
| 13.7 | 3.32 | 0.1528 | ±0.0014 |
| 19.0 | 4.59 | 0.1081 | ±0.0022 |
| 26.8 | 6.49 | 0.0327 | ±0.0015 |
| 36.0 | 8.70 | 0.0822 | ±0.0014 |
| 49.1 | 11.87 | 0.0236 | ±0.0006 |
| 54.3 | 13.13 | 0.0421 | ±0.0006 |
| 62.2 | 15.03 | 0.0412 | ±0.0005 |
| 70.0 | 16.93 | 0.0294 | ±0.0005 |

### Ordering F3-243

The phonons are the learned potential's, from a supercell of 2520 atoms. In each of 40 shells of Q, 0.25 1/Å thick, 100 vectors were drawn at random. The table gives S(Q, E) in thousandths of fm² per meV and atom, averaged over ranges of Q in 1/Å. Empty rows are skipped. Below the optical modes the scattering comes from few of the vectors, and is the least sure. Warming fills the low modes, but its thermal factor also weakens every one-phonon line, so the warm spectrum can lie under the cold one at high energies.

| Energy (meV) | 20 K, Q 0 to 2 | 20 K, Q 2 to 4 | 20 K, Q 4 to 6 | 20 K, Q 6 to 8 | 20 K, Q 8 to 10 | 300 K, Q 2 to 10 |
| --- | --- | --- | --- | --- | --- | --- |
| 0.0 to 2.6 | 2.6 | 19.0 | 50.3 | 50.6 | 138.2 | 313.7 |
| 2.6 to 5.2 | 6.8 | 49.2 | 151.0 | 227.4 | 398.0 | 497.8 |
| 5.2 to 7.8 | 6.5 | 49.0 | 149.7 | 224.2 | 362.1 | 357.2 |
| 7.8 to 10.5 | 6.5 | 49.9 | 163.8 | 236.2 | 369.5 | 299.9 |
| 10.5 to 13.1 | 5.6 | 39.9 | 120.6 | 177.9 | 280.4 | 183.4 |
| 13.1 to 15.7 | 6.2 | 44.1 | 123.6 | 180.8 | 283.6 | 159.3 |
| 15.7 to 18.3 | 4.5 | 32.7 | 87.4 | 135.1 | 200.1 | 103.1 |
| 18.3 to 20.9 | 2.7 | 21.9 | 56.0 | 88.2 | 130.0 | 61.9 |
| 20.9 to 23.5 | 0.2 | 1.5 | 4.8 | 7.0 | 9.2 | 4.5 |
| 23.5 to 26.2 | 0.0 | 0.3 | 0.6 | 1.3 | 2.9 | 0.8 |
| 26.2 to 28.8 | 1.0 | 7.3 | 18.5 | 30.2 | 45.2 | 18.1 |
| 28.8 to 31.4 | 0.3 | 2.9 | 7.5 | 13.8 | 16.8 | 7.1 |
| 31.4 to 34.0 | 0.4 | 3.3 | 9.4 | 14.3 | 21.0 | 7.7 |
| 34.0 to 36.6 | 3.0 | 18.5 | 48.5 | 86.1 | 118.6 | 40.1 |
| 36.6 to 39.2 | 0.7 | 5.0 | 12.1 | 22.0 | 31.6 | 10.4 |
| 39.2 to 41.8 | 0.6 | 3.0 | 8.6 | 13.4 | 18.5 | 6.4 |
| 41.8 to 44.5 | 0.5 | 3.5 | 10.5 | 16.3 | 23.6 | 7.7 |
| 44.5 to 47.1 | 0.6 | 3.4 | 10.7 | 16.3 | 25.3 | 7.6 |
| 47.1 to 49.7 | 0.6 | 3.6 | 9.2 | 15.3 | 22.0 | 6.6 |
| 49.7 to 52.3 | 0.7 | 4.3 | 11.7 | 21.2 | 29.5 | 9.0 |
| 52.3 to 54.9 | 0.9 | 5.6 | 16.2 | 26.9 | 41.3 | 11.6 |
| 54.9 to 57.5 | 0.6 | 3.5 | 10.8 | 17.4 | 27.0 | 7.3 |
| 60.1 to 62.8 | 1.1 | 7.2 | 24.5 | 37.0 | 59.7 | 15.7 |
| 62.8 to 65.4 | 0.5 | 3.1 | 11.3 | 17.0 | 28.2 | 7.3 |
| 65.4 to 68.0 | 0.0 | 0.1 | 0.5 | 0.7 | 1.1 | 0.3 |
| 68.0 to 70.6 | 1.1 | 6.0 | 21.2 | 31.8 | 50.0 | 13.9 |
| 70.6 to 73.2 | 0.4 | 2.0 | 7.0 | 10.0 | 17.9 | 4.8 |
| 73.2 to 75.8 | 0.2 | 1.2 | 4.4 | 7.4 | 11.9 | 3.4 |
| 75.8 to 78.5 | 0.0 | 0.0 | 0.0 | 0.0 | 0.0 | 0.0 |
| 83.7 to 86.3 | 0.4 | 1.4 | 3.6 | 7.4 | 10.9 | 2.9 |
| 86.3 to 88.9 | 0.3 | 1.1 | 3.0 | 6.1 | 8.7 | 2.5 |
| 88.9 to 91.5 | 0.2 | 1.0 | 2.9 | 5.0 | 7.2 | 2.1 |
| 91.5 to 94.1 | 0.2 | 1.0 | 3.0 | 5.6 | 8.2 | 2.4 |
| 94.1 to 96.8 | 0.5 | 3.1 | 6.7 | 14.2 | 17.9 | 5.9 |
| 107.2 to 109.8 | 0.1 | 0.5 | 0.7 | 1.8 | 1.8 | 0.7 |
| 109.8 to 112.5 | 0.1 | 1.0 | 1.8 | 4.1 | 5.2 | 1.7 |
| 112.5 to 115.1 | 0.1 | 0.6 | 1.2 | 2.4 | 3.1 | 1.0 |
| 115.1 to 117.7 | 0.0 | 0.7 | 1.2 | 2.7 | 3.4 | 1.1 |
| 117.7 to 120.3 | 0.1 | 0.7 | 1.1 | 3.3 | 3.6 | 1.2 |
| 120.3 to 122.9 | 0.1 | 1.1 | 1.9 | 4.6 | 4.8 | 1.8 |
| 122.9 to 125.5 | 0.1 | 0.8 | 1.8 | 3.6 | 4.8 | 1.5 |
| 125.5 to 128.1 | 0.2 | 1.2 | 2.5 | 5.9 | 7.2 | 2.4 |
| 128.1 to 130.8 | 0.7 | 1.7 | 4.9 | 10.7 | 14.2 | 4.3 |
| 133.4 to 136.0 | 0.2 | 1.2 | 1.9 | 4.2 | 6.0 | 1.6 |
| 136.0 to 138.6 | 0.3 | 2.1 | 4.0 | 8.9 | 11.9 | 3.3 |
| 138.6 to 141.2 | 0.2 | 1.3 | 2.3 | 5.4 | 6.7 | 1.9 |
| 141.2 to 143.8 | 0.3 | 2.0 | 3.1 | 7.9 | 10.0 | 2.8 |
| 143.8 to 146.4 | 0.1 | 0.8 | 1.1 | 3.0 | 3.6 | 1.0 |
| 154.3 to 156.9 | 0.1 | 1.8 | 2.0 | 5.7 | 6.6 | 2.0 |
| 156.9 to 159.5 | 0.2 | 3.9 | 4.4 | 12.6 | 13.6 | 4.3 |
| 159.5 to 162.1 | 0.1 | 1.1 | 1.3 | 3.7 | 3.9 | 1.3 |
| 162.1 to 164.8 | 0.0 | 0.5 | 0.7 | 1.5 | 1.9 | 0.6 |
| 164.8 to 167.4 | 0.0 | 0.1 | 0.1 | 0.2 | 0.3 | 0.1 |

These are the peaks of the mean spectrum at 20 K. A peak is a bin, 1.31 meV wide, that stands over three combined standard errors above the dip between it and any higher one. The search starts after the first bin that lies wholly above 0.1 THz, and at most the ten highest are listed.

| Energy (meV) | THz | S (fm² per meV and atom) | Standard error of S over ten batches of directions |
| --- | --- | --- | --- |
| 4.6 | 1.11 | 0.2578 | ±0.0043 |
| 8.5 | 2.06 | 0.2368 | ±0.0030 |
| 13.7 | 3.32 | 0.1653 | ±0.0014 |
| 26.8 | 6.48 | 0.0352 | ±0.0015 |
| 36.0 | 8.69 | 0.0886 | ±0.0015 |
| 46.4 | 11.22 | 0.0149 | ±0.0006 |
| 50.3 | 12.17 | 0.0220 | ±0.0005 |
| 54.3 | 13.12 | 0.0361 | ±0.0009 |
| 62.1 | 15.02 | 0.0423 | ±0.0004 |
| 70.0 | 16.92 | 0.0288 | ±0.0004 |

### Ordering F3-1

The phonons are the learned potential's, from a supercell of 2520 atoms. In each of 40 shells of Q, 0.25 1/Å thick, 100 vectors were drawn at random. The table gives S(Q, E) in thousandths of fm² per meV and atom, averaged over ranges of Q in 1/Å. Empty rows are skipped. Below the optical modes the scattering comes from few of the vectors, and is the least sure. Warming fills the low modes, but its thermal factor also weakens every one-phonon line, so the warm spectrum can lie under the cold one at high energies.

| Energy (meV) | 20 K, Q 0 to 2 | 20 K, Q 2 to 4 | 20 K, Q 4 to 6 | 20 K, Q 6 to 8 | 20 K, Q 8 to 10 | 300 K, Q 2 to 10 |
| --- | --- | --- | --- | --- | --- | --- |
| 0.0 to 2.6 | 1.9 | 20.5 | 64.6 | 61.2 | 123.2 | 356.2 |
| 2.6 to 5.2 | 6.0 | 42.1 | 132.3 | 194.4 | 324.1 | 436.1 |
| 5.2 to 7.8 | 6.5 | 51.6 | 158.1 | 243.3 | 384.8 | 391.2 |
| 7.8 to 10.3 | 6.7 | 47.5 | 150.2 | 222.5 | 361.1 | 284.3 |
| 10.3 to 12.9 | 6.7 | 45.4 | 141.6 | 201.7 | 319.1 | 213.5 |
| 12.9 to 15.5 | 5.6 | 41.9 | 118.6 | 171.8 | 271.3 | 156.4 |
| 15.5 to 18.1 | 4.1 | 29.9 | 81.4 | 126.9 | 187.7 | 97.5 |
| 18.1 to 20.7 | 3.0 | 24.3 | 61.1 | 98.0 | 141.5 | 68.1 |
| 20.7 to 23.3 | 0.6 | 5.6 | 15.8 | 22.1 | 33.4 | 15.6 |
| 23.3 to 25.8 | 0.0 | 0.4 | 0.6 | 1.8 | 1.4 | 0.7 |
| 25.8 to 28.4 | 0.9 | 7.2 | 17.8 | 29.8 | 45.3 | 17.9 |
| 28.4 to 31.0 | 0.3 | 2.8 | 7.6 | 12.5 | 16.2 | 6.9 |
| 31.0 to 33.6 | 0.4 | 3.0 | 8.7 | 13.8 | 19.8 | 7.4 |
| 33.6 to 36.2 | 2.6 | 16.8 | 43.2 | 78.0 | 107.4 | 36.4 |
| 36.2 to 38.8 | 1.1 | 7.0 | 17.6 | 31.1 | 42.1 | 14.6 |
| 38.8 to 41.3 | 0.5 | 2.9 | 8.0 | 13.1 | 18.8 | 6.3 |
| 41.3 to 43.9 | 0.6 | 3.6 | 10.6 | 16.1 | 23.4 | 7.8 |
| 43.9 to 46.5 | 0.6 | 3.4 | 10.9 | 15.7 | 25.2 | 7.7 |
| 46.5 to 49.1 | 0.5 | 3.5 | 9.6 | 16.3 | 23.8 | 7.1 |
| 49.1 to 51.7 | 0.8 | 5.0 | 12.8 | 23.4 | 33.3 | 10.0 |
| 51.7 to 54.3 | 0.3 | 2.3 | 6.9 | 11.7 | 17.0 | 5.2 |
| 54.3 to 56.8 | 1.3 | 7.2 | 21.7 | 35.1 | 54.7 | 14.8 |
| 59.4 to 62.0 | 0.7 | 4.5 | 16.2 | 25.0 | 39.5 | 10.4 |
| 62.0 to 64.6 | 0.8 | 5.8 | 19.5 | 29.0 | 47.7 | 12.7 |
| 64.6 to 67.2 | 0.0 | 0.2 | 0.9 | 1.3 | 2.6 | 0.6 |
| 67.2 to 69.8 | 0.6 | 3.4 | 12.0 | 18.2 | 28.8 | 8.0 |
| 69.8 to 72.3 | 0.8 | 4.3 | 15.3 | 22.7 | 37.7 | 10.2 |
| 72.3 to 74.9 | 0.2 | 1.2 | 4.5 | 7.4 | 12.8 | 3.5 |
| 74.9 to 77.5 | 0.1 | 0.4 | 1.2 | 2.0 | 2.3 | 0.8 |
| 82.7 to 85.3 | 0.2 | 0.6 | 1.6 | 3.2 | 4.9 | 1.3 |
| 85.3 to 87.8 | 0.4 | 1.6 | 4.1 | 8.4 | 12.2 | 3.4 |
| 87.8 to 90.4 | 0.2 | 1.0 | 3.0 | 5.3 | 7.6 | 2.2 |
| 90.4 to 93.0 | 0.2 | 0.9 | 2.7 | 5.2 | 7.8 | 2.2 |
| 93.0 to 95.6 | 0.4 | 2.5 | 5.9 | 11.6 | 14.5 | 4.8 |
| 95.6 to 98.2 | 0.2 | 1.1 | 2.2 | 5.1 | 6.6 | 2.1 |
| 108.5 to 111.1 | 0.1 | 0.9 | 1.6 | 3.7 | 4.3 | 1.5 |
| 111.1 to 113.7 | 0.1 | 0.7 | 1.5 | 3.2 | 4.0 | 1.3 |
| 113.7 to 116.3 | 0.0 | 0.6 | 1.0 | 2.7 | 3.0 | 1.0 |
| 116.3 to 118.8 | 0.1 | 0.7 | 1.3 | 2.9 | 3.6 | 1.2 |
| 118.8 to 121.4 | 0.1 | 0.9 | 1.5 | 3.7 | 3.9 | 1.4 |
| 121.4 to 124.0 | 0.1 | 1.0 | 1.9 | 4.0 | 5.0 | 1.7 |
| 124.0 to 126.6 | 0.1 | 0.9 | 1.9 | 4.3 | 5.2 | 1.7 |
| 126.6 to 129.2 | 0.3 | 1.3 | 3.2 | 7.0 | 8.7 | 2.8 |
| 129.2 to 131.8 | 0.6 | 1.3 | 3.6 | 8.1 | 10.8 | 3.2 |
| 134.4 to 136.9 | 0.3 | 1.8 | 3.2 | 7.4 | 9.7 | 2.7 |
| 136.9 to 139.5 | 0.3 | 1.7 | 3.4 | 7.6 | 10.3 | 2.8 |
| 139.5 to 142.1 | 0.2 | 1.6 | 2.6 | 6.0 | 7.9 | 2.2 |
| 142.1 to 144.7 | 0.4 | 2.2 | 3.5 | 8.9 | 10.7 | 3.1 |
| 155.0 to 157.6 | 0.2 | 3.2 | 3.6 | 10.5 | 12.1 | 3.7 |
| 157.6 to 160.2 | 0.2 | 2.7 | 3.2 | 8.8 | 9.7 | 3.0 |
| 160.2 to 162.8 | 0.1 | 0.9 | 1.0 | 2.9 | 3.0 | 1.0 |
| 162.8 to 165.4 | 0.1 | 0.5 | 0.6 | 1.5 | 1.8 | 0.6 |
| 165.4 to 167.9 | 0.0 | 0.1 | 0.1 | 0.3 | 0.3 | 0.1 |

These are the peaks of the mean spectrum at 20 K. A peak is a bin, 1.29 meV wide, that stands over three combined standard errors above the dip between it and any higher one. The search starts after the first bin that lies wholly above 0.1 THz, and at most the ten highest are listed.

| Energy (meV) | THz | S (fm² per meV and atom) | Standard error of S over ten batches of directions |
| --- | --- | --- | --- |
| 4.5 | 1.09 | 0.2247 | ±0.0050 |
| 26.5 | 6.40 | 0.0355 | ±0.0016 |
| 35.5 | 8.59 | 0.0877 | ±0.0016 |
| 49.7 | 12.03 | 0.0249 | ±0.0004 |
| 54.9 | 13.28 | 0.0594 | ±0.0008 |
| 62.7 | 15.15 | 0.0377 | ±0.0004 |
| 70.4 | 17.02 | 0.0280 | ±0.0006 |
| 94.9 | 22.96 | 0.0102 | ±0.0002 |
| 129.8 | 31.39 | 0.0119 | ±0.0003 |
| 155.7 | 37.64 | 0.0083 | ±0.0002 |

### Ordering F3-1576

The phonons are the learned potential's, from a supercell of 2520 atoms. In each of 40 shells of Q, 0.25 1/Å thick, 100 vectors were drawn at random. The table gives S(Q, E) in thousandths of fm² per meV and atom, averaged over ranges of Q in 1/Å. Empty rows are skipped. Below the optical modes the scattering comes from few of the vectors, and is the least sure. Warming fills the low modes, but its thermal factor also weakens every one-phonon line, so the warm spectrum can lie under the cold one at high energies.

| Energy (meV) | 20 K, Q 0 to 2 | 20 K, Q 2 to 4 | 20 K, Q 4 to 6 | 20 K, Q 6 to 8 | 20 K, Q 8 to 10 | 300 K, Q 2 to 10 |
| --- | --- | --- | --- | --- | --- | --- |
| 0.0 to 2.6 | 2.5 | 19.2 | 79.4 | 57.9 | 139.0 | 387.2 |
| 2.6 to 5.2 | 6.2 | 45.2 | 142.5 | 209.7 | 355.8 | 457.5 |
| 5.2 to 7.7 | 6.9 | 52.6 | 164.4 | 247.9 | 406.0 | 387.3 |
| 7.7 to 10.3 | 6.8 | 50.8 | 157.4 | 234.4 | 364.4 | 284.1 |
| 10.3 to 12.9 | 6.2 | 43.3 | 134.8 | 190.5 | 299.4 | 195.4 |
| 12.9 to 15.5 | 5.9 | 41.1 | 116.6 | 172.5 | 268.2 | 146.9 |
| 15.5 to 18.1 | 4.0 | 30.0 | 79.5 | 120.5 | 184.5 | 90.3 |
| 18.1 to 20.6 | 3.1 | 24.6 | 63.7 | 99.9 | 143.9 | 67.7 |
| 20.6 to 23.2 | 0.5 | 4.5 | 11.9 | 18.3 | 26.6 | 12.1 |
| 23.2 to 25.8 | 0.1 | 0.4 | 0.6 | 2.2 | 2.6 | 1.0 |
| 25.8 to 28.4 | 0.9 | 7.1 | 17.6 | 28.7 | 43.0 | 16.5 |
| 28.4 to 31.0 | 0.3 | 2.9 | 7.8 | 13.4 | 17.2 | 6.9 |
| 31.0 to 33.6 | 0.4 | 2.8 | 9.0 | 12.9 | 19.9 | 7.0 |
| 33.6 to 36.1 | 2.7 | 17.2 | 44.3 | 80.0 | 109.4 | 35.5 |
| 36.1 to 38.7 | 1.0 | 6.8 | 17.0 | 29.3 | 40.8 | 13.2 |
| 38.7 to 41.3 | 0.5 | 3.0 | 8.2 | 13.3 | 18.8 | 6.1 |
| 41.3 to 43.9 | 0.6 | 3.6 | 10.7 | 17.1 | 22.8 | 7.5 |
| 43.9 to 46.5 | 0.6 | 3.1 | 10.0 | 14.7 | 23.6 | 6.8 |
| 46.5 to 49.0 | 0.5 | 3.7 | 9.9 | 16.6 | 23.6 | 6.9 |
| 49.0 to 51.6 | 0.8 | 5.0 | 12.8 | 23.0 | 33.0 | 9.4 |
| 51.6 to 54.2 | 0.3 | 2.3 | 6.9 | 11.3 | 16.8 | 4.9 |
| 54.2 to 56.8 | 1.3 | 7.2 | 21.7 | 35.7 | 54.9 | 14.3 |
| 59.4 to 61.9 | 0.6 | 4.1 | 14.9 | 22.0 | 36.2 | 8.9 |
| 61.9 to 64.5 | 0.9 | 6.2 | 20.9 | 31.8 | 50.3 | 13.0 |
| 64.5 to 67.1 | 0.0 | 0.3 | 0.9 | 1.4 | 2.8 | 0.6 |
| 67.1 to 69.7 | 0.6 | 3.4 | 11.9 | 17.5 | 28.3 | 7.6 |
| 69.7 to 72.3 | 0.8 | 4.4 | 15.5 | 23.4 | 38.1 | 10.0 |
| 72.3 to 74.8 | 0.2 | 1.1 | 4.3 | 6.8 | 11.9 | 3.2 |
| 74.8 to 77.4 | 0.1 | 0.5 | 1.3 | 2.4 | 3.1 | 1.0 |
| 82.6 to 85.2 | 0.2 | 0.6 | 1.6 | 3.3 | 5.1 | 1.3 |
| 85.2 to 87.7 | 0.4 | 1.5 | 3.9 | 8.3 | 12.1 | 3.2 |
| 87.7 to 90.3 | 0.2 | 1.0 | 3.1 | 5.3 | 7.1 | 2.1 |
| 90.3 to 92.9 | 0.2 | 0.9 | 2.6 | 4.9 | 7.7 | 2.0 |
| 92.9 to 95.5 | 0.4 | 2.7 | 6.1 | 12.4 | 16.0 | 5.0 |
| 95.5 to 98.1 | 0.2 | 0.9 | 2.0 | 4.4 | 5.4 | 1.7 |
| 108.4 to 111.0 | 0.1 | 0.9 | 1.5 | 3.8 | 4.5 | 1.4 |
| 111.0 to 113.6 | 0.1 | 0.7 | 1.4 | 2.8 | 3.5 | 1.1 |
| 113.6 to 116.1 | 0.0 | 0.7 | 1.1 | 2.7 | 3.3 | 1.0 |
| 116.1 to 118.7 | 0.1 | 0.7 | 1.3 | 2.7 | 3.4 | 1.1 |
| 118.7 to 121.3 | 0.1 | 0.8 | 1.4 | 3.9 | 4.0 | 1.4 |
| 121.3 to 123.9 | 0.1 | 1.0 | 2.0 | 4.1 | 5.1 | 1.7 |
| 123.9 to 126.5 | 0.1 | 0.9 | 1.8 | 4.3 | 5.4 | 1.7 |
| 126.5 to 129.0 | 0.3 | 1.3 | 3.3 | 7.4 | 8.9 | 2.8 |
| 129.0 to 131.6 | 0.6 | 1.3 | 3.5 | 7.7 | 10.4 | 3.0 |
| 134.2 to 136.8 | 0.3 | 1.6 | 2.9 | 6.5 | 8.7 | 2.3 |
| 136.8 to 139.4 | 0.3 | 1.8 | 3.4 | 7.7 | 10.8 | 2.7 |
| 139.4 to 141.9 | 0.2 | 1.5 | 2.6 | 5.9 | 7.3 | 2.0 |
| 141.9 to 144.5 | 0.4 | 2.4 | 3.7 | 9.7 | 11.7 | 3.2 |
| 144.5 to 147.1 | 0.0 | 0.0 | 0.0 | 0.0 | 0.1 | 0.0 |
| 152.3 to 154.9 | 0.0 | 0.2 | 0.2 | 0.3 | 0.4 | 0.1 |
| 154.9 to 157.4 | 0.2 | 2.8 | 3.1 | 9.2 | 10.5 | 3.1 |
| 157.4 to 160.0 | 0.2 | 2.8 | 3.2 | 9.1 | 10.0 | 3.0 |
| 160.0 to 162.6 | 0.1 | 1.1 | 1.3 | 3.6 | 3.6 | 1.2 |
| 162.6 to 165.2 | 0.1 | 0.5 | 0.7 | 1.4 | 1.9 | 0.5 |
| 165.2 to 167.8 | 0.0 | 0.1 | 0.1 | 0.2 | 0.3 | 0.1 |

These are the peaks of the mean spectrum at 20 K. A peak is a bin, 1.29 meV wide, that stands over three combined standard errors above the dip between it and any higher one. The search starts after the first bin that lies wholly above 0.1 THz, and at most the ten highest are listed.

| Energy (meV) | THz | S (fm² per meV and atom) | Standard error of S over ten batches of directions |
| --- | --- | --- | --- |
| 4.5 | 1.09 | 0.2450 | ±0.0042 |
| 26.5 | 6.40 | 0.0366 | ±0.0017 |
| 35.5 | 8.58 | 0.0875 | ±0.0019 |
| 47.1 | 11.39 | 0.0148 | ±0.0007 |
| 49.7 | 12.01 | 0.0209 | ±0.0004 |
| 54.8 | 13.26 | 0.0597 | ±0.0008 |
| 62.6 | 15.13 | 0.0392 | ±0.0004 |
| 70.3 | 17.01 | 0.0281 | ±0.0005 |
| 94.8 | 22.93 | 0.0125 | ±0.0002 |
| 129.7 | 31.36 | 0.0107 | ±0.0002 |

### Limits

As a test, six supercells were drawn from the harmonic phonons' own distribution of displacements, with zero-point motion. This is the rms force that the harmonic constants miss in them, as a share of the whole, at the first of 100, 300 and 600 K where it passes 40%. The test's supercell is smaller than the phonons', and has harmonic constants of its own. A large share need not shift an element's mean frequency much.

| T (K) | All atoms of ordering F3-880 | P | K | Tl | O | Rb |
| --- | --- | --- | --- | --- | --- | --- |
| 300 | 27% | 23% | 50% | 41% | 30% | 40% |

| T (K) | All atoms of ordering F3-243 | P | Tl | O | Rb | K |
| --- | --- | --- | --- | --- | --- | --- |
| 300 | 26% | 22% | 37% | 29% | 39% | 47% |
| 600 | 41% | 31% | 56% | 47% | 51% | 62% |

| T (K) | All atoms of ordering F3-1 | O | P | K | Rb | Tl |
| --- | --- | --- | --- | --- | --- | --- |
| 300 | 26% | 29% | 22% | 40% | 42% | 41% |

| T (K) | All atoms of ordering F3-1576 | P | K | Tl | O | Rb |
| --- | --- | --- | --- | --- | --- | --- |
| 300 | 26% | 22% | 42% | 37% | 29% | 36% |

The bars cover the sampling alone. Incoherent scattering, absorption, scattering by several phonons and the modes' widths are left out, as is which Q and E an instrument can reach. With the force constants interpolated between the supercell's own wave vectors, ordering F3-880 has imaginary modes down to 0.14i THz, which are left out of any sum that meets them. At q = (−1/14, 1/14, −1/14) in the conventional cell's reciprocal axes, interpolation gives 0.13i THz, and a supercell that holds that wave vector gives 0.20 THz. So that mode is an artefact of the interpolation. With the force constants interpolated between the supercell's own wave vectors, ordering F3-243 has imaginary modes down to 0.13i THz, which are left out of any sum that meets them. At q = (−1/13, 1/13, −1/13) in the conventional cell's reciprocal axes, interpolation gives 0.13i THz, and a supercell that holds that wave vector gives 0.21 THz. So that mode is an artefact of the interpolation. For K in ordering F3-880 50% of the rms force isn't harmonic at 300 K, so that element's motion is rough from there. In ordering F3-243 41% of the rms force at 600 K isn't harmonic, so its values at that temperature and above are rough. For K in ordering F3-243 47% of the rms force isn't harmonic at 300 K, so that element's motion is rough from there. For Rb in ordering F3-1 42% of the rms force isn't harmonic at 300 K, so that element's motion is rough from there. For K in ordering F3-1576 42% of the rms force isn't harmonic at 300 K, so that element's motion is rough from there. No separate long-range electric term is added to the phonons, so the splitting of longitudinal from transverse optical modes is missing at Γ and rough near it.

## Powder patterns and thermal motion of polymorph F3

DFT here is VASP in r²SCAN+rVV10.

The phonons here are calculated in the learned interatomic potential that was used for the structure search.

A powder pattern is how a laboratory would recognise the phase. The lines' places follow from the cell by Bragg's law, λ = 2d sin θ, and their strengths from the structure factor F = Σ f·exp(−2π² g·U·g)·exp(2πi g·r), summed over the atoms. Here g is the reciprocal vector of length 1/d, r an atom's place, U its tensor of mean square displacements, and f its scattering strength. For X-rays f starts at the atomic number and falls with sin θ/λ, and for neutrons it's a fixed length, which doesn't grow with the atomic number. Both come from standard tables for neutral, natural atoms. The wavelength is set to λ = 1.5406 Å (copper Kα₁) throughout.

Polymorph F3 is an ensemble of orderings. Patterns were simulated for ordering F3-880 (P1, 60 atoms), ordering F3-243 (P1, 60 atoms), ordering F3-1 (P1, 60 atoms) and ordering F3-1576 (P1, 60 atoms), which stand for 50%, 35%, 8% and 7% of its weight at 300 K, each for itself and for any uncalculated orderings that are assigned to it. The drawn pattern is their sum with those weights. Each is a periodic ordering, so disorder within a crystal isn't included.

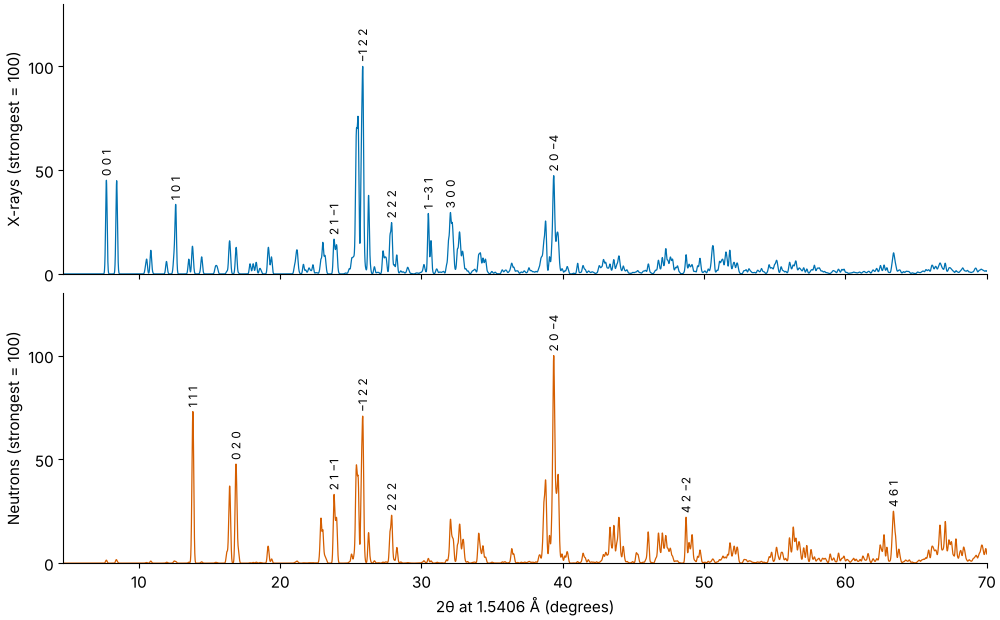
The calculated powder pattern of ordering F3-880, ordering F3-243, ordering F3-1 and ordering F3-1576, added by their weights as separate crystallites, for X-rays (top) and neutrons (bottom). Lines are given a full width of 0.12°, and some strong peaks are labelled, in the conventional cell of ordering F3-880, by the reflection that adds the most at their top.

### Ordering F3-880

DFT's static cell, in P1, has a = 8.477, b = 10.513 and c = 11.511 Å, with α = 83.9°, β = 84.9° and γ = 81.2°. The thermal strain comes from the learned potential's phonons in twelve strained cells. To first order it is the elastic compliance times Σ E·γ/V, where E is a mode's energy with its zero-point part, γ its Grüneisen tensor and V the volume. At 300 K that gives 0.25%, 1.73% and 0.37% along a, b and c. The cell then has a = 8.498, b = 10.695 and c = 11.554 Å, with α = 83.8°, β = 84.9° and γ = 81.1°, which is 2.3% larger in volume. The fractional coordinates are left as DFT's.

#### Thermal motion

An atom of mass m has U = Σ E·e·e*/(m·ω²), averaged over the mesh's wave vectors and summed over the branches, where E is a mode's energy with its zero-point part and e the atom's part of its eigenvector. These come from the learned potential's harmonic phonons, on a mesh of 8×6×6. A finite mesh misses a little of the longest waves' motion. At 300 K the distinct sites have the following, in Å², with B = 8π²U for the mean.

| Element and Wyckoff letter | x | y | z | Least U | Middle | Greatest | Mean U | B |
| --- | --- | --- | --- | --- | --- | --- | --- | --- |
| P a | 0.7277 | 0.1880 | 0.9566 | 0.0094 | 0.0133 | 0.0176 | 0.0134 | 1.06 |
| P a | 0.6946 | 0.2775 | 0.1917 | 0.0095 | 0.0133 | 0.0150 | 0.0126 | 1.00 |
| K a | 0.6927 | 0.5674 | 0.9601 | 0.0173 | 0.0214 | 0.0239 | 0.0209 | 1.65 |
| Tl a | 0.6516 | 0.4325 | 0.6852 | 0.0207 | 0.0216 | 0.0250 | 0.0224 | 1.77 |
| O a | 0.6146 | 0.4105 | 0.1587 | 0.0137 | 0.0193 | 0.0350 | 0.0227 | 1.79 |
| O a | 0.5621 | 0.1795 | 0.2180 | 0.0089 | 0.0149 | 0.0243 | 0.0160 | 1.27 |
| O a | 0.7906 | 0.2137 | 0.0792 | 0.0089 | 0.0150 | 0.0249 | 0.0163 | 1.29 |
| O a | 0.6857 | 0.0548 | 0.9648 | 0.0142 | 0.0218 | 0.0315 | 0.0225 | 1.78 |
| O a | 0.6093 | 0.2994 | 0.9145 | 0.0137 | 0.0196 | 0.0401 | 0.0245 | 1.93 |
| O a | 0.7404 | 0.7024 | 0.7432 | 0.0133 | 0.0212 | 0.0410 | 0.0252 | 1.99 |
| P a | 0.3428 | 0.7233 | 0.7655 | 0.0095 | 0.0139 | 0.0163 | 0.0132 | 1.05 |
| P a | 0.3033 | 0.8088 | 0.0015 | 0.0093 | 0.0127 | 0.0153 | 0.0124 | 0.98 |
| Rb a | 0.3749 | 0.5670 | 0.2961 | 0.0161 | 0.0187 | 0.0233 | 0.0194 | 1.53 |
| Rb a | 0.3163 | 0.4345 | 0.0152 | 0.0156 | 0.0184 | 0.0218 | 0.0186 | 1.47 |
| O a | 0.2919 | 0.9407 | 0.0398 | 0.0129 | 0.0239 | 0.0261 | 0.0209 | 1.65 |
| O a | 0.1262 | 0.7710 | 0.9962 | 0.0088 | 0.0139 | 0.0256 | 0.0161 | 1.27 |
| O a | 0.3506 | 0.8230 | 0.8624 | 0.0089 | 0.0157 | 0.0256 | 0.0167 | 1.32 |
| O a | 0.4088 | 0.5902 | 0.8112 | 0.0140 | 0.0191 | 0.0424 | 0.0252 | 1.99 |
| O a | 0.3471 | 0.0618 | 0.3138 | 0.0124 | 0.0216 | 0.0316 | 0.0219 | 1.73 |
| O a | 0.4096 | 0.7001 | 0.0610 | 0.0131 | 0.0193 | 0.0302 | 0.0209 | 1.65 |
| P a | 0.0060 | 0.7163 | 0.1003 | 0.0092 | 0.0145 | 0.0153 | 0.0130 | 1.03 |
| P a | 0.0208 | 0.2851 | 0.8648 | 0.0095 | 0.0146 | 0.0155 | 0.0132 | 1.04 |
| Tl a | 0.0295 | 0.5696 | 0.6351 | 0.0216 | 0.0245 | 0.0267 | 0.0243 | 1.92 |
| Rb a | 0.9845 | 0.4348 | 0.3530 | 0.0158 | 0.0181 | 0.0213 | 0.0184 | 1.45 |
| O a | 0.9347 | 0.4189 | 0.8434 | 0.0147 | 0.0217 | 0.0425 | 0.0263 | 2.08 |
| O a | 0.8943 | 0.1822 | 0.8777 | 0.0089 | 0.0168 | 0.0246 | 0.0168 | 1.32 |
| O a | 0.1194 | 0.2401 | 0.7459 | 0.0091 | 0.0149 | 0.0283 | 0.0175 | 1.38 |
| O a | 0.0764 | 0.5868 | 0.1508 | 0.0143 | 0.0185 | 0.0381 | 0.0236 | 1.87 |
| O a | 0.8467 | 0.7383 | 0.0514 | 0.0125 | 0.0235 | 0.0316 | 0.0225 | 1.78 |
| O a | 0.1327 | 0.2525 | 0.9590 | 0.0122 | 0.0233 | 0.0331 | 0.0229 | 1.80 |
| P a | 0.6774 | 0.7231 | 0.4397 | 0.0091 | 0.0141 | 0.0149 | 0.0127 | 1.00 |
| P a | 0.6455 | 0.8114 | 0.6748 | 0.0091 | 0.0131 | 0.0172 | 0.0132 | 1.04 |
| Tl a | 0.7636 | 0.1028 | 0.5024 | 0.0183 | 0.0228 | 0.0242 | 0.0217 | 1.72 |
| Rb a | 0.5777 | 0.9005 | 0.1636 | 0.0151 | 0.0184 | 0.0226 | 0.0187 | 1.48 |
| O a | 0.6435 | 0.9446 | 0.7079 | 0.0129 | 0.0235 | 0.0332 | 0.0232 | 1.83 |
| O a | 0.4653 | 0.7822 | 0.6658 | 0.0087 | 0.0150 | 0.0254 | 0.0164 | 1.29 |
| O a | 0.7030 | 0.8167 | 0.5377 | 0.0089 | 0.0155 | 0.0263 | 0.0169 | 1.34 |
| O a | 0.7391 | 0.5869 | 0.4797 | 0.0143 | 0.0202 | 0.0463 | 0.0269 | 2.13 |
| O a | 0.5144 | 0.7574 | 0.3975 | 0.0119 | 0.0205 | 0.0334 | 0.0219 | 1.73 |
| O a | 0.8108 | 0.2516 | 0.2837 | 0.0127 | 0.0228 | 0.0300 | 0.0218 | 1.72 |
| P a | 0.3925 | 0.1937 | 0.2948 | 0.0090 | 0.0126 | 0.0154 | 0.0124 | 0.98 |
| P a | 0.3566 | 0.2864 | 0.5294 | 0.0097 | 0.0145 | 0.0160 | 0.0134 | 1.06 |
| Tl a | 0.4231 | 0.0993 | 0.8344 | 0.0171 | 0.0231 | 0.0236 | 0.0213 | 1.68 |
| K a | 0.2435 | 0.9015 | 0.4966 | 0.0175 | 0.0201 | 0.0283 | 0.0220 | 1.73 |
| O a | 0.2666 | 0.4172 | 0.5015 | 0.0156 | 0.0195 | 0.0368 | 0.0240 | 1.89 |
| O a | 0.2340 | 0.1807 | 0.5537 | 0.0093 | 0.0163 | 0.0276 | 0.0177 | 1.40 |
| O a | 0.2771 | 0.3014 | 0.2434 | 0.0129 | 0.0183 | 0.0387 | 0.0233 | 1.84 |
| O a | 0.4541 | 0.2342 | 0.4129 | 0.0095 | 0.0142 | 0.0281 | 0.0173 | 1.36 |
| O a | 0.1837 | 0.7511 | 0.7157 | 0.0134 | 0.0235 | 0.0318 | 0.0229 | 1.81 |
| O a | 0.4733 | 0.2630 | 0.6213 | 0.0123 | 0.0263 | 0.0338 | 0.0241 | 1.91 |
| P a | 0.0645 | 0.1898 | 0.6302 | 0.0096 | 0.0137 | 0.0153 | 0.0129 | 1.02 |
| P a | 0.9770 | 0.8125 | 0.3324 | 0.0094 | 0.0123 | 0.0168 | 0.0128 | 1.01 |
| K a | 0.0900 | 0.1034 | 0.1712 | 0.0173 | 0.0195 | 0.0266 | 0.0211 | 1.67 |
| K a | 0.9151 | 0.8981 | 0.8306 | 0.0165 | 0.0205 | 0.0274 | 0.0215 | 1.69 |
| O a | 0.9772 | 0.9457 | 0.3653 | 0.0137 | 0.0225 | 0.0323 | 0.0229 | 1.80 |
| O a | 0.7962 | 0.7796 | 0.3362 | 0.0087 | 0.0135 | 0.0287 | 0.0170 | 1.34 |
| O a | 0.0132 | 0.8226 | 0.1921 | 0.0087 | 0.0169 | 0.0251 | 0.0169 | 1.34 |
| O a | 0.0304 | 0.0544 | 0.6520 | 0.0131 | 0.0222 | 0.0349 | 0.0234 | 1.85 |
| O a | 0.9427 | 0.2904 | 0.5755 | 0.0136 | 0.0221 | 0.0372 | 0.0243 | 1.92 |
| O a | 0.0814 | 0.7035 | 0.3931 | 0.0128 | 0.0209 | 0.0395 | 0.0244 | 1.93 |

| T (K) | Mean U of P | Mean U of K | Mean U of Tl | Mean U of O | Mean U of Rb |
| --- | --- | --- | --- | --- | --- |
| 0 | 0.0022 | 0.0041 | 0.0020 | 0.0046 | 0.0026 |
| 100 | 0.0050 | 0.0080 | 0.0076 | 0.0085 | 0.0067 |
| 200 | 0.0089 | 0.0145 | 0.0150 | 0.0147 | 0.0126 |
| 300 | 0.0129 | 0.0214 | 0.0224 | 0.0212 | 0.0188 |
| 400 | 0.0171 | 0.0283 | 0.0299 | 0.0279 | 0.0249 |
| 600 | 0.0253 | 0.0422 | 0.0447 | 0.0413 | 0.0373 |
| 900 | 0.0378 | 0.0632 | 0.0671 | 0.0617 | 0.0559 |

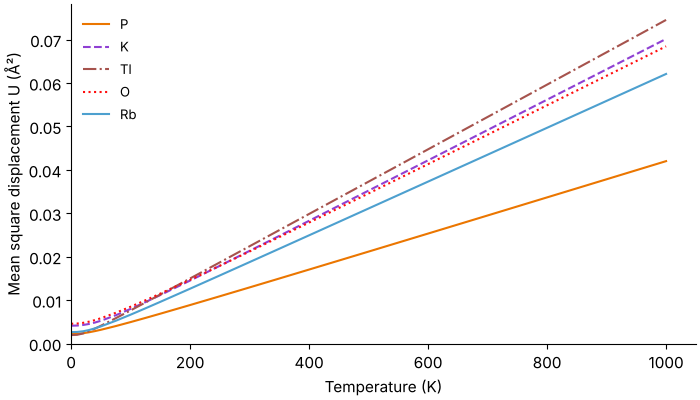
The harmonic mean square displacement along one direction in ordering F3-880, averaged over directions and over each element's atoms. What remains at 0 K is zero-point motion.

#### The strongest X-ray line, worked through

For −1 2 2, d = 3.4433 Å, so 2θ = 25.85° and sin θ/λ = 0.1452 per Å. Each element's sum is over its atoms in the calculated cell of 60, and holds their phases and thermal factors.

| Element | f (electrons) | Sum, real part | Imaginary part |
| --- | --- | --- | --- |
| P | 11.77 | −6.068 | 2.044 |
| K | 15.39 | −3.401 | 0.416 |
| Tl | 73.30 | −3.351 | 0.823 |
| O | 6.55 | −3.946 | 1.455 |
| Rb | 31.88 | −3.156 | −0.530 |

Adding f times each sum gives |F| = 502.8 electrons. The line's strength is |F|² times the number of equivalent reflections, 2, times the Lorentz and polarisation factor (1 + cos²2θ)/(sin²θ·cos θ) = 37.1. Neutrons have the same form without the factor 1 + cos²2θ.

#### Lines

From 2θ = 3.1° to 70°, 365 distinct reflections reach 1% of the strongest for X-rays or for neutrons. These are the 150 strongest. Reflections that overlap are listed apart.

| h k l | d (Å) | 2θ (°) | Equivalents | X-ray F (electrons) | X-ray strength (strongest = 100) | Neutron F (fm) | Neutron strength (strongest = 100) |
| --- | --- | --- | --- | --- | --- | --- | --- |
| 0 0 1 | 11.4563 | 7.71 | 2 | 139.1 | 90.7 | 7.1 | 2.1 |
| 0 1 0 | 10.5178 | 8.40 | 2 | 73.7 | 21.4 | 8.9 | 2.7 |
| 1 0 0 | 8.3724 | 10.56 | 2 | 65.5 | 10.7 | 4.2 | 0.4 |
| 0 1 1 | 8.1426 | 10.86 | 2 | 83.5 | 16.4 | 6.9 | 1.0 |
| 1 1 0 | 7.0781 | 12.50 | 2 | 77.4 | 10.6 | 8.7 | 1.2 |
| 1 0 1 | 7.0090 | 12.62 | 2 | 161.0 | 44.9 | 8.6 | 1.1 |
| 1 0 −1 | 6.5352 | 13.54 | 2 | 90.6 | 12.3 | 7.0 | 0.6 |
| 1 1 1 | 6.3922 | 13.84 | 2 | 82.0 | 9.7 | 81.4 | 84.4 |
| 1 −1 0 | 6.1255 | 14.45 | 2 | 111.8 | 16.5 | 9.4 | 1.0 |
| −1 1 1 | 5.4056 | 16.39 | 2 | 79.4 | 6.4 | 9.1 | 0.8 |
| 1 −1 1 | 5.3981 | 16.41 | 2 | 138.1 | 19.4 | 75.0 | 51.3 |
| 0 2 0 | 5.2589 | 16.85 | 2 | 85.9 | 7.1 | 86.2 | 64.3 |
| 0 1 2 | 5.2440 | 16.89 | 2 | 132.1 | 16.7 | 6.9 | 0.4 |
| 0 2 1 | 4.9614 | 17.86 | 2 | 109.2 | 10.2 | 6.2 | 0.3 |
| 1 0 2 | 4.8979 | 18.10 | 2 | 111.3 | 10.3 | 8.8 | 0.6 |
| 0 1 −2 | 4.8411 | 18.31 | 2 | 120.7 | 11.8 | 8.8 | 0.6 |
| 1 2 1 | 4.6289 | 19.16 | 2 | 170.5 | 21.5 | 39.5 | 10.5 |
| 0 2 −1 | 4.6161 | 19.21 | 2 | 94.7 | 6.6 | 8.1 | 0.4 |
| 1 0 −2 | 4.5738 | 19.39 | 2 | 83.7 | 5.1 | 3.9 | 0.1 |
| 1 2 −1 | 4.2244 | 21.01 | 2 | 96.6 | 5.7 | 5.9 | 0.2 |
| 1 1 −2 | 4.2015 | 21.13 | 2 | 108.5 | 7.1 | 7.3 | 0.3 |
| −1 1 2 | 4.1873 | 21.20 | 2 | 85.9 | 4.4 | 11.4 | 0.7 |
| 1 −1 2 | 4.1804 | 21.24 | 2 | 121.5 | 8.8 | 5.8 | 0.2 |
| 2 1 0 | 4.1026 | 21.64 | 2 | 124.7 | 8.9 | 4.9 | 0.1 |
| 2 0 1 | 4.0283 | 22.05 | 2 | 97.2 | 5.2 | 6.9 | 0.2 |
| −1 2 1 | 3.9806 | 22.32 | 2 | 128.6 | 8.9 | 6.9 | 0.2 |
| 1 −2 1 | 3.8820 | 22.89 | 2 | 173.5 | 15.4 | 89.2 | 37.9 |
| 2 1 −1 | 3.7354 | 23.80 | 2 | 197.5 | 18.4 | 82.5 | 30.1 |
| 0 1 3 | 3.7041 | 24.01 | 2 | 218.7 | 22.1 | 85.6 | 31.8 |
| 1 0 3 | 3.5748 | 24.89 | 2 | 99.1 | 4.2 | 14.0 | 0.8 |
| 2 2 0 | 3.5390 | 25.14 | 2 | 122.2 | 6.3 | 13.1 | 0.7 |
| 2 2 1 | 3.5083 | 25.37 | 2 | 120.0 | 5.9 | 12.2 | 0.6 |
| 0 3 0 | 3.5059 | 25.38 | 2 | 198.7 | 16.2 | 36.1 | 5.1 |
| 2 0 2 | 3.5045 | 25.40 | 2 | 413.8 | 70.4 | 104.8 | 42.8 |
| −2 1 1 | 3.4944 | 25.47 | 2 | 367.6 | 55.2 | 79.8 | 24.7 |
| 0 1 −3 | 3.4849 | 25.54 | 2 | 397.2 | 64.0 | 84.4 | 27.5 |
| 1 2 −2 | 3.4591 | 25.73 | 2 | 478.9 | 91.6 | 116.4 | 51.5 |
| −1 2 2 | 3.4433 | 25.85 | 2 | 502.8 | 100.0 | 120.7 | 54.9 |
| 1 3 0 | 3.4182 | 26.05 | 2 | 110.4 | 4.7 | 7.3 | 0.2 |
| 1 3 1 | 3.3913 | 26.26 | 2 | 384.3 | 56.5 | 68.3 | 17.1 |
| 2 2 −1 | 3.2673 | 27.27 | 2 | 163.1 | 9.4 | 9.0 | 0.3 |
| 0 2 3 | 3.2398 | 27.51 | 2 | 175.2 | 10.6 | 7.5 | 0.2 |
| 2 2 2 | 3.1961 | 27.89 | 2 | 366.5 | 45.2 | 104.2 | 35.4 |
| 2 1 −2 | 3.1756 | 28.08 | 2 | 129.7 | 5.6 | 13.6 | 0.6 |
| 2 −1 2 | 3.1574 | 28.24 | 2 | 228.2 | 17.1 | 54.9 | 9.6 |
| 1 −3 0 | 3.0764 | 29.00 | 2 | 126.7 | 5.0 | 9.8 | 0.3 |
| 1 −3 1 | 2.9301 | 30.48 | 2 | 443.6 | 54.8 | 31.8 | 2.8 |
| 3 1 0 | 2.8017 | 31.92 | 2 | 274.4 | 19.0 | 18.3 | 0.8 |
| 3 0 0 | 2.7908 | 32.05 | 2 | 324.4 | 26.3 | 92.2 | 21.3 |
| 1 1 4 | 2.7794 | 32.18 | 2 | 275.9 | 18.9 | 30.2 | 2.3 |
| 1 0 4 | 2.7729 | 32.26 | 2 | 272.5 | 18.3 | 84.8 | 17.8 |
| 2 3 2 | 2.7395 | 32.66 | 2 | 372.0 | 33.2 | 94.7 | 21.7 |
| 2 3 −1 | 2.7343 | 32.73 | 2 | 258.5 | 16.0 | 79.6 | 15.3 |
| 0 3 3 | 2.7142 | 32.97 | 2 | 185.1 | 8.1 | 72.4 | 12.5 |
| 3 2 0 | 2.6308 | 34.05 | 2 | 225.1 | 11.1 | 76.8 | 13.2 |
| 1 2 4 | 2.6090 | 34.35 | 2 | 240.3 | 12.4 | 74.5 | 12.2 |
| 1 −1 4 | 2.5928 | 34.57 | 2 | 140.9 | 4.2 | 29.7 | 1.9 |
| 0 3 −3 | 2.4684 | 36.37 | 2 | 130.7 | 3.2 | 45.6 | 4.1 |
| −2 3 1 | 2.4660 | 36.40 | 2 | 149.2 | 4.2 | 54.0 | 5.8 |
| 3 0 3 | 2.3363 | 38.50 | 2 | 230.1 | 8.9 | 6.1 | 0.1 |
| 3 −2 0 | 2.3273 | 38.66 | 2 | 408.8 | 27.8 | 137.1 | 33.4 |
| 1 −4 1 | 2.3270 | 38.66 | 2 | 102.5 | 1.7 | 84.8 | 12.8 |
| 1 −2 4 | 2.3217 | 38.75 | 2 | 420.0 | 29.1 | 143.0 | 36.2 |
| 3 2 3 | 2.2952 | 39.22 | 2 | 369.7 | 22.0 | 124.6 | 26.9 |
| 2 0 −4 | 2.2869 | 39.37 | 2 | 601.8 | 57.7 | 241.1 | 100.0 |
| 1 4 −2 | 2.2842 | 39.42 | 2 | 320.1 | 16.3 | 105.6 | 19.1 |
| 2 4 −1 | 2.2827 | 39.44 | 2 | 344.2 | 18.8 | 146.7 | 36.9 |
| 2 −3 2 | 2.2803 | 39.49 | 2 | 94.6 | 1.4 | 73.4 | 9.2 |
| −1 4 2 | 2.2750 | 39.58 | 2 | 321.3 | 16.3 | 105.4 | 18.9 |
| 0 4 3 | 2.2687 | 39.70 | 2 | 313.6 | 15.4 | 138.4 | 32.5 |
| 3 −1 3 | 2.1979 | 41.03 | 2 | 217.5 | 6.9 | 24.1 | 0.9 |
| 1 0 −5 | 2.1698 | 41.59 | 2 | 166.7 | 3.9 | 52.5 | 4.3 |
| 1 5 1 | 2.1236 | 42.54 | 2 | 196.2 | 5.2 | 13.1 | 0.3 |
| −3 1 3 | 2.1078 | 42.87 | 2 | 191.6 | 4.8 | 32.6 | 1.6 |
| 4 0 1 | 2.0862 | 43.34 | 2 | 224.7 | 6.5 | 115.7 | 19.4 |
| 2 0 5 | 2.0750 | 43.58 | 2 | 205.6 | 5.4 | 109.7 | 17.3 |
| 3 4 0 | 2.0722 | 43.64 | 2 | 191.3 | 4.6 | 89.0 | 11.3 |
| 4 2 1 | 2.0585 | 43.95 | 2 | 179.6 | 4.0 | 93.6 | 12.4 |
| 1 4 4 | 2.0581 | 43.96 | 2 | 247.5 | 7.6 | 103.9 | 15.3 |
| 2 2 5 | 2.0444 | 44.27 | 2 | 171.1 | 3.6 | 90.2 | 11.4 |
| 3 −2 3 | 2.0044 | 45.20 | 2 | 64.1 | 0.5 | 81.8 | 9.0 |
| −3 2 3 | 1.9706 | 46.02 | 2 | 73.2 | 0.6 | 71.6 | 6.7 |
| 1 2 −5 | 1.9702 | 46.03 | 2 | 66.7 | 0.5 | 65.7 | 5.6 |
| 2 5 2 | 1.9680 | 46.08 | 2 | 171.2 | 3.3 | 65.0 | 5.5 |
| 2 −4 2 | 1.9410 | 46.76 | 2 | 338.4 | 12.4 | 135.1 | 23.2 |
| 4 3 1 | 1.9380 | 46.84 | 2 | 154.2 | 2.6 | 64.1 | 5.2 |
| 2 5 −1 | 1.9311 | 47.02 | 2 | 238.2 | 6.1 | 68.1 | 5.8 |
| 0 5 3 | 1.9212 | 47.27 | 2 | 253.4 | 6.8 | 69.6 | 6.1 |
| 4 0 −2 | 1.9211 | 47.28 | 2 | 269.7 | 7.7 | 64.4 | 5.2 |
| 1 5 −2 | 1.9145 | 47.45 | 2 | 203.2 | 4.3 | 52.3 | 3.4 |
| 0 0 6 | 1.9094 | 47.59 | 2 | 299.2 | 9.3 | 70.5 | 6.1 |
| −1 5 2 | 1.9078 | 47.63 | 2 | 235.8 | 5.8 | 61.3 | 4.6 |
| 3 3 −3 | 1.9029 | 47.76 | 2 | 251.5 | 6.5 | 29.3 | 1.1 |
| −1 3 5 | 1.8893 | 48.12 | 2 | 272.7 | 7.6 | 33.8 | 1.4 |
| 4 2 −2 | 1.8677 | 48.72 | 2 | 326.0 | 10.5 | 139.9 | 23.2 |
| 0 2 6 | 1.8521 | 49.15 | 2 | 296.8 | 8.5 | 138.8 | 22.5 |
| 4 −2 1 | 1.8386 | 49.54 | 2 | 289.3 | 8.0 | 71.7 | 5.9 |
| 2 −2 5 | 1.8332 | 49.69 | 2 | 300.9 | 8.5 | 72.5 | 6.0 |
| 1 3 −5 | 1.8037 | 50.56 | 2 | 352.3 | 11.3 | 26.3 | 0.8 |
| −3 3 3 | 1.8019 | 50.62 | 2 | 338.7 | 10.4 | 25.3 | 0.7 |
| 3 −3 3 | 1.7994 | 50.69 | 2 | 218.7 | 4.3 | 28.8 | 0.9 |
| 4 4 1 | 1.7830 | 51.19 | 2 | 310.7 | 8.5 | 36.2 | 1.4 |
| 1 6 1 | 1.7782 | 51.34 | 2 | 277.3 | 6.7 | 65.5 | 4.7 |
| 0 5 −3 | 1.7727 | 51.51 | 2 | 318.1 | 8.8 | 21.8 | 0.5 |
| 2 4 5 | 1.7717 | 51.54 | 2 | 309.3 | 8.3 | 33.5 | 1.2 |
| −2 5 1 | 1.7697 | 51.61 | 2 | 325.2 | 9.2 | 18.6 | 0.4 |
| 4 3 −2 | 1.7633 | 51.81 | 2 | 281.0 | 6.8 | 85.2 | 7.8 |
| 4 2 4 | 1.7610 | 51.88 | 2 | 175.3 | 2.6 | 88.2 | 8.3 |
| 0 6 0 | 1.7530 | 52.13 | 2 | 317.2 | 8.5 | 106.8 | 12.1 |
| 0 3 6 | 1.7480 | 52.29 | 2 | 299.5 | 7.5 | 91.5 | 8.8 |
| 4 3 4 | 1.6952 | 54.05 | 2 | 231.1 | 4.2 | 28.4 | 0.8 |
| 4 −1 4 | 1.6797 | 54.59 | 2 | 265.2 | 5.4 | 52.1 | 2.7 |
| 2 −5 2 | 1.6745 | 54.78 | 2 | 129.4 | 1.3 | 94.3 | 8.7 |
| 5 1 2 | 1.6644 | 55.14 | 2 | 301.7 | 6.8 | 69.1 | 4.6 |
| 3 1 6 | 1.6559 | 55.45 | 2 | 317.5 | 7.4 | 79.4 | 6.1 |
| 5 0 2 | 1.6399 | 56.03 | 2 | 187.3 | 2.5 | 90.6 | 7.7 |
| 3 0 6 | 1.6326 | 56.30 | 2 | 186.7 | 2.5 | 94.9 | 8.4 |
| 1 −6 1 | 1.6323 | 56.32 | 2 | 194.2 | 2.7 | 120.3 | 13.5 |
| 5 2 −1 | 1.6270 | 56.52 | 2 | 292.2 | 6.0 | 100.7 | 9.4 |
| 1 2 7 | 1.6131 | 57.05 | 2 | 261.8 | 4.7 | 95.8 | 8.4 |
| 3 −4 3 | 1.6077 | 57.26 | 2 | 254.2 | 4.4 | 131.3 | 15.7 |
| 5 3 −1 | 1.5659 | 58.93 | 2 | 38.4 | 0.1 | 72.8 | 4.6 |
| 1 3 7 | 1.5521 | 59.51 | 2 | 135.6 | 1.2 | 83.5 | 6.0 |
| 3 6 3 | 1.5430 | 59.90 | 2 | 262.7 | 4.3 | 66.9 | 3.8 |
| 4 1 −5 | 1.4860 | 62.45 | 2 | 148.5 | 1.2 | 87.8 | 6.2 |
| −2 1 7 | 1.4800 | 62.73 | 2 | 161.3 | 1.5 | 93.7 | 7.0 |
| −4 4 2 | 1.4800 | 62.73 | 2 | 252.8 | 3.6 | 101.3 | 8.2 |
| 0 4 −6 | 1.4796 | 62.75 | 2 | 250.0 | 3.5 | 103.1 | 8.4 |
| 2 1 −7 | 1.4662 | 63.39 | 2 | 268.8 | 3.9 | 83.0 | 5.4 |
| 3 2 −6 | 1.4661 | 63.39 | 2 | 284.3 | 4.4 | 106.4 | 8.9 |
| 4 6 1 | 1.4658 | 63.41 | 2 | 254.4 | 3.5 | 127.2 | 12.7 |
| 2 −6 2 | 1.4650 | 63.44 | 2 | 301.7 | 5.0 | 73.9 | 4.3 |
| −3 2 6 | 1.4625 | 63.57 | 2 | 331.5 | 6.0 | 120.2 | 11.3 |
| 2 6 5 | 1.4583 | 63.77 | 2 | 231.7 | 2.9 | 121.4 | 11.4 |
| 1 −7 1 | 1.4174 | 65.84 | 2 | 203.8 | 2.1 | 83.1 | 5.1 |
| 3 7 0 | 1.4127 | 66.09 | 2 | 294.4 | 4.3 | 88.4 | 5.8 |
| 1 7 4 | 1.4066 | 66.41 | 2 | 286.5 | 4.0 | 84.6 | 5.2 |
| 5 0 5 | 1.4018 | 66.67 | 2 | 217.0 | 2.3 | 111.3 | 9.0 |
| 5 0 −4 | 1.4015 | 66.69 | 2 | 250.7 | 3.1 | 108.6 | 8.6 |
| 6 2 0 | 1.4008 | 66.72 | 2 | 150.2 | 1.1 | 77.8 | 4.4 |
| 1 0 −8 | 1.3946 | 67.05 | 2 | 169.9 | 1.4 | 101.2 | 7.4 |
| 4 3 −5 | 1.3946 | 67.06 | 2 | 230.8 | 2.6 | 122.0 | 10.8 |
| 2 6 −4 | 1.3944 | 67.07 | 2 | 259.6 | 3.3 | 107.7 | 8.4 |
| 2 2 8 | 1.3897 | 67.32 | 2 | 134.5 | 0.9 | 78.7 | 4.5 |
| −2 6 4 | 1.3882 | 67.41 | 2 | 265.6 | 3.4 | 103.8 | 7.7 |
| −2 3 7 | 1.3866 | 67.50 | 2 | 134.1 | 0.9 | 112.2 | 9.0 |
| 5 2 −4 | 1.3808 | 67.81 | 2 | 165.0 | 1.3 | 128.6 | 11.8 |
| −1 2 8 | 1.3713 | 68.35 | 2 | 200.9 | 1.9 | 126.5 | 11.3 |
| 4 6 4 | 1.3697 | 68.44 | 2 | 143.1 | 0.9 | 103.4 | 7.5 |
| 4 −4 4 | 1.3495 | 69.61 | 2 | 246.5 | 2.7 | 125.6 | 10.8 |

### Ordering F3-243

DFT's static cell, in P1, has a = 8.466, b = 10.481 and c = 11.547 Å, with α = 83.7°, β = 84.7° and γ = 81.1°. The thermal strain comes from the learned potential's phonons in twelve strained cells. To first order it is the elastic compliance times Σ E·γ/V, where E is a mode's energy with its zero-point part, γ its Grüneisen tensor and V the volume. At 300 K that gives 0.44%, 1.77% and 0.44% along a, b and c. The cell then has a = 8.503, b = 10.666 and c = 11.597 Å, with α = 83.4°, β = 84.7° and γ = 80.7°, which is 2.5% larger in volume. The fractional coordinates are left as DFT's.

#### Thermal motion

An atom of mass m has U = Σ E·e·e*/(m·ω²), averaged over the mesh's wave vectors and summed over the branches, where E is a mode's energy with its zero-point part and e the atom's part of its eigenvector. These come from the learned potential's harmonic phonons, on a mesh of 8×6×6. A finite mesh misses a little of the longest waves' motion. At 300 K the distinct sites have the following, in Å², with B = 8π²U for the mean.

| Element and Wyckoff letter | x | y | z | Least U | Middle | Greatest | Mean U | B |
| --- | --- | --- | --- | --- | --- | --- | --- | --- |
| P a | 0.7265 | 0.1908 | 0.9601 | 0.0092 | 0.0135 | 0.0164 | 0.0130 | 1.03 |
| P a | 0.6977 | 0.2834 | 0.1937 | 0.0090 | 0.0142 | 0.0180 | 0.0138 | 1.09 |
| Tl a | 0.7001 | 0.5684 | 0.9651 | 0.0226 | 0.0237 | 0.0269 | 0.0244 | 1.93 |
| Tl a | 0.6471 | 0.4339 | 0.6888 | 0.0200 | 0.0224 | 0.0277 | 0.0233 | 1.84 |
| O a | 0.6130 | 0.4171 | 0.1676 | 0.0147 | 0.0195 | 0.0488 | 0.0277 | 2.18 |
| O a | 0.5687 | 0.1823 | 0.2188 | 0.0087 | 0.0171 | 0.0268 | 0.0175 | 1.38 |
| O a | 0.7918 | 0.2281 | 0.0774 | 0.0086 | 0.0159 | 0.0259 | 0.0168 | 1.33 |
| O a | 0.6826 | 0.0579 | 0.9780 | 0.0132 | 0.0210 | 0.0333 | 0.0225 | 1.77 |
| O a | 0.6071 | 0.2988 | 0.9117 | 0.0138 | 0.0216 | 0.0430 | 0.0262 | 2.07 |
| O a | 0.7518 | 0.7040 | 0.7230 | 0.0125 | 0.0214 | 0.0294 | 0.0211 | 1.67 |
| P a | 0.3438 | 0.7113 | 0.7712 | 0.0088 | 0.0143 | 0.0150 | 0.0127 | 1.00 |
| P a | 0.3076 | 0.8136 | 0.9996 | 0.0088 | 0.0127 | 0.0159 | 0.0125 | 0.98 |
| Rb a | 0.3614 | 0.5671 | 0.2941 | 0.0168 | 0.0182 | 0.0209 | 0.0186 | 1.47 |
| Tl a | 0.3085 | 0.4302 | 0.0178 | 0.0187 | 0.0221 | 0.0308 | 0.0239 | 1.88 |
| O a | 0.2971 | 0.9490 | 0.0298 | 0.0133 | 0.0212 | 0.0331 | 0.0225 | 1.78 |
| O a | 0.1310 | 0.7722 | 0.0008 | 0.0085 | 0.0141 | 0.0277 | 0.0168 | 1.32 |
| O a | 0.3508 | 0.8197 | 0.8602 | 0.0083 | 0.0170 | 0.0231 | 0.0161 | 1.27 |
| O a | 0.4162 | 0.5817 | 0.8235 | 0.0140 | 0.0197 | 0.0401 | 0.0246 | 1.94 |
| O a | 0.3561 | 0.0601 | 0.3086 | 0.0135 | 0.0219 | 0.0325 | 0.0227 | 1.79 |
| O a | 0.4156 | 0.7095 | 0.0640 | 0.0128 | 0.0195 | 0.0362 | 0.0228 | 1.80 |
| P a | 0.0112 | 0.7195 | 0.1060 | 0.0091 | 0.0137 | 0.0153 | 0.0127 | 1.00 |
| P a | 0.0270 | 0.2798 | 0.8621 | 0.0096 | 0.0143 | 0.0160 | 0.0133 | 1.05 |
| K a | 0.0254 | 0.5658 | 0.6260 | 0.0180 | 0.0220 | 0.0235 | 0.0212 | 1.67 |
| Tl a | 0.9780 | 0.4334 | 0.3544 | 0.0200 | 0.0222 | 0.0240 | 0.0221 | 1.74 |
| O a | 0.9493 | 0.4148 | 0.8316 | 0.0147 | 0.0210 | 0.0397 | 0.0251 | 1.98 |
| O a | 0.8936 | 0.1814 | 0.8804 | 0.0086 | 0.0163 | 0.0263 | 0.0170 | 1.35 |
| O a | 0.1279 | 0.2217 | 0.7489 | 0.0090 | 0.0150 | 0.0253 | 0.0164 | 1.30 |
| O a | 0.0754 | 0.5850 | 0.1514 | 0.0151 | 0.0215 | 0.0364 | 0.0243 | 1.92 |
| O a | 0.8479 | 0.7502 | 0.0637 | 0.0122 | 0.0209 | 0.0314 | 0.0215 | 1.70 |
| O a | 0.1377 | 0.2484 | 0.9574 | 0.0129 | 0.0242 | 0.0323 | 0.0231 | 1.83 |
| P a | 0.6764 | 0.7247 | 0.4306 | 0.0092 | 0.0137 | 0.0163 | 0.0130 | 1.03 |
| P a | 0.6377 | 0.8096 | 0.6662 | 0.0091 | 0.0122 | 0.0147 | 0.0120 | 0.95 |
| Rb a | 0.7506 | 0.1050 | 0.5044 | 0.0148 | 0.0177 | 0.0229 | 0.0185 | 1.46 |
| K a | 0.5732 | 0.8998 | 0.1616 | 0.0174 | 0.0203 | 0.0257 | 0.0211 | 1.67 |
| O a | 0.6199 | 0.9420 | 0.7046 | 0.0123 | 0.0209 | 0.0263 | 0.0198 | 1.56 |
| O a | 0.4640 | 0.7635 | 0.6661 | 0.0084 | 0.0134 | 0.0250 | 0.0156 | 1.23 |
| O a | 0.6781 | 0.8270 | 0.5265 | 0.0086 | 0.0151 | 0.0254 | 0.0163 | 1.29 |
| O a | 0.7467 | 0.5928 | 0.4786 | 0.0145 | 0.0195 | 0.0397 | 0.0246 | 1.94 |
| O a | 0.5185 | 0.7479 | 0.3801 | 0.0124 | 0.0219 | 0.0323 | 0.0222 | 1.75 |
| O a | 0.8164 | 0.2545 | 0.2836 | 0.0132 | 0.0240 | 0.0355 | 0.0242 | 1.91 |
| P a | 0.3972 | 0.1938 | 0.2933 | 0.0092 | 0.0129 | 0.0162 | 0.0128 | 1.01 |
| P a | 0.3556 | 0.2851 | 0.5303 | 0.0091 | 0.0139 | 0.0147 | 0.0126 | 0.99 |
| K a | 0.4214 | 0.1035 | 0.8389 | 0.0172 | 0.0197 | 0.0267 | 0.0212 | 1.68 |
| Rb a | 0.2487 | 0.8980 | 0.4993 | 0.0149 | 0.0176 | 0.0222 | 0.0182 | 1.44 |
| O a | 0.2699 | 0.4186 | 0.5065 | 0.0140 | 0.0194 | 0.0358 | 0.0231 | 1.82 |
| O a | 0.2289 | 0.1819 | 0.5489 | 0.0087 | 0.0160 | 0.0251 | 0.0166 | 1.31 |
| O a | 0.2797 | 0.3011 | 0.2421 | 0.0133 | 0.0216 | 0.0394 | 0.0248 | 1.95 |
| O a | 0.4537 | 0.2345 | 0.4127 | 0.0086 | 0.0145 | 0.0275 | 0.0169 | 1.33 |
| O a | 0.1839 | 0.7298 | 0.7241 | 0.0121 | 0.0211 | 0.0322 | 0.0218 | 1.72 |
| O a | 0.4703 | 0.2540 | 0.6229 | 0.0123 | 0.0219 | 0.0292 | 0.0211 | 1.67 |
| P a | 0.0623 | 0.1908 | 0.6292 | 0.0090 | 0.0131 | 0.0169 | 0.0130 | 1.03 |
| P a | 0.9769 | 0.8165 | 0.3362 | 0.0087 | 0.0127 | 0.0158 | 0.0124 | 0.98 |
| K a | 0.0924 | 0.1046 | 0.1713 | 0.0185 | 0.0192 | 0.0272 | 0.0216 | 1.71 |
| Rb a | 0.9095 | 0.8936 | 0.8311 | 0.0146 | 0.0182 | 0.0227 | 0.0185 | 1.46 |
| O a | 0.9730 | 0.9517 | 0.3645 | 0.0131 | 0.0227 | 0.0251 | 0.0203 | 1.61 |
| O a | 0.7968 | 0.7855 | 0.3301 | 0.0086 | 0.0141 | 0.0267 | 0.0165 | 1.30 |
| O a | 0.0332 | 0.8194 | 0.1987 | 0.0085 | 0.0165 | 0.0282 | 0.0177 | 1.40 |
| O a | 0.0187 | 0.0579 | 0.6428 | 0.0131 | 0.0212 | 0.0279 | 0.0207 | 1.64 |
| O a | 0.9446 | 0.3019 | 0.5845 | 0.0136 | 0.0198 | 0.0366 | 0.0233 | 1.84 |
| O a | 0.0724 | 0.7083 | 0.4052 | 0.0134 | 0.0200 | 0.0293 | 0.0209 | 1.65 |

| T (K) | Mean U of P | Mean U of Tl | Mean U of O | Mean U of Rb | Mean U of K |
| --- | --- | --- | --- | --- | --- |
| 0 | 0.0022 | 0.0020 | 0.0045 | 0.0026 | 0.0041 |
| 100 | 0.0049 | 0.0080 | 0.0084 | 0.0066 | 0.0080 |
| 200 | 0.0088 | 0.0157 | 0.0144 | 0.0124 | 0.0145 |
| 300 | 0.0128 | 0.0234 | 0.0209 | 0.0185 | 0.0213 |
| 400 | 0.0169 | 0.0312 | 0.0274 | 0.0245 | 0.0282 |
| 600 | 0.0251 | 0.0467 | 0.0406 | 0.0367 | 0.0421 |
| 900 | 0.0375 | 0.0701 | 0.0606 | 0.0550 | 0.0629 |

#### The strongest X-ray line, worked through

For 0 1 0, d = 10.4723 Å, so 2θ = 8.44° and sin θ/λ = 0.0477 per Å. Each element's sum is over its atoms in the calculated cell of 60, and holds their phases and thermal factors.

| Element | f (electrons) | Sum, real part | Imaginary part |
| --- | --- | --- | --- |
| P | 14.50 | 1.027 | 0.032 |
| Tl | 79.91 | −3.628 | 0.815 |
| O | 7.82 | 1.960 | 0.059 |
| Rb | 36.05 | 1.458 | −1.010 |
| K | 18.27 | 1.473 | 0.225 |

Adding f times each sum gives |F| = 183.4 electrons. The line's strength is |F|² times the number of equivalent reflections, 2, times the Lorentz and polarisation factor (1 + cos²2θ)/(sin²θ·cos θ) = 366.7. Neutrons have the same form without the factor 1 + cos²2θ.

#### Lines

From 2θ = 3.1° to 70°, 289 distinct reflections reach 1% of the strongest for X-rays or for neutrons. These are the 150 strongest. Reflections that overlap are listed apart.

| h k l | d (Å) | 2θ (°) | Equivalents | X-ray F (electrons) | X-ray strength (strongest = 100) | Neutron F (fm) | Neutron strength (strongest = 100) |
| --- | --- | --- | --- | --- | --- | --- | --- |
| 0 0 1 | 11.4891 | 7.69 | 2 | 32.9 | 3.9 | 0.8 | 0.0 |
| 0 1 0 | 10.4723 | 8.44 | 2 | 183.4 | 100.0 | 1.4 | 0.1 |
| 1 0 0 | 8.3680 | 10.56 | 2 | 53.9 | 5.5 | 2.9 | 0.2 |
| 0 1 1 | 8.1623 | 10.83 | 2 | 85.1 | 13.0 | 8.6 | 1.5 |
| 0 1 −1 | 7.3764 | 11.99 | 2 | 65.0 | 6.2 | 7.4 | 0.9 |
| 1 0 1 | 7.0182 | 12.60 | 2 | 161.3 | 34.4 | 3.9 | 0.2 |
| 1 1 1 | 6.4203 | 13.78 | 2 | 164.5 | 29.8 | 84.4 | 89.1 |
| 0 0 2 | 5.7446 | 15.41 | 2 | 80.9 | 5.7 | 8.0 | 0.6 |
| −1 1 1 | 5.3978 | 16.41 | 2 | 80.1 | 5.0 | 8.7 | 0.7 |
| 1 −1 1 | 5.3775 | 16.47 | 2 | 160.0 | 19.6 | 72.6 | 46.4 |
| 0 2 0 | 5.2362 | 16.92 | 2 | 107.2 | 8.3 | 86.1 | 61.9 |
| 1 2 0 | 4.7781 | 18.55 | 2 | 78.4 | 3.7 | 7.1 | 0.3 |
| 1 2 1 | 4.6397 | 19.11 | 2 | 106.6 | 6.4 | 35.8 | 8.4 |
| 1 0 −2 | 4.5790 | 19.37 | 2 | 117.5 | 7.6 | 10.1 | 0.7 |
| 1 1 −2 | 4.1995 | 21.14 | 2 | 104.3 | 5.0 | 6.2 | 0.2 |
| −1 1 2 | 4.1915 | 21.18 | 2 | 92.6 | 3.9 | 6.6 | 0.2 |
| 1 −2 1 | 3.8606 | 23.02 | 2 | 321.6 | 39.7 | 95.0 | 41.4 |
| 2 0 −1 | 3.8402 | 23.14 | 2 | 195.3 | 14.5 | 28.6 | 3.7 |
| 0 0 3 | 3.8297 | 23.21 | 2 | 186.8 | 13.2 | 28.9 | 3.8 |
| 2 1 −1 | 3.7356 | 23.80 | 2 | 219.8 | 17.3 | 85.1 | 31.1 |
| 0 1 3 | 3.7204 | 23.90 | 2 | 214.6 | 16.3 | 83.1 | 29.4 |
| 2 1 2 | 3.5354 | 25.17 | 2 | 162.2 | 8.4 | 7.2 | 0.2 |
| 2 0 2 | 3.5091 | 25.36 | 2 | 385.3 | 46.5 | 104.8 | 41.8 |
| 0 3 0 | 3.4908 | 25.50 | 2 | 187.4 | 10.9 | 35.3 | 4.7 |
| −2 1 1 | 3.4880 | 25.52 | 2 | 364.3 | 41.1 | 79.3 | 23.7 |
| 0 1 −3 | 3.4847 | 25.54 | 2 | 364.9 | 41.1 | 78.4 | 23.0 |
| 1 2 −2 | 3.4513 | 25.79 | 2 | 482.2 | 70.3 | 118.5 | 51.7 |
| −1 2 2 | 3.4425 | 25.86 | 2 | 482.6 | 70.0 | 119.0 | 51.8 |
| 1 3 1 | 3.3926 | 26.25 | 2 | 363.0 | 38.4 | 65.5 | 15.3 |
| 2 2 −1 | 3.2661 | 27.28 | 2 | 237.2 | 15.1 | 5.0 | 0.1 |
| 0 2 3 | 3.2522 | 27.40 | 2 | 233.6 | 14.5 | 2.5 | 0.0 |
| 2 2 2 | 3.2102 | 27.77 | 2 | 415.1 | 44.6 | 106.7 | 36.4 |
| 2 −1 2 | 3.1521 | 28.29 | 2 | 164.6 | 6.7 | 54.3 | 9.1 |
| 1 −3 1 | 2.9130 | 30.67 | 2 | 440.2 | 40.5 | 31.8 | 2.7 |
| 3 1 0 | 2.8037 | 31.89 | 2 | 258.9 | 12.9 | 19.7 | 1.0 |
| 1 1 4 | 2.7931 | 32.02 | 2 | 266.9 | 13.6 | 27.1 | 1.8 |
| 3 0 0 | 2.7893 | 32.06 | 2 | 359.2 | 24.5 | 86.7 | 18.3 |
| 1 0 4 | 2.7813 | 32.16 | 2 | 379.4 | 27.2 | 95.2 | 22.0 |
| 1 3 −2 | 2.7796 | 32.18 | 2 | 169.7 | 5.4 | 12.9 | 0.4 |
| −1 3 2 | 2.7726 | 32.26 | 2 | 164.9 | 5.1 | 11.3 | 0.3 |
| 2 3 2 | 2.7492 | 32.54 | 2 | 404.1 | 30.0 | 96.4 | 22.1 |
| 2 3 −1 | 2.7311 | 32.76 | 2 | 273.7 | 13.6 | 71.4 | 11.9 |
| 0 3 3 | 2.7208 | 32.89 | 2 | 313.7 | 17.7 | 82.9 | 16.0 |
| 3 2 0 | 2.6339 | 34.01 | 2 | 208.9 | 7.3 | 82.3 | 14.8 |
| 1 2 4 | 2.6232 | 34.15 | 2 | 149.2 | 3.7 | 63.9 | 8.9 |
| 1 4 1 | 2.6211 | 34.18 | 2 | 210.8 | 7.4 | 11.1 | 0.3 |
| 0 4 0 | 2.6181 | 34.22 | 2 | 109.1 | 2.0 | 43.1 | 4.0 |
| 3 −1 0 | 2.5987 | 34.49 | 2 | 209.2 | 7.1 | 29.9 | 1.9 |
| 1 −1 4 | 2.5941 | 34.55 | 2 | 210.0 | 7.1 | 32.9 | 2.3 |
| 0 3 −3 | 2.4588 | 36.51 | 2 | 152.7 | 3.3 | 54.0 | 5.6 |
| −2 3 1 | 2.4568 | 36.55 | 2 | 171.4 | 4.2 | 57.1 | 6.2 |
| 3 0 3 | 2.3394 | 38.45 | 2 | 265.5 | 9.0 | 5.9 | 0.1 |
| 3 −2 0 | 2.3196 | 38.79 | 2 | 419.7 | 22.1 | 142.4 | 34.9 |
| 1 −2 4 | 2.3176 | 38.83 | 2 | 420.7 | 22.1 | 140.8 | 34.0 |
| 1 −4 1 | 2.3135 | 38.90 | 2 | 60.4 | 0.5 | 76.6 | 10.0 |
| 3 2 3 | 2.3049 | 39.05 | 2 | 346.0 | 14.8 | 122.9 | 25.6 |
| 2 0 −4 | 2.2895 | 39.32 | 2 | 606.6 | 44.7 | 244.2 | 100.0 |
| 2 4 −1 | 2.2785 | 39.52 | 2 | 313.8 | 11.8 | 142.8 | 33.9 |
| 1 4 −2 | 2.2753 | 39.58 | 2 | 338.9 | 13.8 | 105.9 | 18.6 |
| 0 4 3 | 2.2712 | 39.65 | 2 | 293.9 | 10.3 | 143.4 | 34.0 |
| −1 4 2 | 2.2703 | 39.67 | 2 | 329.2 | 12.9 | 103.0 | 17.5 |
| 2 −3 2 | 2.2690 | 39.69 | 2 | 61.5 | 0.5 | 72.9 | 8.8 |
| 2 1 −4 | 2.2379 | 40.27 | 2 | 176.2 | 3.6 | 45.9 | 3.4 |
| −2 1 4 | 2.2355 | 40.31 | 2 | 195.9 | 4.4 | 49.8 | 4.0 |
| 3 −1 3 | 2.1962 | 41.06 | 2 | 240.0 | 6.4 | 21.5 | 0.7 |
| 1 0 −5 | 2.1747 | 41.49 | 2 | 169.1 | 3.1 | 50.3 | 3.8 |
| 1 5 1 | 2.1202 | 42.61 | 2 | 243.0 | 6.0 | 16.8 | 0.4 |
| −3 1 3 | 2.1073 | 42.88 | 2 | 200.4 | 4.0 | 20.6 | 0.6 |
| 1 1 −5 | 2.1058 | 42.91 | 2 | 193.1 | 3.7 | 31.6 | 1.4 |
| 4 0 1 | 2.0858 | 43.35 | 2 | 194.7 | 3.7 | 109.8 | 17.0 |
| 2 0 5 | 2.0807 | 43.46 | 2 | 132.6 | 1.7 | 107.4 | 16.2 |
| 3 4 0 | 2.0730 | 43.63 | 2 | 204.0 | 4.0 | 100.6 | 14.1 |
| 1 4 4 | 2.0659 | 43.79 | 2 | 230.3 | 5.1 | 97.7 | 13.2 |
| 4 2 1 | 2.0622 | 43.87 | 2 | 216.6 | 4.5 | 97.1 | 13.0 |
| 2 2 5 | 2.0554 | 44.02 | 2 | 235.2 | 5.2 | 98.6 | 13.3 |
| 3 −2 3 | 1.9994 | 45.32 | 2 | 166.3 | 2.4 | 88.6 | 10.2 |
| 2 5 2 | 1.9704 | 46.02 | 2 | 154.4 | 2.0 | 67.7 | 5.8 |
| 1 2 −5 | 1.9695 | 46.05 | 2 | 189.9 | 3.1 | 70.6 | 6.3 |
| −3 2 3 | 1.9690 | 46.06 | 2 | 192.4 | 3.2 | 72.1 | 6.6 |
| 2 3 5 | 1.9356 | 46.90 | 2 | 181.6 | 2.7 | 62.3 | 4.8 |
| 2 −4 2 | 1.9303 | 47.04 | 2 | 355.2 | 10.3 | 137.4 | 23.1 |
| 2 5 −1 | 1.9266 | 47.14 | 2 | 203.0 | 3.3 | 66.0 | 5.3 |
| 0 5 3 | 1.9214 | 47.27 | 2 | 191.7 | 3.0 | 64.8 | 5.1 |
| 4 0 −2 | 1.9201 | 47.30 | 2 | 253.9 | 5.2 | 67.1 | 5.5 |
| 0 0 6 | 1.9149 | 47.44 | 2 | 276.9 | 6.1 | 74.6 | 6.7 |
| 1 5 −2 | 1.9065 | 47.66 | 2 | 261.8 | 5.4 | 53.9 | 3.5 |
| −1 5 2 | 1.9028 | 47.76 | 2 | 273.1 | 5.9 | 63.9 | 4.9 |
| 3 3 −3 | 1.9013 | 47.80 | 2 | 241.4 | 4.6 | 31.6 | 1.2 |
| −1 3 5 | 1.8943 | 47.99 | 2 | 254.7 | 5.0 | 35.5 | 1.5 |
| 4 2 −2 | 1.8678 | 48.71 | 2 | 350.8 | 9.2 | 139.2 | 22.4 |
| 0 2 6 | 1.8602 | 48.92 | 2 | 355.3 | 9.4 | 141.5 | 22.9 |
| 4 −2 1 | 1.8334 | 49.69 | 2 | 287.9 | 6.0 | 65.2 | 4.7 |
| 2 −2 5 | 1.8313 | 49.75 | 2 | 299.4 | 6.4 | 74.5 | 6.2 |
| 1 3 −5 | 1.8009 | 50.65 | 2 | 341.7 | 8.0 | 19.1 | 0.4 |
| −3 3 3 | 1.7993 | 50.70 | 2 | 346.5 | 8.2 | 25.4 | 0.7 |
| 4 4 1 | 1.7863 | 51.09 | 2 | 312.7 | 6.6 | 33.5 | 1.2 |
| 2 4 5 | 1.7807 | 51.26 | 2 | 310.5 | 6.4 | 33.8 | 1.2 |
| 1 6 1 | 1.7744 | 51.46 | 2 | 291.5 | 5.6 | 66.5 | 4.7 |
| 4 2 4 | 1.7677 | 51.67 | 2 | 183.8 | 2.2 | 91.4 | 8.7 |
| 0 5 −3 | 1.7639 | 51.79 | 2 | 316.3 | 6.5 | 21.2 | 0.5 |
| 4 3 −2 | 1.7631 | 51.81 | 2 | 318.3 | 6.6 | 89.3 | 8.3 |
| −2 5 1 | 1.7620 | 51.85 | 2 | 318.6 | 6.6 | 21.1 | 0.5 |
| 0 3 6 | 1.7555 | 52.05 | 2 | 320.2 | 6.6 | 92.7 | 8.9 |
| 0 6 0 | 1.7454 | 52.38 | 2 | 303.9 | 5.9 | 103.8 | 11.0 |
| 4 −1 4 | 1.6793 | 54.61 | 2 | 251.4 | 3.7 | 52.4 | 2.6 |
| 4 −3 1 | 1.6697 | 54.95 | 2 | 255.3 | 3.7 | 16.1 | 0.2 |
| 2 −3 5 | 1.6686 | 54.99 | 2 | 258.1 | 3.8 | 16.4 | 0.3 |
| 5 1 2 | 1.6663 | 55.07 | 2 | 313.0 | 5.6 | 74.4 | 5.2 |
| 2 −5 2 | 1.6649 | 55.12 | 2 | 248.6 | 3.5 | 99.7 | 9.4 |
| 3 1 6 | 1.6624 | 55.21 | 2 | 310.6 | 5.5 | 68.4 | 4.4 |
| 5 0 2 | 1.6400 | 56.03 | 2 | 245.5 | 3.3 | 100.6 | 9.3 |
| 3 0 6 | 1.6368 | 56.15 | 2 | 247.0 | 3.3 | 100.0 | 9.1 |
| 5 2 −1 | 1.6277 | 56.49 | 2 | 274.5 | 4.0 | 100.1 | 9.1 |
| 1 −6 1 | 1.6232 | 56.66 | 2 | 169.4 | 1.5 | 119.5 | 12.9 |
| 1 2 7 | 1.6210 | 56.74 | 2 | 246.9 | 3.2 | 98.1 | 8.7 |
| 3 −4 3 | 1.6002 | 57.55 | 2 | 205.8 | 2.2 | 125.9 | 14.0 |
| 5 3 −1 | 1.5668 | 58.90 | 2 | 74.6 | 0.3 | 81.4 | 5.6 |
| 1 3 7 | 1.5601 | 59.18 | 2 | 158.4 | 1.2 | 79.1 | 5.3 |
| 3 6 3 | 1.5466 | 59.75 | 2 | 272.1 | 3.5 | 67.9 | 3.8 |
| 4 1 −5 | 1.4864 | 62.43 | 2 | 170.2 | 1.2 | 92.3 | 6.6 |
| −2 1 7 | 1.4835 | 62.56 | 2 | 164.9 | 1.2 | 93.1 | 6.7 |
| 0 4 −6 | 1.4760 | 62.92 | 2 | 262.4 | 2.9 | 106.0 | 8.6 |
| −4 4 2 | 1.4756 | 62.94 | 2 | 276.3 | 3.2 | 109.6 | 9.2 |
| −4 1 5 | 1.4687 | 63.27 | 2 | 227.8 | 2.2 | 71.5 | 3.9 |
| 2 1 −7 | 1.4680 | 63.30 | 2 | 231.9 | 2.2 | 69.5 | 3.7 |
| 4 6 1 | 1.4671 | 63.34 | 2 | 234.6 | 2.3 | 122.1 | 11.4 |
| 3 2 −6 | 1.4664 | 63.38 | 2 | 303.2 | 3.8 | 113.3 | 9.8 |
| −3 2 6 | 1.4643 | 63.48 | 2 | 308.6 | 3.9 | 116.7 | 10.4 |
| 2 6 5 | 1.4634 | 63.52 | 2 | 237.1 | 2.3 | 125.7 | 12.0 |
| 2 −6 2 | 1.4565 | 63.86 | 2 | 291.1 | 3.5 | 69.6 | 3.6 |
| 3 7 0 | 1.4109 | 66.18 | 2 | 291.9 | 3.2 | 88.9 | 5.7 |
| 1 −7 1 | 1.4097 | 66.25 | 2 | 190.2 | 1.4 | 87.1 | 5.4 |
| 1 7 4 | 1.4078 | 66.35 | 2 | 282.7 | 3.0 | 83.1 | 4.9 |
| 5 0 5 | 1.4036 | 66.57 | 2 | 223.9 | 1.9 | 114.6 | 9.3 |
| 6 2 0 | 1.4018 | 66.67 | 2 | 151.7 | 0.9 | 80.9 | 4.6 |
| 5 0 −4 | 1.4012 | 66.70 | 2 | 246.6 | 2.3 | 100.1 | 7.1 |
| 1 0 −8 | 1.3981 | 66.86 | 2 | 275.5 | 2.8 | 111.3 | 8.7 |
| 2 2 8 | 1.3966 | 66.95 | 2 | 144.1 | 0.8 | 80.5 | 4.6 |
| 4 3 −5 | 1.3940 | 67.09 | 2 | 211.4 | 1.6 | 114.4 | 9.2 |
| 5 −3 2 | 1.3920 | 67.20 | 2 | 95.1 | 0.3 | 76.1 | 4.1 |
| 3 −3 6 | 1.3908 | 67.26 | 2 | 32.2 | 0.0 | 74.7 | 3.9 |
| −2 3 7 | 1.3899 | 67.31 | 2 | 258.7 | 2.4 | 125.0 | 10.9 |
| 2 6 −4 | 1.3898 | 67.32 | 2 | 250.9 | 2.3 | 101.8 | 7.3 |
| −2 6 4 | 1.3863 | 67.51 | 2 | 256.1 | 2.4 | 103.6 | 7.5 |
| 5 2 −4 | 1.3808 | 67.82 | 2 | 163.6 | 1.0 | 130.0 | 11.7 |
| −1 2 8 | 1.3762 | 68.08 | 2 | 120.9 | 0.5 | 118.6 | 9.7 |
| 4 6 4 | 1.3746 | 68.16 | 2 | 211.2 | 1.6 | 110.8 | 8.4 |
| 5 4 5 | 1.3481 | 69.69 | 2 | 258.2 | 2.3 | 141.8 | 13.4 |
| 4 −4 4 | 1.3444 | 69.92 | 2 | 256.3 | 2.2 | 127.9 | 10.9 |
| 6 0 3 | 1.3431 | 69.99 | 2 | 272.7 | 2.5 | 102.4 | 7.0 |

### Ordering F3-1

DFT's static cell, in P1, has a = 8.540, b = 10.357 and c = 11.578 Å, with α = 84.3°, β = 84.4° and γ = 81.8°. The thermal strain comes from the learned potential's phonons in twelve strained cells. To first order it is the elastic compliance times Σ E·γ/V, where E is a mode's energy with its zero-point part, γ its Grüneisen tensor and V the volume. At 300 K that gives 0.25%, 1.77% and 0.39% along a, b and c. The cell then has a = 8.562, b = 10.540 and c = 11.624 Å, with α = 84.3°, β = 84.4° and γ = 81.8°, which is 2.4% larger in volume. The fractional coordinates are left as DFT's.

#### Thermal motion

An atom of mass m has U = Σ E·e·e*/(m·ω²), averaged over the mesh's wave vectors and summed over the branches, where E is a mode's energy with its zero-point part and e the atom's part of its eigenvector. These come from the learned potential's harmonic phonons, on a mesh of 8×6×6. A finite mesh misses a little of the longest waves' motion. At 300 K the distinct sites have the following, in Å², with B = 8π²U for the mean.

| Element and Wyckoff letter | x | y | z | Least U | Middle | Greatest | Mean U | B |
| --- | --- | --- | --- | --- | --- | --- | --- | --- |
| O a | 0.5963 | 0.4234 | 0.1617 | 0.0153 | 0.0188 | 0.0362 | 0.0234 | 1.85 |
| O a | 0.5622 | 0.1839 | 0.2161 | 0.0090 | 0.0158 | 0.0252 | 0.0167 | 1.32 |
| O a | 0.7853 | 0.2356 | 0.0793 | 0.0090 | 0.0147 | 0.0279 | 0.0172 | 1.36 |
| O a | 0.6840 | 0.0640 | 0.9726 | 0.0137 | 0.0215 | 0.0310 | 0.0220 | 1.74 |
| O a | 0.6152 | 0.3080 | 0.9101 | 0.0137 | 0.0195 | 0.0335 | 0.0222 | 1.76 |
| O a | 0.7383 | 0.6977 | 0.7330 | 0.0135 | 0.0202 | 0.0320 | 0.0219 | 1.73 |
| O a | 0.3049 | 0.9407 | 0.0379 | 0.0133 | 0.0254 | 0.0293 | 0.0227 | 1.79 |
| O a | 0.1323 | 0.7704 | 0.9994 | 0.0087 | 0.0138 | 0.0281 | 0.0169 | 1.33 |
| O a | 0.3596 | 0.8148 | 0.8650 | 0.0090 | 0.0159 | 0.0251 | 0.0166 | 1.31 |
| O a | 0.4160 | 0.5771 | 0.8190 | 0.0152 | 0.0189 | 0.0351 | 0.0231 | 1.82 |
| O a | 0.3474 | 0.0617 | 0.3064 | 0.0136 | 0.0235 | 0.0319 | 0.0230 | 1.82 |
| O a | 0.4099 | 0.6960 | 0.0652 | 0.0135 | 0.0194 | 0.0338 | 0.0222 | 1.76 |
| O a | 0.9295 | 0.4266 | 0.8344 | 0.0150 | 0.0192 | 0.0398 | 0.0247 | 1.95 |
| O a | 0.8997 | 0.1872 | 0.8856 | 0.0089 | 0.0163 | 0.0245 | 0.0166 | 1.31 |
| O a | 0.1212 | 0.2422 | 0.7476 | 0.0090 | 0.0148 | 0.0265 | 0.0168 | 1.32 |
| O a | 0.0900 | 0.5773 | 0.1473 | 0.0152 | 0.0187 | 0.0346 | 0.0228 | 1.80 |
| O a | 0.8569 | 0.7246 | 0.0522 | 0.0127 | 0.0218 | 0.0296 | 0.0214 | 1.69 |
| O a | 0.1351 | 0.2762 | 0.9542 | 0.0126 | 0.0243 | 0.0351 | 0.0240 | 1.89 |
| O a | 0.6325 | 0.9417 | 0.7008 | 0.0136 | 0.0215 | 0.0283 | 0.0211 | 1.67 |
| O a | 0.4617 | 0.7677 | 0.6672 | 0.0089 | 0.0143 | 0.0266 | 0.0166 | 1.31 |
| O a | 0.6867 | 0.8131 | 0.5301 | 0.0087 | 0.0171 | 0.0252 | 0.0170 | 1.34 |
| O a | 0.7348 | 0.5736 | 0.4893 | 0.0154 | 0.0203 | 0.0371 | 0.0243 | 1.92 |
| O a | 0.5176 | 0.7334 | 0.3892 | 0.0119 | 0.0210 | 0.0303 | 0.0211 | 1.66 |
| O a | 0.7952 | 0.2710 | 0.2862 | 0.0124 | 0.0243 | 0.0355 | 0.0241 | 1.90 |
| O a | 0.2780 | 0.4268 | 0.4937 | 0.0156 | 0.0198 | 0.0380 | 0.0245 | 1.93 |
| O a | 0.2287 | 0.1916 | 0.5517 | 0.0087 | 0.0165 | 0.0269 | 0.0174 | 1.37 |
| O a | 0.2817 | 0.3066 | 0.2432 | 0.0141 | 0.0203 | 0.0369 | 0.0238 | 1.88 |
| O a | 0.4533 | 0.2309 | 0.4122 | 0.0086 | 0.0148 | 0.0288 | 0.0174 | 1.37 |
| O a | 0.1858 | 0.7336 | 0.7293 | 0.0124 | 0.0221 | 0.0303 | 0.0216 | 1.71 |
| O a | 0.4731 | 0.2698 | 0.6169 | 0.0128 | 0.0212 | 0.0319 | 0.0220 | 1.73 |
| O a | 0.9581 | 0.9398 | 0.3668 | 0.0123 | 0.0247 | 0.0294 | 0.0221 | 1.75 |
| O a | 0.7993 | 0.7568 | 0.3355 | 0.0087 | 0.0141 | 0.0293 | 0.0174 | 1.37 |
| O a | 0.0130 | 0.8144 | 0.1938 | 0.0089 | 0.0159 | 0.0262 | 0.0170 | 1.34 |
| O a | 0.0249 | 0.0620 | 0.6476 | 0.0127 | 0.0204 | 0.0283 | 0.0205 | 1.62 |
| O a | 0.9410 | 0.3034 | 0.5834 | 0.0137 | 0.0219 | 0.0277 | 0.0211 | 1.66 |
| O a | 0.0842 | 0.7001 | 0.3913 | 0.0136 | 0.0210 | 0.0288 | 0.0212 | 1.67 |
| P a | 0.7291 | 0.1986 | 0.9591 | 0.0093 | 0.0136 | 0.0162 | 0.0130 | 1.03 |
| P a | 0.6847 | 0.2926 | 0.1927 | 0.0093 | 0.0146 | 0.0166 | 0.0135 | 1.07 |
| P a | 0.3465 | 0.7093 | 0.7725 | 0.0093 | 0.0144 | 0.0155 | 0.0131 | 1.03 |
| P a | 0.3099 | 0.8055 | 0.0031 | 0.0094 | 0.0127 | 0.0173 | 0.0131 | 1.04 |
| P a | 0.0142 | 0.7072 | 0.1003 | 0.0092 | 0.0147 | 0.0152 | 0.0130 | 1.03 |
| P a | 0.0216 | 0.2963 | 0.8627 | 0.0094 | 0.0148 | 0.0166 | 0.0136 | 1.07 |
| P a | 0.6744 | 0.7064 | 0.4381 | 0.0090 | 0.0139 | 0.0157 | 0.0129 | 1.02 |
| P a | 0.6386 | 0.8055 | 0.6684 | 0.0091 | 0.0129 | 0.0164 | 0.0128 | 1.01 |
| P a | 0.3936 | 0.1960 | 0.2924 | 0.0096 | 0.0137 | 0.0169 | 0.0134 | 1.06 |
| P a | 0.3586 | 0.2933 | 0.5260 | 0.0091 | 0.0146 | 0.0157 | 0.0131 | 1.04 |
| P a | 0.0623 | 0.1985 | 0.6307 | 0.0092 | 0.0134 | 0.0143 | 0.0123 | 0.97 |
| P a | 0.9723 | 0.8039 | 0.3327 | 0.0091 | 0.0130 | 0.0150 | 0.0124 | 0.98 |
| K a | 0.6898 | 0.5672 | 0.9584 | 0.0171 | 0.0197 | 0.0224 | 0.0197 | 1.56 |
| K a | 0.6561 | 0.4339 | 0.6901 | 0.0167 | 0.0210 | 0.0234 | 0.0204 | 1.61 |
| K a | 0.3590 | 0.5678 | 0.2902 | 0.0169 | 0.0208 | 0.0223 | 0.0200 | 1.58 |
| K a | 0.3271 | 0.4326 | 0.0212 | 0.0177 | 0.0207 | 0.0215 | 0.0200 | 1.58 |
| Rb a | 0.7528 | 0.1087 | 0.5033 | 0.0158 | 0.0182 | 0.0227 | 0.0189 | 1.49 |
| Rb a | 0.5872 | 0.8941 | 0.1650 | 0.0161 | 0.0196 | 0.0235 | 0.0197 | 1.56 |
| Rb a | 0.2432 | 0.8952 | 0.4982 | 0.0166 | 0.0183 | 0.0239 | 0.0196 | 1.55 |
| Rb a | 0.9131 | 0.8946 | 0.8319 | 0.0156 | 0.0177 | 0.0233 | 0.0189 | 1.49 |
| Tl a | 0.0305 | 0.5683 | 0.6262 | 0.0201 | 0.0211 | 0.0248 | 0.0220 | 1.74 |
| Tl a | 0.9849 | 0.4326 | 0.3540 | 0.0202 | 0.0219 | 0.0237 | 0.0219 | 1.73 |
| Tl a | 0.4258 | 0.1053 | 0.8350 | 0.0185 | 0.0242 | 0.0259 | 0.0229 | 1.81 |
| Tl a | 0.0919 | 0.1053 | 0.1669 | 0.0181 | 0.0254 | 0.0277 | 0.0238 | 1.88 |

| T (K) | Mean U of O | Mean U of P | Mean U of K | Mean U of Rb | Mean U of Tl |
| --- | --- | --- | --- | --- | --- |
| 0 | 0.0045 | 0.0022 | 0.0039 | 0.0027 | 0.0020 |
| 100 | 0.0083 | 0.0050 | 0.0075 | 0.0068 | 0.0077 |
| 200 | 0.0143 | 0.0089 | 0.0136 | 0.0130 | 0.0151 |
| 300 | 0.0207 | 0.0130 | 0.0200 | 0.0193 | 0.0226 |
| 400 | 0.0271 | 0.0172 | 0.0265 | 0.0256 | 0.0301 |
| 600 | 0.0402 | 0.0255 | 0.0395 | 0.0383 | 0.0452 |
| 900 | 0.0600 | 0.0381 | 0.0592 | 0.0574 | 0.0677 |

#### The strongest X-ray line, worked through

For −1 2 2, d = 3.4316 Å, so 2θ = 25.94° and sin θ/λ = 0.1457 per Å. Each element's sum is over its atoms in the calculated cell of 60, and holds their phases and thermal factors.

| Element | f (electrons) | Sum, real part | Imaginary part |
| --- | --- | --- | --- |
| O | 6.54 | −4.408 | 1.457 |
| P | 11.75 | −6.441 | 2.187 |
| K | 15.37 | −2.886 | 0.504 |
| Rb | 31.86 | −3.771 | −0.515 |
| Tl | 73.26 | −3.268 | 0.793 |

Adding f times each sum gives |F| = 515.4 electrons. The line's strength is |F|² times the number of equivalent reflections, 2, times the Lorentz and polarisation factor (1 + cos²2θ)/(sin²θ·cos θ) = 36.8. Neutrons have the same form without the factor 1 + cos²2θ.

#### Lines

From 2θ = 3.1° to 70°, 357 distinct reflections reach 1% of the strongest for X-rays or for neutrons. These are the 150 strongest. Reflections that overlap are listed apart.

| h k l | d (Å) | 2θ (°) | Equivalents | X-ray F (electrons) | X-ray strength (strongest = 100) | Neutron F (fm) | Neutron strength (strongest = 100) |
| --- | --- | --- | --- | --- | --- | --- | --- |
| 0 0 1 | 11.5247 | 7.66 | 2 | 32.9 | 4.9 | 3.1 | 0.4 |
| 0 1 0 | 10.3943 | 8.50 | 2 | 64.1 | 15.1 | 10.6 | 3.8 |
| 1 0 0 | 8.4447 | 10.47 | 2 | 123.3 | 36.9 | 7.6 | 1.3 |
| 0 1 1 | 8.0755 | 10.95 | 2 | 73.0 | 11.8 | 4.0 | 0.3 |
| 0 1 −1 | 7.4053 | 11.94 | 2 | 147.6 | 40.5 | 10.0 | 1.7 |
| 1 0 1 | 7.1043 | 12.45 | 2 | 127.5 | 27.8 | 4.6 | 0.3 |
| 1 1 0 | 7.0294 | 12.58 | 2 | 130.6 | 28.5 | 8.5 | 1.1 |
| 1 0 −1 | 6.5526 | 13.50 | 2 | 99.9 | 14.4 | 5.0 | 0.3 |
| 1 1 1 | 6.3786 | 13.87 | 2 | 66.5 | 6.1 | 75.6 | 72.3 |
| 1 −1 0 | 6.1641 | 14.36 | 2 | 96.2 | 11.8 | 9.1 | 1.0 |
| 1 1 −1 | 5.6837 | 15.58 | 2 | 139.6 | 21.1 | 8.2 | 0.7 |
| 1 −1 1 | 5.4587 | 16.22 | 2 | 130.8 | 17.0 | 79.8 | 59.2 |
| 0 2 0 | 5.1972 | 17.05 | 2 | 80.1 | 5.8 | 90.2 | 68.5 |
| 0 2 −1 | 4.5906 | 19.32 | 2 | 108.8 | 8.2 | 8.2 | 0.4 |
| 1 0 −2 | 4.5827 | 19.35 | 2 | 82.7 | 4.7 | 4.1 | 0.1 |
| 1 2 1 | 4.5713 | 19.40 | 2 | 249.1 | 42.8 | 56.9 | 21.2 |
| 2 0 0 | 4.2223 | 21.02 | 2 | 152.4 | 13.6 | 11.3 | 0.7 |
| 1 1 −2 | 4.1984 | 21.14 | 2 | 107.9 | 6.7 | 11.6 | 0.7 |
| −1 1 2 | 4.1881 | 21.20 | 2 | 95.9 | 5.3 | 12.2 | 0.8 |
| 1 −2 0 | 4.1839 | 21.22 | 2 | 128.8 | 9.5 | 8.6 | 0.4 |
| 0 2 2 | 4.0378 | 22.00 | 2 | 110.7 | 6.5 | 8.9 | 0.4 |
| 1 2 2 | 3.8984 | 22.79 | 2 | 146.2 | 10.6 | 11.8 | 0.7 |
| 1 −2 1 | 3.8979 | 22.80 | 2 | 66.0 | 2.2 | 66.5 | 21.1 |
| 2 1 −1 | 3.7340 | 23.81 | 2 | 184.1 | 15.3 | 85.1 | 31.9 |
| 0 1 3 | 3.7097 | 23.97 | 2 | 203.1 | 18.3 | 86.4 | 32.4 |
| 1 0 3 | 3.6139 | 24.61 | 2 | 117.7 | 5.8 | 10.7 | 0.5 |
| 2 0 2 | 3.5521 | 25.05 | 2 | 427.5 | 74.1 | 109.3 | 47.7 |
| −2 1 1 | 3.5140 | 25.33 | 2 | 374.1 | 55.4 | 80.0 | 25.0 |
| 0 1 −3 | 3.5057 | 25.39 | 2 | 380.4 | 57.0 | 81.2 | 25.6 |
| 0 3 0 | 3.4648 | 25.69 | 2 | 179.2 | 12.3 | 21.7 | 1.8 |
| 1 2 −2 | 3.4430 | 25.86 | 2 | 509.0 | 98.2 | 124.9 | 58.5 |
| −1 2 2 | 3.4316 | 25.94 | 2 | 515.4 | 100.0 | 127.1 | 60.2 |
| 1 3 1 | 3.3400 | 26.67 | 2 | 368.6 | 48.2 | 62.0 | 13.6 |
| −1 1 3 | 3.2454 | 27.46 | 2 | 139.9 | 6.5 | 12.8 | 0.5 |
| 0 2 3 | 3.2261 | 27.63 | 2 | 115.8 | 4.4 | 27.3 | 2.5 |
| 2 −1 2 | 3.2027 | 27.83 | 2 | 275.2 | 24.6 | 64.0 | 13.4 |
| 2 2 2 | 3.1893 | 27.95 | 2 | 307.6 | 30.4 | 89.4 | 25.9 |
| 1 2 3 | 3.1813 | 28.03 | 2 | 134.0 | 5.7 | 9.4 | 0.3 |
| 1 3 −1 | 3.1339 | 28.46 | 2 | 129.9 | 5.2 | 10.1 | 0.3 |
| 0 3 2 | 3.0903 | 28.87 | 2 | 135.5 | 5.5 | 13.1 | 0.5 |
| 2 1 3 | 2.9848 | 29.91 | 2 | 136.9 | 5.2 | 11.5 | 0.4 |
| 1 −3 1 | 2.9287 | 30.50 | 2 | 456.7 | 55.6 | 50.1 | 6.9 |
| 0 0 4 | 2.8812 | 31.01 | 2 | 141.6 | 5.2 | 12.4 | 0.4 |
| 3 0 0 | 2.8149 | 31.76 | 2 | 288.0 | 20.3 | 82.3 | 17.2 |
| 3 1 0 | 2.8134 | 31.78 | 2 | 287.3 | 20.2 | 26.2 | 1.7 |
| 1 0 4 | 2.8002 | 31.93 | 2 | 251.2 | 15.2 | 80.9 | 16.5 |
| 1 1 4 | 2.7957 | 31.99 | 2 | 294.8 | 20.9 | 27.2 | 1.9 |
| 2 3 2 | 2.7155 | 32.96 | 2 | 368.8 | 30.7 | 97.2 | 22.4 |
| 2 3 −1 | 2.7066 | 33.07 | 2 | 192.9 | 8.3 | 63.0 | 9.4 |
| 0 3 3 | 2.6918 | 33.26 | 2 | 118.1 | 3.1 | 57.9 | 7.8 |
| 3 2 0 | 2.6263 | 34.11 | 2 | 269.9 | 15.2 | 84.1 | 15.7 |
| 1 2 4 | 2.6093 | 34.34 | 2 | 266.9 | 14.7 | 80.3 | 14.2 |
| 0 4 0 | 2.5986 | 34.49 | 2 | 145.3 | 4.3 | 32.8 | 2.3 |
| 0 3 −3 | 2.4684 | 36.37 | 2 | 174.0 | 5.5 | 62.2 | 7.6 |
| −2 3 1 | 2.4672 | 36.39 | 2 | 166.5 | 5.0 | 62.4 | 7.7 |
| 3 0 3 | 2.3681 | 37.97 | 2 | 186.7 | 5.8 | 12.4 | 0.3 |
| 3 −2 0 | 2.3475 | 38.31 | 2 | 411.5 | 27.5 | 134.8 | 32.7 |
| 1 −2 4 | 2.3425 | 38.40 | 2 | 411.4 | 27.3 | 136.3 | 33.3 |
| 1 −4 1 | 2.3195 | 38.79 | 2 | 109.9 | 1.9 | 96.2 | 16.3 |
| 3 2 3 | 2.3039 | 39.07 | 2 | 396.7 | 24.5 | 129.7 | 29.2 |
| 2 −3 2 | 2.2972 | 39.18 | 2 | 101.2 | 1.6 | 102.1 | 18.0 |
| 2 0 −4 | 2.2914 | 39.29 | 2 | 602.2 | 55.7 | 241.1 | 100.0 |
| 1 4 −2 | 2.2637 | 39.79 | 2 | 263.0 | 10.3 | 91.4 | 14.1 |
| −1 4 2 | 2.2573 | 39.91 | 2 | 270.9 | 10.9 | 92.0 | 14.2 |
| 2 4 −1 | 2.2550 | 39.95 | 2 | 380.0 | 21.4 | 154.9 | 40.1 |
| 0 4 3 | 2.2448 | 40.14 | 2 | 378.4 | 21.0 | 156.6 | 40.6 |
| 3 −1 3 | 2.2302 | 40.41 | 2 | 194.5 | 5.5 | 29.3 | 1.4 |
| 4 0 1 | 2.1085 | 42.86 | 2 | 280.2 | 9.9 | 126.9 | 23.7 |
| 2 0 5 | 2.0992 | 43.06 | 2 | 286.5 | 10.3 | 129.6 | 24.5 |
| 4 2 1 | 2.0640 | 43.83 | 2 | 152.0 | 2.8 | 89.5 | 11.4 |
| 3 2 −3 | 2.0537 | 44.06 | 2 | 196.3 | 4.6 | 56.5 | 4.5 |
| 2 2 5 | 2.0529 | 44.08 | 2 | 115.0 | 1.6 | 85.1 | 10.2 |
| 3 4 0 | 2.0506 | 44.13 | 2 | 172.6 | 3.5 | 99.9 | 14.0 |
| −1 2 5 | 2.0432 | 44.30 | 2 | 189.7 | 4.2 | 53.3 | 4.0 |
| 1 4 4 | 2.0402 | 44.37 | 2 | 207.2 | 5.0 | 101.6 | 14.3 |
| 3 −2 3 | 2.0316 | 44.56 | 2 | 55.3 | 0.4 | 58.7 | 4.7 |
| −3 2 3 | 1.9758 | 45.89 | 2 | 38.3 | 0.2 | 70.2 | 6.4 |
| 1 2 −5 | 1.9749 | 45.91 | 2 | 29.9 | 0.1 | 65.8 | 5.7 |
| 2 −4 2 | 1.9489 | 46.56 | 2 | 330.7 | 11.5 | 119.3 | 18.2 |
| 2 5 2 | 1.9399 | 46.79 | 2 | 183.0 | 3.5 | 59.7 | 4.5 |
| 4 3 1 | 1.9338 | 46.95 | 2 | 107.1 | 1.2 | 60.5 | 4.6 |
| 4 0 −2 | 1.9303 | 47.04 | 2 | 297.1 | 9.0 | 70.9 | 6.3 |
| 0 0 6 | 1.9208 | 47.29 | 2 | 293.3 | 8.7 | 71.8 | 6.4 |
| 3 4 3 | 1.9156 | 47.42 | 2 | 160.9 | 2.6 | 64.7 | 5.2 |
| 2 5 −1 | 1.9058 | 47.68 | 2 | 252.4 | 6.3 | 58.6 | 4.2 |
| 0 5 3 | 1.8987 | 47.87 | 2 | 246.9 | 6.0 | 56.4 | 3.9 |
| 3 3 −3 | 1.8946 | 47.98 | 2 | 250.8 | 6.2 | 26.3 | 0.8 |
| −1 5 2 | 1.8908 | 48.08 | 2 | 206.9 | 4.2 | 52.6 | 3.3 |
| −1 3 5 | 1.8844 | 48.26 | 2 | 249.0 | 6.0 | 30.2 | 1.1 |
| 4 2 −2 | 1.8670 | 48.73 | 2 | 282.7 | 7.6 | 126.9 | 19.0 |
| 4 −2 1 | 1.8596 | 48.94 | 2 | 262.3 | 6.4 | 70.3 | 5.8 |
| 2 −2 5 | 1.8550 | 49.07 | 2 | 281.4 | 7.4 | 73.8 | 6.4 |
| 0 2 6 | 1.8548 | 49.08 | 2 | 249.3 | 5.8 | 126.3 | 18.6 |
| 3 −3 3 | 1.8196 | 50.09 | 2 | 235.5 | 4.9 | 39.1 | 1.7 |
| 1 3 −5 | 1.8052 | 50.52 | 2 | 342.9 | 10.2 | 20.2 | 0.5 |
| −3 3 3 | 1.8042 | 50.55 | 2 | 342.7 | 10.2 | 24.7 | 0.7 |
| 4 2 4 | 1.7730 | 51.50 | 2 | 134.5 | 1.5 | 85.3 | 7.8 |
| 4 4 1 | 1.7717 | 51.54 | 2 | 309.9 | 8.0 | 32.5 | 1.1 |
| 0 5 −3 | 1.7653 | 51.74 | 2 | 341.6 | 9.6 | 32.1 | 1.1 |
| −2 5 1 | 1.7633 | 51.81 | 2 | 345.1 | 9.8 | 36.4 | 1.4 |
| 2 4 5 | 1.7631 | 51.81 | 2 | 307.6 | 7.8 | 32.7 | 1.1 |
| 4 3 −2 | 1.7571 | 52.00 | 2 | 282.8 | 6.5 | 96.8 | 9.9 |
| 1 6 1 | 1.7512 | 52.19 | 2 | 302.4 | 7.4 | 73.1 | 5.6 |
| 0 3 6 | 1.7454 | 52.38 | 2 | 299.1 | 7.2 | 98.1 | 10.1 |
| 0 6 0 | 1.7324 | 52.80 | 2 | 274.2 | 5.9 | 94.4 | 9.2 |
| 4 −1 4 | 1.7044 | 53.74 | 2 | 286.0 | 6.2 | 62.4 | 3.9 |
| 5 1 2 | 1.6797 | 54.59 | 2 | 286.4 | 6.0 | 67.3 | 4.4 |
| 2 −5 2 | 1.6771 | 54.69 | 2 | 46.5 | 0.2 | 81.2 | 6.4 |
| 3 1 6 | 1.6727 | 54.84 | 2 | 294.0 | 6.2 | 65.8 | 4.2 |
| 5 0 2 | 1.6591 | 55.33 | 2 | 147.3 | 1.5 | 84.1 | 6.8 |
| 3 0 6 | 1.6530 | 55.55 | 2 | 139.5 | 1.4 | 84.2 | 6.7 |
| 5 2 −1 | 1.6302 | 56.40 | 2 | 299.7 | 6.1 | 99.9 | 9.3 |
| 1 −6 1 | 1.6223 | 56.70 | 2 | 204.5 | 2.8 | 116.0 | 12.4 |
| 3 −4 3 | 1.6216 | 56.72 | 2 | 262.6 | 4.6 | 136.6 | 17.2 |
| 1 2 7 | 1.6192 | 56.81 | 2 | 296.7 | 5.9 | 105.2 | 10.2 |
| 5 −1 2 | 1.5999 | 57.56 | 2 | 138.4 | 1.2 | 69.9 | 4.4 |
| 5 3 2 | 1.5966 | 57.69 | 2 | 263.6 | 4.5 | 41.5 | 1.5 |
| 3 3 6 | 1.5895 | 57.97 | 2 | 263.4 | 4.4 | 46.8 | 1.9 |
| 5 3 −1 | 1.5640 | 59.01 | 2 | 54.5 | 0.2 | 72.9 | 4.6 |
| 1 3 7 | 1.5532 | 59.46 | 2 | 130.2 | 1.0 | 78.5 | 5.3 |
| 3 6 3 | 1.5238 | 60.73 | 2 | 279.2 | 4.5 | 75.7 | 4.8 |
| 1 7 1 | 1.5043 | 61.60 | 2 | 181.2 | 1.8 | 100.7 | 8.2 |
| 4 1 −5 | 1.4879 | 62.36 | 2 | 140.0 | 1.1 | 91.9 | 6.7 |
| −4 4 2 | 1.4849 | 62.50 | 2 | 250.6 | 3.4 | 100.2 | 8.0 |
| 0 4 −6 | 1.4842 | 62.53 | 2 | 260.0 | 3.6 | 102.4 | 8.3 |
| −2 1 7 | 1.4833 | 62.57 | 2 | 151.7 | 1.2 | 95.8 | 7.3 |
| 2 1 −7 | 1.4701 | 63.20 | 2 | 240.5 | 3.0 | 73.3 | 4.2 |
| 3 2 −6 | 1.4669 | 63.35 | 2 | 317.2 | 5.3 | 118.3 | 10.9 |
| 2 −6 2 | 1.4643 | 63.48 | 2 | 289.1 | 4.4 | 81.3 | 5.1 |
| −3 2 6 | 1.4643 | 63.48 | 2 | 327.8 | 5.6 | 125.2 | 12.2 |
| 4 6 1 | 1.4487 | 64.24 | 2 | 252.6 | 3.2 | 125.8 | 12.1 |
| 2 6 5 | 1.4432 | 64.52 | 2 | 246.5 | 3.1 | 126.3 | 12.1 |
| 5 0 5 | 1.4209 | 65.66 | 2 | 173.9 | 1.5 | 99.2 | 7.3 |
| 5 0 −4 | 1.4061 | 66.44 | 2 | 219.1 | 2.3 | 97.9 | 7.0 |
| 3 5 6 | 1.4027 | 66.62 | 2 | 106.6 | 0.5 | 76.4 | 4.2 |
| 1 0 −8 | 1.4006 | 66.73 | 2 | 164.9 | 1.3 | 97.5 | 6.9 |
| 4 3 −5 | 1.3922 | 67.19 | 2 | 186.7 | 1.6 | 105.4 | 8.0 |
| −2 3 7 | 1.3862 | 67.52 | 2 | 117.6 | 0.6 | 104.6 | 7.8 |
| 2 6 −4 | 1.3841 | 67.63 | 2 | 224.5 | 2.3 | 88.7 | 5.6 |
| 5 2 −4 | 1.3814 | 67.78 | 2 | 206.4 | 1.9 | 132.2 | 12.4 |
| −2 6 4 | 1.3797 | 67.88 | 2 | 220.2 | 2.2 | 84.5 | 5.1 |
| −1 2 8 | 1.3740 | 68.20 | 2 | 202.8 | 1.8 | 128.9 | 11.7 |
| 4 −4 4 | 1.3647 | 68.73 | 2 | 230.3 | 2.3 | 102.9 | 7.4 |
| 3 7 3 | 1.3639 | 68.77 | 2 | 115.2 | 0.6 | 81.6 | 4.6 |
| 6 0 3 | 1.3592 | 69.04 | 2 | 289.8 | 3.7 | 99.5 | 6.8 |
| 4 6 4 | 1.3578 | 69.13 | 2 | 118.6 | 0.6 | 103.1 | 7.3 |
| 4 0 7 | 1.3551 | 69.29 | 2 | 290.2 | 3.6 | 103.2 | 7.3 |
| 0 7 −3 | 1.3463 | 69.80 | 2 | 49.1 | 0.1 | 79.2 | 4.3 |
| −2 7 1 | 1.3447 | 69.90 | 2 | 52.8 | 0.1 | 81.1 | 4.5 |
| 5 4 5 | 1.3440 | 69.94 | 2 | 229.8 | 2.2 | 135.1 | 12.4 |

### Ordering F3-1576

DFT's static cell, in P1, has a = 8.504, b = 10.456 and c = 11.563 Å, with α = 83.9°, β = 84.6° and γ = 81.2°. The thermal strain comes from the learned potential's phonons in twelve strained cells. To first order it is the elastic compliance times Σ E·γ/V, where E is a mode's energy with its zero-point part, γ its Grüneisen tensor and V the volume. At 300 K that gives 0.08%, 1.86% and 0.37% along a, b and c. The cell then has a = 8.511, b = 10.651 and c = 11.606 Å, with α = 83.9°, β = 84.5° and γ = 81.3°, which is 2.3% larger in volume. The fractional coordinates are left as DFT's.

#### Thermal motion

An atom of mass m has U = Σ E·e·e*/(m·ω²), averaged over the mesh's wave vectors and summed over the branches, where E is a mode's energy with its zero-point part and e the atom's part of its eigenvector. These come from the learned potential's harmonic phonons, on a mesh of 8×6×6. A finite mesh misses a little of the longest waves' motion. At 300 K the distinct sites have the following, in Å², with B = 8π²U for the mean.

| Element and Wyckoff letter | x | y | z | Least U | Middle | Greatest | Mean U | B |
| --- | --- | --- | --- | --- | --- | --- | --- | --- |
| P a | 0.7262 | 0.1929 | 0.9616 | 0.0099 | 0.0145 | 0.0183 | 0.0142 | 1.12 |
| P a | 0.6934 | 0.2837 | 0.1945 | 0.0104 | 0.0152 | 0.0161 | 0.0139 | 1.10 |
| K a | 0.6937 | 0.5673 | 0.9614 | 0.0186 | 0.0231 | 0.0247 | 0.0221 | 1.75 |
| Tl a | 0.6497 | 0.4320 | 0.6845 | 0.0203 | 0.0231 | 0.0260 | 0.0231 | 1.83 |
| O a | 0.6083 | 0.4168 | 0.1666 | 0.0150 | 0.0218 | 0.0358 | 0.0242 | 1.91 |
| O a | 0.5663 | 0.1808 | 0.2161 | 0.0092 | 0.0176 | 0.0255 | 0.0174 | 1.38 |
| O a | 0.7916 | 0.2274 | 0.0793 | 0.0094 | 0.0169 | 0.0270 | 0.0178 | 1.40 |
| O a | 0.6817 | 0.0595 | 0.9777 | 0.0149 | 0.0220 | 0.0337 | 0.0235 | 1.86 |
| O a | 0.6089 | 0.3029 | 0.9158 | 0.0139 | 0.0209 | 0.0437 | 0.0262 | 2.07 |
| O a | 0.7448 | 0.7041 | 0.7313 | 0.0131 | 0.0226 | 0.0314 | 0.0224 | 1.77 |
| P a | 0.3474 | 0.7145 | 0.7740 | 0.0097 | 0.0146 | 0.0165 | 0.0136 | 1.07 |
| P a | 0.3105 | 0.8089 | 0.0050 | 0.0099 | 0.0127 | 0.0176 | 0.0134 | 1.06 |
| K a | 0.3644 | 0.5696 | 0.2910 | 0.0188 | 0.0223 | 0.0252 | 0.0221 | 1.75 |
| Rb a | 0.3158 | 0.4314 | 0.0196 | 0.0157 | 0.0189 | 0.0237 | 0.0194 | 1.53 |
| O a | 0.3021 | 0.9425 | 0.0401 | 0.0140 | 0.0249 | 0.0306 | 0.0232 | 1.83 |
| O a | 0.1331 | 0.7723 | 0.0002 | 0.0092 | 0.0144 | 0.0270 | 0.0169 | 1.33 |
| O a | 0.3598 | 0.8185 | 0.8663 | 0.0095 | 0.0171 | 0.0239 | 0.0168 | 1.33 |
| O a | 0.4187 | 0.5831 | 0.8215 | 0.0145 | 0.0192 | 0.0423 | 0.0253 | 2.00 |
| O a | 0.3565 | 0.0546 | 0.3044 | 0.0144 | 0.0244 | 0.0351 | 0.0246 | 1.95 |
| O a | 0.4138 | 0.7006 | 0.0675 | 0.0126 | 0.0201 | 0.0377 | 0.0235 | 1.85 |
| P a | 0.0114 | 0.7174 | 0.1028 | 0.0097 | 0.0147 | 0.0170 | 0.0138 | 1.09 |
| P a | 0.0201 | 0.2852 | 0.8654 | 0.0101 | 0.0150 | 0.0164 | 0.0139 | 1.09 |
| Tl a | 0.0287 | 0.5674 | 0.6324 | 0.0208 | 0.0246 | 0.0272 | 0.0242 | 1.91 |
| Rb a | 0.9880 | 0.4347 | 0.3526 | 0.0159 | 0.0182 | 0.0222 | 0.0188 | 1.48 |
| O a | 0.9359 | 0.4200 | 0.8438 | 0.0148 | 0.0218 | 0.0433 | 0.0266 | 2.10 |
| O a | 0.8917 | 0.1829 | 0.8807 | 0.0095 | 0.0177 | 0.0247 | 0.0173 | 1.36 |
| O a | 0.1182 | 0.2386 | 0.7469 | 0.0097 | 0.0157 | 0.0286 | 0.0180 | 1.42 |
| O a | 0.0827 | 0.5881 | 0.1542 | 0.0145 | 0.0182 | 0.0398 | 0.0242 | 1.91 |
| O a | 0.8526 | 0.7372 | 0.0547 | 0.0136 | 0.0227 | 0.0327 | 0.0230 | 1.82 |
| O a | 0.1325 | 0.2516 | 0.9582 | 0.0131 | 0.0237 | 0.0343 | 0.0237 | 1.87 |
| P a | 0.6757 | 0.7177 | 0.4332 | 0.0095 | 0.0151 | 0.0163 | 0.0136 | 1.08 |
| P a | 0.6393 | 0.8100 | 0.6675 | 0.0100 | 0.0129 | 0.0165 | 0.0131 | 1.04 |
| Tl a | 0.7608 | 0.1059 | 0.5027 | 0.0174 | 0.0233 | 0.0267 | 0.0224 | 1.77 |
| K a | 0.5782 | 0.8972 | 0.1631 | 0.0177 | 0.0232 | 0.0291 | 0.0233 | 1.84 |
| O a | 0.6299 | 0.9450 | 0.7003 | 0.0138 | 0.0242 | 0.0274 | 0.0218 | 1.72 |
| O a | 0.4629 | 0.7707 | 0.6682 | 0.0094 | 0.0146 | 0.0269 | 0.0170 | 1.34 |
| O a | 0.6831 | 0.8194 | 0.5289 | 0.0095 | 0.0175 | 0.0269 | 0.0180 | 1.42 |
| O a | 0.7448 | 0.5856 | 0.4801 | 0.0152 | 0.0200 | 0.0418 | 0.0257 | 2.03 |
| O a | 0.5174 | 0.7413 | 0.3845 | 0.0131 | 0.0238 | 0.0330 | 0.0233 | 1.84 |
| O a | 0.8096 | 0.2561 | 0.2853 | 0.0142 | 0.0250 | 0.0311 | 0.0234 | 1.85 |
| P a | 0.3966 | 0.1890 | 0.2918 | 0.0095 | 0.0130 | 0.0197 | 0.0141 | 1.11 |
| P a | 0.3566 | 0.2882 | 0.5237 | 0.0108 | 0.0152 | 0.0158 | 0.0139 | 1.10 |
| Tl a | 0.4236 | 0.1028 | 0.8368 | 0.0176 | 0.0245 | 0.0264 | 0.0228 | 1.80 |
| Rb a | 0.2463 | 0.8972 | 0.4983 | 0.0159 | 0.0187 | 0.0262 | 0.0203 | 1.60 |
| O a | 0.2746 | 0.4205 | 0.4892 | 0.0156 | 0.0212 | 0.0345 | 0.0238 | 1.88 |
| O a | 0.2279 | 0.1870 | 0.5509 | 0.0096 | 0.0171 | 0.0287 | 0.0185 | 1.46 |
| O a | 0.2785 | 0.2971 | 0.2443 | 0.0130 | 0.0184 | 0.0498 | 0.0271 | 2.14 |
| O a | 0.4542 | 0.2249 | 0.4123 | 0.0098 | 0.0150 | 0.0293 | 0.0180 | 1.42 |
| O a | 0.1859 | 0.7376 | 0.7301 | 0.0133 | 0.0221 | 0.0330 | 0.0228 | 1.80 |
| O a | 0.4687 | 0.2656 | 0.6175 | 0.0137 | 0.0284 | 0.0322 | 0.0248 | 1.95 |
| P a | 0.0608 | 0.1962 | 0.6294 | 0.0098 | 0.0138 | 0.0160 | 0.0132 | 1.04 |
| P a | 0.9732 | 0.8141 | 0.3319 | 0.0101 | 0.0130 | 0.0170 | 0.0134 | 1.06 |
| K a | 0.0902 | 0.1034 | 0.1707 | 0.0187 | 0.0206 | 0.0270 | 0.0221 | 1.75 |
| Rb a | 0.9108 | 0.8969 | 0.8320 | 0.0154 | 0.0177 | 0.0234 | 0.0188 | 1.49 |
| O a | 0.9673 | 0.9483 | 0.3656 | 0.0145 | 0.0248 | 0.0267 | 0.0220 | 1.74 |
| O a | 0.7950 | 0.7778 | 0.3318 | 0.0093 | 0.0147 | 0.0293 | 0.0178 | 1.40 |
| O a | 0.0155 | 0.8259 | 0.1928 | 0.0095 | 0.0177 | 0.0244 | 0.0172 | 1.36 |
| O a | 0.0224 | 0.0612 | 0.6472 | 0.0138 | 0.0218 | 0.0325 | 0.0227 | 1.79 |
| O a | 0.9415 | 0.3017 | 0.5789 | 0.0136 | 0.0212 | 0.0371 | 0.0240 | 1.89 |
| O a | 0.0787 | 0.7057 | 0.3920 | 0.0133 | 0.0222 | 0.0304 | 0.0220 | 1.73 |

| T (K) | Mean U of P | Mean U of K | Mean U of Tl | Mean U of O | Mean U of Rb |
| --- | --- | --- | --- | --- | --- |
| 0 | 0.0022 | 0.0042 | 0.0020 | 0.0046 | 0.0026 |
| 100 | 0.0052 | 0.0084 | 0.0079 | 0.0087 | 0.0068 |
| 200 | 0.0094 | 0.0152 | 0.0155 | 0.0151 | 0.0130 |
| 300 | 0.0137 | 0.0224 | 0.0231 | 0.0218 | 0.0193 |
| 400 | 0.0180 | 0.0297 | 0.0308 | 0.0286 | 0.0257 |
| 600 | 0.0268 | 0.0443 | 0.0462 | 0.0425 | 0.0384 |
| 900 | 0.0400 | 0.0664 | 0.0693 | 0.0634 | 0.0576 |

#### The strongest X-ray line, worked through

For 0 0 1, d = 11.5031 Å, so 2θ = 7.68° and sin θ/λ = 0.0435 per Å. Each element's sum is over its atoms in the calculated cell of 60, and holds their phases and thermal factors.

| Element | f (electrons) | Sum, real part | Imaginary part |
| --- | --- | --- | --- |
| P | 14.59 | 0.088 | 0.097 |
| K | 18.38 | 1.708 | 2.452 |
| Tl | 80.08 | −1.549 | −2.518 |
| O | 7.85 | 0.282 | 0.311 |
| Rb | 36.20 | −0.115 | 0.063 |

Adding f times each sum gives |F| = 177.1 electrons. The line's strength is |F|² times the number of equivalent reflections, 2, times the Lorentz and polarisation factor (1 + cos²2θ)/(sin²θ·cos θ) = 443.0. Neutrons have the same form without the factor 1 + cos²2θ.

#### Lines

From 2θ = 3.1° to 70°, 311 distinct reflections reach 1% of the strongest for X-rays or for neutrons. These are the 150 strongest. Reflections that overlap are listed apart.

| h k l | d (Å) | 2θ (°) | Equivalents | X-ray F (electrons) | X-ray strength (strongest = 100) | Neutron F (fm) | Neutron strength (strongest = 100) |
| --- | --- | --- | --- | --- | --- | --- | --- |
| 0 0 1 | 11.5031 | 7.68 | 2 | 177.1 | 100.0 | 12.0 | 5.9 |
| 0 1 0 | 10.4831 | 8.43 | 2 | 68.9 | 12.5 | 10.5 | 3.8 |
| 1 0 0 | 8.3869 | 10.54 | 2 | 49.2 | 4.1 | 2.9 | 0.2 |
| 0 1 1 | 8.1352 | 10.87 | 2 | 49.8 | 3.9 | 1.0 | 0.0 |
| 1 1 0 | 7.0561 | 12.53 | 2 | 70.8 | 6.0 | 6.1 | 0.6 |
| 1 0 1 | 7.0522 | 12.54 | 2 | 158.9 | 29.9 | 9.4 | 1.4 |
| 1 0 −1 | 6.5315 | 13.55 | 2 | 63.9 | 4.1 | 4.1 | 0.2 |
| 1 1 1 | 6.3981 | 13.83 | 2 | 53.8 | 2.8 | 80.5 | 82.5 |
| 1 −1 0 | 6.1374 | 14.42 | 2 | 125.8 | 14.1 | 9.5 | 1.1 |
| 1 −1 1 | 5.4244 | 16.33 | 2 | 125.4 | 10.9 | 76.1 | 53.1 |
| 0 1 2 | 5.2533 | 16.86 | 2 | 154.9 | 15.6 | 9.4 | 0.8 |
| 0 2 0 | 5.2416 | 16.90 | 2 | 55.0 | 2.0 | 87.9 | 66.3 |
| 0 2 1 | 4.9470 | 17.92 | 2 | 106.3 | 6.5 | 6.5 | 0.3 |
| 0 1 −2 | 4.8551 | 18.26 | 2 | 143.9 | 11.4 | 12.5 | 1.2 |
| 1 2 1 | 4.6152 | 19.22 | 2 | 199.4 | 19.7 | 45.6 | 13.9 |
| 0 2 −1 | 4.6103 | 19.24 | 2 | 91.9 | 4.2 | 8.1 | 0.4 |
| 1 2 −1 | 4.2082 | 21.09 | 2 | 142.2 | 8.3 | 15.4 | 1.3 |
| 1 −1 2 | 4.2056 | 21.11 | 2 | 135.6 | 7.5 | 11.1 | 0.7 |
| 1 1 −2 | 4.1981 | 21.15 | 2 | 115.4 | 5.4 | 6.8 | 0.3 |
| 2 1 0 | 4.0995 | 21.66 | 2 | 157.2 | 9.6 | 13.1 | 0.9 |
| 2 0 1 | 4.0459 | 21.95 | 2 | 133.7 | 6.7 | 14.5 | 1.1 |
| −1 2 1 | 3.9775 | 22.33 | 2 | 158.9 | 9.2 | 14.3 | 1.0 |
| 1 −2 1 | 3.8907 | 22.84 | 2 | 137.9 | 6.6 | 82.6 | 32.6 |
| 2 1 −1 | 3.7283 | 23.85 | 2 | 189.4 | 11.4 | 84.9 | 31.6 |
| 0 1 3 | 3.7145 | 23.94 | 2 | 209.9 | 13.8 | 85.1 | 31.6 |
| 2 0 2 | 3.5261 | 25.24 | 2 | 421.2 | 49.9 | 107.4 | 45.4 |
| 0 1 −3 | 3.4974 | 25.45 | 2 | 388.7 | 41.7 | 81.8 | 25.9 |
| −2 1 1 | 3.4970 | 25.45 | 2 | 364.2 | 36.6 | 79.1 | 24.2 |
| 0 3 0 | 3.4944 | 25.47 | 2 | 200.4 | 11.1 | 32.0 | 4.0 |
| 1 2 −2 | 3.4524 | 25.79 | 2 | 488.4 | 64.1 | 120.1 | 54.4 |
| −1 2 2 | 3.4410 | 25.87 | 2 | 509.1 | 69.1 | 123.1 | 56.8 |
| 1 3 0 | 3.4017 | 26.18 | 2 | 133.6 | 4.6 | 12.7 | 0.6 |
| 1 3 1 | 3.3774 | 26.37 | 2 | 377.3 | 36.5 | 65.8 | 15.7 |
| 2 2 −1 | 3.2561 | 27.37 | 2 | 150.7 | 5.4 | 11.7 | 0.5 |
| 0 2 3 | 3.2421 | 27.49 | 2 | 160.7 | 6.1 | 12.3 | 0.5 |
| 2 2 2 | 3.1991 | 27.87 | 2 | 337.6 | 26.0 | 97.8 | 31.1 |
| 2 −1 2 | 3.1768 | 28.07 | 2 | 250.5 | 14.1 | 60.3 | 11.7 |
| 2 1 −2 | 3.1703 | 28.12 | 2 | 149.5 | 5.0 | 17.4 | 1.0 |
| 1 −3 0 | 3.0743 | 29.02 | 2 | 168.0 | 5.9 | 18.9 | 1.1 |
| 1 −3 1 | 2.9318 | 30.46 | 2 | 445.7 | 37.4 | 36.9 | 3.7 |
| 0 1 4 | 2.8418 | 31.46 | 2 | 148.3 | 3.9 | 19.9 | 1.0 |
| 3 1 0 | 2.8022 | 31.91 | 2 | 283.3 | 13.7 | 18.3 | 0.8 |
| 3 0 0 | 2.7956 | 31.99 | 2 | 300.9 | 15.4 | 84.7 | 18.0 |
| 1 1 4 | 2.7935 | 32.01 | 2 | 283.2 | 13.6 | 30.0 | 2.3 |
| 1 0 4 | 2.7900 | 32.05 | 2 | 260.1 | 11.4 | 84.9 | 18.0 |
| 1 −2 3 | 2.7802 | 32.17 | 2 | 159.4 | 4.3 | 19.1 | 0.9 |
| 2 3 2 | 2.7353 | 32.71 | 2 | 373.0 | 22.5 | 94.1 | 21.3 |
| 2 0 −3 | 2.7228 | 32.87 | 2 | 170.6 | 4.7 | 22.6 | 1.2 |
| 2 3 −1 | 2.7226 | 32.87 | 2 | 216.9 | 7.5 | 69.0 | 11.3 |
| 0 3 3 | 2.7117 | 33.01 | 2 | 162.1 | 4.2 | 72.9 | 12.6 |
| 3 2 0 | 2.6265 | 34.11 | 2 | 245.7 | 8.9 | 86.0 | 16.5 |
| 1 2 4 | 2.6169 | 34.24 | 2 | 248.5 | 9.0 | 71.4 | 11.3 |
| 0 3 −3 | 2.4706 | 36.33 | 2 | 134.7 | 2.3 | 54.2 | 5.8 |
| −2 3 1 | 2.4663 | 36.40 | 2 | 154.1 | 3.0 | 59.2 | 6.9 |
| 3 0 3 | 2.3507 | 38.26 | 2 | 219.4 | 5.5 | 5.8 | 0.1 |
| 1 −2 4 | 2.3331 | 38.56 | 2 | 417.4 | 19.6 | 139.2 | 34.5 |
| 3 −2 0 | 2.3329 | 38.56 | 2 | 413.5 | 19.3 | 138.8 | 34.3 |
| 1 −4 1 | 2.3261 | 38.68 | 2 | 106.7 | 1.3 | 89.1 | 14.0 |
| 3 2 3 | 2.3021 | 39.10 | 2 | 382.2 | 16.0 | 128.2 | 28.5 |
| 2 −3 2 | 2.2882 | 39.35 | 2 | 92.4 | 0.9 | 82.7 | 11.7 |
| 2 0 −4 | 2.2874 | 39.36 | 2 | 600.8 | 38.9 | 241.4 | 100.0 |
| 1 4 −2 | 2.2773 | 39.54 | 2 | 294.7 | 9.3 | 99.4 | 16.8 |
| 2 4 −1 | 2.2722 | 39.63 | 2 | 361.7 | 13.9 | 151.0 | 38.6 |
| −1 4 2 | 2.2708 | 39.66 | 2 | 294.0 | 9.2 | 97.8 | 16.2 |
| 0 4 3 | 2.2643 | 39.78 | 2 | 338.2 | 12.0 | 147.5 | 36.6 |
| −2 1 4 | 2.2333 | 40.35 | 2 | 134.0 | 1.8 | 49.6 | 4.0 |
| 3 −1 3 | 2.2119 | 40.76 | 2 | 206.2 | 4.2 | 26.8 | 1.2 |
| 1 0 −5 | 2.1745 | 41.49 | 2 | 166.0 | 2.6 | 53.7 | 4.5 |
| 4 0 1 | 2.0926 | 43.20 | 2 | 249.6 | 5.5 | 119.5 | 20.8 |
| 2 0 5 | 2.0891 | 43.27 | 2 | 227.6 | 4.5 | 116.7 | 19.8 |
| 3 4 0 | 2.0639 | 43.83 | 2 | 174.9 | 2.6 | 91.1 | 11.8 |
| 4 2 1 | 2.0593 | 43.93 | 2 | 165.9 | 2.3 | 93.3 | 12.3 |
| 1 4 4 | 2.0568 | 43.99 | 2 | 230.3 | 4.5 | 102.2 | 14.7 |
| 2 2 5 | 2.0535 | 44.06 | 2 | 160.6 | 2.2 | 92.6 | 12.0 |
| 3 2 −3 | 2.0530 | 44.07 | 2 | 181.8 | 2.8 | 52.7 | 3.9 |
| 3 −2 3 | 2.0161 | 44.93 | 2 | 34.8 | 0.1 | 75.3 | 7.7 |
| 1 2 −5 | 1.9730 | 45.96 | 2 | 45.0 | 0.2 | 65.4 | 5.6 |
| −3 2 3 | 1.9708 | 46.02 | 2 | 45.2 | 0.2 | 70.7 | 6.5 |
| 2 5 2 | 1.9607 | 46.27 | 2 | 172.5 | 2.2 | 65.2 | 5.5 |
| 2 −4 2 | 1.9453 | 46.65 | 2 | 340.5 | 8.5 | 133.4 | 22.6 |
| 4 3 1 | 1.9359 | 46.89 | 2 | 124.7 | 1.1 | 62.4 | 4.9 |
| 2 3 5 | 1.9301 | 47.04 | 2 | 52.6 | 0.2 | 58.4 | 4.3 |
| 3 4 3 | 1.9273 | 47.12 | 2 | 117.3 | 1.0 | 55.2 | 3.8 |
| 2 5 −1 | 1.9221 | 47.25 | 2 | 243.1 | 4.2 | 65.1 | 5.3 |
| 4 0 −2 | 1.9208 | 47.28 | 2 | 272.6 | 5.3 | 62.8 | 4.9 |
| 0 0 6 | 1.9172 | 47.38 | 2 | 305.9 | 6.6 | 76.3 | 7.2 |
| 0 5 3 | 1.9163 | 47.40 | 2 | 255.7 | 4.6 | 67.5 | 5.6 |
| −1 5 2 | 1.9036 | 47.74 | 2 | 237.6 | 3.9 | 64.0 | 5.0 |
| 3 3 −3 | 1.8976 | 47.90 | 2 | 243.6 | 4.1 | 26.8 | 0.9 |
| −1 3 5 | 1.8902 | 48.10 | 2 | 269.8 | 5.0 | 35.9 | 1.6 |
| 4 2 −2 | 1.8642 | 48.81 | 2 | 304.3 | 6.1 | 135.7 | 21.7 |
| 0 2 6 | 1.8573 | 49.01 | 2 | 272.8 | 4.9 | 132.2 | 20.5 |
| −4 1 2 | 1.8571 | 49.01 | 2 | 184.6 | 2.2 | 56.0 | 3.7 |
| 4 −2 1 | 1.8452 | 49.35 | 2 | 284.1 | 5.2 | 70.7 | 5.8 |
| 2 −2 5 | 1.8445 | 49.37 | 2 | 296.4 | 5.7 | 75.0 | 6.5 |
| 1 3 −5 | 1.8051 | 50.52 | 2 | 345.4 | 7.3 | 21.9 | 0.5 |
| −3 3 3 | 1.8018 | 50.62 | 2 | 337.0 | 6.9 | 23.5 | 0.6 |
| 4 4 1 | 1.7788 | 51.32 | 2 | 313.1 | 5.8 | 37.3 | 1.5 |
| 2 4 5 | 1.7735 | 51.49 | 2 | 311.4 | 5.7 | 34.5 | 1.3 |
| 0 5 −3 | 1.7714 | 51.55 | 2 | 322.9 | 6.1 | 23.8 | 0.6 |
| 1 6 1 | 1.7705 | 51.58 | 2 | 287.7 | 4.8 | 67.9 | 5.0 |
| −2 5 1 | 1.7682 | 51.65 | 2 | 335.2 | 6.6 | 24.6 | 0.7 |
| 4 2 4 | 1.7681 | 51.66 | 2 | 159.5 | 1.5 | 84.9 | 7.7 |
| 4 3 −2 | 1.7584 | 51.96 | 2 | 281.2 | 4.6 | 86.0 | 7.8 |
| 0 3 6 | 1.7511 | 52.19 | 2 | 300.3 | 5.1 | 92.3 | 9.0 |
| 0 6 0 | 1.7472 | 52.32 | 2 | 297.7 | 5.0 | 102.5 | 11.0 |
| 4 −1 4 | 1.6905 | 54.22 | 2 | 277.5 | 4.0 | 57.7 | 3.3 |
| 2 −5 2 | 1.6767 | 54.70 | 2 | 101.7 | 0.5 | 90.7 | 8.0 |
| 5 1 2 | 1.6694 | 54.96 | 2 | 297.8 | 4.5 | 70.2 | 4.8 |
| 3 1 6 | 1.6663 | 55.07 | 2 | 307.5 | 4.8 | 68.3 | 4.5 |
| 5 0 2 | 1.6463 | 55.80 | 2 | 170.1 | 1.4 | 89.3 | 7.5 |
| 3 0 6 | 1.6440 | 55.88 | 2 | 166.8 | 1.4 | 91.8 | 8.0 |
| 1 −6 1 | 1.6300 | 56.40 | 2 | 204.8 | 2.0 | 121.2 | 13.7 |
| 5 2 −1 | 1.6255 | 56.58 | 2 | 303.0 | 4.4 | 104.2 | 10.1 |
| 1 2 7 | 1.6198 | 56.79 | 2 | 270.3 | 3.4 | 98.7 | 9.0 |
| 3 −4 3 | 1.6140 | 57.02 | 2 | 261.1 | 3.2 | 133.6 | 16.3 |
| 5 3 −1 | 1.5629 | 59.06 | 2 | 35.4 | 0.1 | 77.9 | 5.3 |
| 1 3 7 | 1.5568 | 59.31 | 2 | 149.0 | 0.9 | 80.9 | 5.6 |
| 3 6 3 | 1.5384 | 60.10 | 2 | 267.4 | 3.0 | 68.5 | 4.0 |
| 1 7 1 | 1.5205 | 60.88 | 2 | 135.4 | 0.7 | 75.4 | 4.7 |
| 4 1 −5 | 1.4847 | 62.51 | 2 | 143.0 | 0.8 | 91.9 | 6.7 |
| 0 4 −6 | 1.4829 | 62.59 | 2 | 252.4 | 2.4 | 105.4 | 8.8 |
| −2 1 7 | 1.4821 | 62.63 | 2 | 156.5 | 0.9 | 94.0 | 7.0 |
| −4 4 2 | 1.4809 | 62.68 | 2 | 259.5 | 2.5 | 104.4 | 8.6 |
| 2 1 −7 | 1.4681 | 63.30 | 2 | 257.6 | 2.4 | 76.9 | 4.6 |
| 2 −6 2 | 1.4659 | 63.40 | 2 | 291.4 | 3.1 | 72.0 | 4.0 |
| 3 2 −6 | 1.4655 | 63.42 | 2 | 289.3 | 3.1 | 110.9 | 9.6 |
| −3 2 6 | 1.4629 | 63.54 | 2 | 330.8 | 4.0 | 120.3 | 11.3 |
| 4 6 1 | 1.4600 | 63.69 | 2 | 242.4 | 2.1 | 124.6 | 12.0 |
| 2 6 5 | 1.4563 | 63.87 | 2 | 224.5 | 1.8 | 123.0 | 11.7 |
| −5 3 1 | 1.4184 | 65.79 | 2 | 195.7 | 1.3 | 72.6 | 3.9 |
| 1 −7 1 | 1.4150 | 65.96 | 2 | 215.8 | 1.6 | 83.1 | 5.1 |
| 5 0 5 | 1.4104 | 66.21 | 2 | 202.7 | 1.4 | 109.7 | 8.8 |
| 3 7 0 | 1.4059 | 66.45 | 2 | 290.6 | 2.8 | 84.3 | 5.2 |
| 1 7 4 | 1.4025 | 66.63 | 2 | 283.2 | 2.7 | 79.4 | 4.6 |
| 6 2 0 | 1.4011 | 66.71 | 2 | 139.4 | 0.6 | 75.1 | 4.1 |
| 5 0 −4 | 1.4007 | 66.72 | 2 | 231.8 | 1.8 | 100.1 | 7.3 |
| 1 0 −8 | 1.3986 | 66.84 | 2 | 166.2 | 0.9 | 101.4 | 7.4 |
| 2 2 8 | 1.3967 | 66.94 | 2 | 118.0 | 0.5 | 75.8 | 4.1 |
| 4 3 −5 | 1.3920 | 67.20 | 2 | 202.6 | 1.3 | 113.4 | 9.2 |
| 2 6 −4 | 1.3907 | 67.27 | 2 | 238.4 | 1.8 | 97.9 | 6.9 |
| −2 3 7 | 1.3877 | 67.44 | 2 | 134.5 | 0.6 | 114.5 | 9.4 |
| −2 6 4 | 1.3863 | 67.51 | 2 | 251.2 | 2.0 | 100.7 | 7.2 |
| 5 2 −4 | 1.3787 | 67.94 | 2 | 174.6 | 1.0 | 131.9 | 12.3 |
| −1 2 8 | 1.3745 | 68.17 | 2 | 202.4 | 1.3 | 126.1 | 11.2 |
| 4 6 4 | 1.3677 | 68.56 | 2 | 147.4 | 0.7 | 105.7 | 7.8 |
| 4 −4 4 | 1.3561 | 69.22 | 2 | 245.1 | 1.8 | 119.4 | 9.8 |
| 6 0 3 | 1.3486 | 69.66 | 2 | 283.0 | 2.4 | 100.8 | 6.9 |
| 4 0 7 | 1.3470 | 69.76 | 2 | 276.1 | 2.3 | 103.5 | 7.3 |
| 5 4 5 | 1.3451 | 69.87 | 2 | 223.7 | 1.5 | 137.9 | 12.9 |

### Limits

As a test, six supercells were drawn from the harmonic phonons' own distribution of displacements, with zero-point motion. This is the rms force that the harmonic constants miss in them, as a share of the whole, at the first of 100, 300 and 600 K where it passes 40%. The test's supercell is smaller than the phonons', and has harmonic constants of its own. A large share need not shift an element's mean frequency much.

| T (K) | All atoms of ordering F3-880 | P | K | Tl | O | Rb |
| --- | --- | --- | --- | --- | --- | --- |
| 300 | 27% | 23% | 50% | 41% | 30% | 40% |

| T (K) | All atoms of ordering F3-243 | P | Tl | O | Rb | K |
| --- | --- | --- | --- | --- | --- | --- |
| 300 | 26% | 22% | 37% | 29% | 39% | 47% |
| 600 | 41% | 31% | 56% | 47% | 51% | 62% |

| T (K) | All atoms of ordering F3-1 | O | P | K | Rb | Tl |
| --- | --- | --- | --- | --- | --- | --- |
| 300 | 26% | 29% | 22% | 40% | 42% | 41% |

| T (K) | All atoms of ordering F3-1576 | P | K | Tl | O | Rb |
| --- | --- | --- | --- | --- | --- | --- |
| 300 | 26% | 22% | 42% | 37% | 29% | 36% |

Texture, absorption, anomalous scattering and diffuse scattering are left out. Each ordering is periodic, so lines that come only from its order would be weaker, broader or absent in a disordered sample. With the force constants interpolated between the supercell's own wave vectors, ordering F3-880 has imaginary modes down to 0.14i THz, which are left out of any sum that meets them. At q = (−1/14, 1/14, −1/14) in the conventional cell's reciprocal axes, interpolation gives 0.13i THz, and a supercell that holds that wave vector gives 0.20 THz. So that mode is an artefact of the interpolation. With the force constants interpolated between the supercell's own wave vectors, ordering F3-243 has imaginary modes down to 0.13i THz, which are left out of any sum that meets them. At q = (−1/13, 1/13, −1/13) in the conventional cell's reciprocal axes, interpolation gives 0.13i THz, and a supercell that holds that wave vector gives 0.21 THz. So that mode is an artefact of the interpolation. For K in ordering F3-880 50% of the rms force isn't harmonic at 300 K, so that element's motion is rough from there. In ordering F3-243 41% of the rms force at 600 K isn't harmonic, so its values at that temperature and above are rough. For K in ordering F3-243 47% of the rms force isn't harmonic at 300 K, so that element's motion is rough from there. For Rb in ordering F3-1 42% of the rms force isn't harmonic at 300 K, so that element's motion is rough from there. For K in ordering F3-1576 42% of the rms force isn't harmonic at 300 K, so that element's motion is rough from there. No separate long-range electric term is added to the phonons, so the splitting of longitudinal from transverse optical modes is missing at Γ and rough near it.

## Local structure and the atoms' vibrations of polymorph F3

The phonons here are calculated in the learned interatomic potential that was used for the structure search.

Total scattering and X-ray absorption fine structure see distances between atoms, blurred by vibration. Neighbours tend to move together, so the blur is less than their separate motions would give. For two atoms joined by the unit vector d, the mean square relative displacement is σ² = d·U₁·d + d·U₂·d − 2⟨(d·u₁)(d·u₂)⟩, where U is an atom's own mean square displacement and the last term is summed over all the phonons with their phases.

Polymorph F3 is an ensemble of orderings. This covers ordering F3-880 (P1, 60 atoms), ordering F3-243 (P1, 60 atoms), ordering F3-1 (P1, 60 atoms) and ordering F3-1576 (P1, 60 atoms), which stand for 50%, 35%, 8% and 7% of its weight at 300 K, each for itself and for any uncalculated orderings that are assigned to it.

### Ordering F3-880

The phonons are the learned potential's, from a supercell of 2520 atoms and a mesh of 8×6×6 wave vectors. Distances are those of its static structure, with no thermal expansion.

#### Near contacts

Each row is a set of contacts that symmetry makes equal, in the first shell of its two elements. Two elements are listed if their shortest distance is within 1.25 times the larger of their nearest-neighbour distances. A shell ends at the widest gap in their distances that begins within 1.35 times the shortest. σ² is in Å². The last column is the share of the two atoms' separate motion at 300 K that their moving together removes.

| Pair | Length (Å) | In the primitive cell | σ² at 20 K | σ² at 100 K | σ² at 200 K | σ² at 300 K | σ² at 450 K | σ² at 600 K | Correlation |
| --- | --- | --- | --- | --- | --- | --- | --- | --- | --- |
| P–O | 1.478 | 1 | 0.0013 | 0.0013 | 0.0013 | 0.0013 | 0.0014 | 0.0015 | 95% |
| P–O | 1.479 | 1 | 0.0013 | 0.0013 | 0.0013 | 0.0013 | 0.0014 | 0.0015 | 96% |
| P–O | 1.480 | 1 | 0.0013 | 0.0013 | 0.0013 | 0.0013 | 0.0014 | 0.0015 | 95% |
| P–O | 1.480 | 1 | 0.0013 | 0.0013 | 0.0013 | 0.0013 | 0.0014 | 0.0015 | 96% |
| P–O | 1.480 | 1 | 0.0013 | 0.0013 | 0.0013 | 0.0013 | 0.0014 | 0.0015 | 96% |
| P–O | 1.481 | 1 | 0.0013 | 0.0013 | 0.0013 | 0.0013 | 0.0014 | 0.0015 | 95% |
| P–O | 1.481 | 1 | 0.0013 | 0.0013 | 0.0013 | 0.0013 | 0.0014 | 0.0015 | 95% |
| P–O | 1.481 | 1 | 0.0013 | 0.0013 | 0.0013 | 0.0013 | 0.0014 | 0.0015 | 95% |
| P–O | 1.481 | 1 | 0.0013 | 0.0013 | 0.0013 | 0.0013 | 0.0014 | 0.0015 | 96% |
| P–O | 1.481 | 1 | 0.0013 | 0.0013 | 0.0013 | 0.0013 | 0.0014 | 0.0015 | 96% |
| P–O | 1.481 | 1 | 0.0013 | 0.0013 | 0.0013 | 0.0014 | 0.0014 | 0.0015 | 95% |
| P–O | 1.483 | 1 | 0.0013 | 0.0013 | 0.0013 | 0.0014 | 0.0014 | 0.0015 | 96% |
| P–O | 1.483 | 1 | 0.0013 | 0.0013 | 0.0013 | 0.0013 | 0.0014 | 0.0015 | 95% |
| P–O | 1.483 | 1 | 0.0013 | 0.0013 | 0.0013 | 0.0014 | 0.0014 | 0.0015 | 95% |
| P–O | 1.483 | 1 | 0.0013 | 0.0013 | 0.0013 | 0.0014 | 0.0014 | 0.0015 | 95% |
| P–O | 1.484 | 1 | 0.0013 | 0.0013 | 0.0013 | 0.0014 | 0.0014 | 0.0015 | 96% |
| P–O | 1.484 | 1 | 0.0013 | 0.0013 | 0.0013 | 0.0014 | 0.0014 | 0.0015 | 95% |
| P–O | 1.484 | 1 | 0.0013 | 0.0013 | 0.0014 | 0.0014 | 0.0014 | 0.0015 | 95% |
| P–O | 1.484 | 1 | 0.0013 | 0.0013 | 0.0014 | 0.0014 | 0.0014 | 0.0015 | 96% |
| P–O | 1.484 | 1 | 0.0014 | 0.0014 | 0.0014 | 0.0014 | 0.0014 | 0.0016 | 95% |
| P–O | 1.484 | 1 | 0.0013 | 0.0013 | 0.0013 | 0.0014 | 0.0014 | 0.0015 | 96% |
| P–O | 1.485 | 1 | 0.0013 | 0.0014 | 0.0014 | 0.0014 | 0.0014 | 0.0015 | 95% |
| P–O | 1.485 | 1 | 0.0013 | 0.0013 | 0.0014 | 0.0014 | 0.0014 | 0.0015 | 95% |
| P–O | 1.487 | 1 | 0.0014 | 0.0014 | 0.0014 | 0.0014 | 0.0014 | 0.0016 | 95% |
| P–O | 1.601 | 1 | 0.0018 | 0.0018 | 0.0018 | 0.0019 | 0.0022 | 0.0025 | 90% |
| P–O | 1.602 | 1 | 0.0018 | 0.0018 | 0.0018 | 0.0019 | 0.0022 | 0.0025 | 90% |
| P–O | 1.606 | 1 | 0.0018 | 0.0018 | 0.0019 | 0.0020 | 0.0022 | 0.0025 | 90% |
| P–O | 1.606 | 1 | 0.0018 | 0.0018 | 0.0019 | 0.0020 | 0.0022 | 0.0025 | 90% |
| P–O | 1.607 | 1 | 0.0018 | 0.0018 | 0.0019 | 0.0020 | 0.0022 | 0.0026 | 93% |
| P–O | 1.607 | 1 | 0.0018 | 0.0018 | 0.0019 | 0.0020 | 0.0022 | 0.0025 | 91% |
| P–O | 1.607 | 1 | 0.0018 | 0.0018 | 0.0019 | 0.0020 | 0.0022 | 0.0025 | 91% |
| P–O | 1.608 | 1 | 0.0018 | 0.0018 | 0.0019 | 0.0020 | 0.0022 | 0.0025 | 93% |
| P–O | 1.609 | 1 | 0.0018 | 0.0018 | 0.0019 | 0.0020 | 0.0022 | 0.0025 | 90% |
| P–O | 1.609 | 1 | 0.0018 | 0.0018 | 0.0019 | 0.0020 | 0.0022 | 0.0026 | 90% |
| P–O | 1.610 | 1 | 0.0018 | 0.0018 | 0.0019 | 0.0020 | 0.0022 | 0.0026 | 90% |
| P–O | 1.610 | 1 | 0.0018 | 0.0019 | 0.0019 | 0.0020 | 0.0022 | 0.0026 | 93% |
| P–O | 1.611 | 1 | 0.0018 | 0.0018 | 0.0019 | 0.0020 | 0.0022 | 0.0026 | 90% |
| P–O | 1.612 | 1 | 0.0018 | 0.0018 | 0.0019 | 0.0020 | 0.0022 | 0.0026 | 90% |
| P–O | 1.612 | 1 | 0.0018 | 0.0019 | 0.0019 | 0.0020 | 0.0022 | 0.0026 | 93% |
| P–O | 1.612 | 1 | 0.0019 | 0.0019 | 0.0019 | 0.0020 | 0.0023 | 0.0026 | 92% |
| P–O | 1.612 | 1 | 0.0018 | 0.0019 | 0.0019 | 0.0020 | 0.0022 | 0.0026 | 92% |
| P–O | 1.613 | 1 | 0.0018 | 0.0018 | 0.0019 | 0.0020 | 0.0022 | 0.0026 | 90% |
| P–O | 1.615 | 1 | 0.0019 | 0.0019 | 0.0019 | 0.0020 | 0.0023 | 0.0026 | 93% |
| P–O | 1.615 | 1 | 0.0019 | 0.0019 | 0.0019 | 0.0020 | 0.0023 | 0.0026 | 92% |
| P–O | 1.615 | 1 | 0.0019 | 0.0019 | 0.0019 | 0.0020 | 0.0023 | 0.0027 | 93% |
| P–O | 1.617 | 1 | 0.0019 | 0.0019 | 0.0019 | 0.0020 | 0.0023 | 0.0027 | 93% |
| P–O | 1.619 | 1 | 0.0019 | 0.0019 | 0.0019 | 0.0020 | 0.0023 | 0.0027 | 92% |
| P–O | 1.620 | 1 | 0.0019 | 0.0019 | 0.0019 | 0.0020 | 0.0023 | 0.0027 | 93% |
| K–O | 2.706 | 1 | 0.0062 | 0.0083 | 0.0131 | 0.0185 | 0.0270 | 0.0355 | 50% |
| K–O | 2.707 | 1 | 0.0063 | 0.0085 | 0.0136 | 0.0192 | 0.0280 | 0.0369 | 48% |
| K–O | 2.727 | 1 | 0.0065 | 0.0088 | 0.0141 | 0.0200 | 0.0291 | 0.0384 | 47% |
| K–O | 2.729 | 1 | 0.0067 | 0.0090 | 0.0144 | 0.0204 | 0.0297 | 0.0392 | 52% |
| K–O | 2.745 | 1 | 0.0065 | 0.0087 | 0.0139 | 0.0196 | 0.0285 | 0.0376 | 47% |
| K–O | 2.761 | 1 | 0.0075 | 0.0099 | 0.0157 | 0.0222 | 0.0324 | 0.0427 | 52% |
| K–O | 2.778 | 1 | 0.0070 | 0.0093 | 0.0147 | 0.0209 | 0.0304 | 0.0401 | 43% |
| K–O | 2.781 | 1 | 0.0069 | 0.0096 | 0.0155 | 0.0221 | 0.0322 | 0.0426 | 39% |
| K–O | 2.795 | 1 | 0.0075 | 0.0108 | 0.0179 | 0.0256 | 0.0375 | 0.0496 | 41% |
| K–O | 2.795 | 1 | 0.0079 | 0.0106 | 0.0171 | 0.0242 | 0.0354 | 0.0468 | 50% |
| K–O | 2.796 | 1 | 0.0075 | 0.0107 | 0.0176 | 0.0251 | 0.0368 | 0.0487 | 39% |
| K–O | 2.804 | 1 | 0.0080 | 0.0109 | 0.0177 | 0.0252 | 0.0368 | 0.0487 | 47% |
| K–O | 2.812 | 1 | 0.0074 | 0.0101 | 0.0163 | 0.0233 | 0.0340 | 0.0449 | 38% |
| K–O | 2.818 | 1 | 0.0080 | 0.0111 | 0.0181 | 0.0258 | 0.0378 | 0.0499 | 45% |
| K–O | 2.828 | 1 | 0.0062 | 0.0081 | 0.0127 | 0.0178 | 0.0258 | 0.0340 | 43% |
| K–O | 2.829 | 1 | 0.0081 | 0.0113 | 0.0184 | 0.0263 | 0.0385 | 0.0509 | 42% |
| K–O | 2.845 | 1 | 0.0082 | 0.0122 | 0.0205 | 0.0295 | 0.0434 | 0.0574 | 34% |
| K–O | 2.871 | 1 | 0.0063 | 0.0085 | 0.0135 | 0.0191 | 0.0278 | 0.0366 | 41% |
| K–O | 2.880 | 1 | 0.0085 | 0.0122 | 0.0202 | 0.0290 | 0.0426 | 0.0564 | 35% |
| K–O | 2.888 | 1 | 0.0065 | 0.0089 | 0.0142 | 0.0201 | 0.0293 | 0.0386 | 39% |
| K–O | 2.910 | 1 | 0.0089 | 0.0132 | 0.0221 | 0.0318 | 0.0467 | 0.0619 | 30% |
| K–O | 2.931 | 1 | 0.0091 | 0.0137 | 0.0231 | 0.0332 | 0.0489 | 0.0648 | 26% |
| K–O | 2.971 | 1 | 0.0098 | 0.0154 | 0.0265 | 0.0384 | 0.0566 | 0.0751 | 19% |
| K–O | 3.031 | 1 | 0.0118 | 0.0224 | 0.0405 | 0.0595 | 0.0883 | 0.1173 | 7% |
| K–O | 3.060 | 1 | 0.0122 | 0.0223 | 0.0401 | 0.0588 | 0.0872 | 0.1158 | 8% |
| K–O | 3.066 | 1 | 0.0123 | 0.0227 | 0.0410 | 0.0602 | 0.0893 | 0.1186 | 9% |
| K–O | 3.078 | 1 | 0.0080 | 0.0131 | 0.0226 | 0.0327 | 0.0482 | 0.0639 | 26% |
| K–O | 3.080 | 1 | 0.0080 | 0.0131 | 0.0227 | 0.0329 | 0.0484 | 0.0641 | 25% |
| K–O | 3.089 | 1 | 0.0126 | 0.0236 | 0.0427 | 0.0627 | 0.0931 | 0.1237 | 4% |
| K–O | 3.129 | 1 | 0.0079 | 0.0129 | 0.0222 | 0.0320 | 0.0472 | 0.0624 | 25% |
| K–O | 3.169 | 1 | 0.0122 | 0.0241 | 0.0440 | 0.0647 | 0.0961 | 0.1276 | −4% |
| Rb–O | 2.809 | 1 | 0.0053 | 0.0071 | 0.0112 | 0.0158 | 0.0229 | 0.0302 | 62% |
| Rb–O | 2.811 | 1 | 0.0049 | 0.0066 | 0.0103 | 0.0145 | 0.0211 | 0.0277 | 55% |
| Rb–O | 2.818 | 1 | 0.0053 | 0.0072 | 0.0116 | 0.0164 | 0.0238 | 0.0314 | 58% |
| Rb–O | 2.820 | 1 | 0.0054 | 0.0071 | 0.0112 | 0.0158 | 0.0229 | 0.0302 | 56% |
| Rb–O | 2.824 | 1 | 0.0053 | 0.0074 | 0.0118 | 0.0168 | 0.0244 | 0.0322 | 53% |
| Rb–O | 2.845 | 1 | 0.0052 | 0.0072 | 0.0115 | 0.0162 | 0.0236 | 0.0311 | 50% |
| Rb–O | 2.849 | 1 | 0.0056 | 0.0075 | 0.0118 | 0.0167 | 0.0243 | 0.0320 | 53% |
| Rb–O | 2.855 | 1 | 0.0058 | 0.0077 | 0.0123 | 0.0174 | 0.0254 | 0.0335 | 51% |
| Rb–O | 2.857 | 1 | 0.0056 | 0.0077 | 0.0123 | 0.0175 | 0.0255 | 0.0336 | 48% |
| Rb–O | 2.862 | 1 | 0.0058 | 0.0080 | 0.0129 | 0.0183 | 0.0268 | 0.0353 | 48% |
| Rb–O | 2.867 | 1 | 0.0058 | 0.0081 | 0.0132 | 0.0188 | 0.0274 | 0.0362 | 48% |
| Rb–O | 2.870 | 1 | 0.0058 | 0.0083 | 0.0135 | 0.0193 | 0.0282 | 0.0372 | 54% |
| Rb–O | 2.872 | 1 | 0.0063 | 0.0084 | 0.0133 | 0.0189 | 0.0275 | 0.0363 | 55% |
| Rb–O | 2.884 | 1 | 0.0056 | 0.0079 | 0.0127 | 0.0181 | 0.0264 | 0.0349 | 47% |
| Rb–O | 2.886 | 1 | 0.0055 | 0.0081 | 0.0134 | 0.0191 | 0.0280 | 0.0370 | 45% |
| Rb–O | 2.895 | 1 | 0.0048 | 0.0065 | 0.0103 | 0.0144 | 0.0209 | 0.0275 | 51% |
| Rb–O | 2.903 | 1 | 0.0057 | 0.0083 | 0.0137 | 0.0196 | 0.0286 | 0.0378 | 43% |
| Rb–O | 2.915 | 1 | 0.0058 | 0.0087 | 0.0144 | 0.0206 | 0.0302 | 0.0399 | 40% |
| Rb–O | 2.922 | 1 | 0.0063 | 0.0093 | 0.0155 | 0.0222 | 0.0325 | 0.0430 | 44% |
| Rb–O | 2.935 | 1 | 0.0066 | 0.0094 | 0.0154 | 0.0221 | 0.0323 | 0.0427 | 47% |
| Rb–O | 3.001 | 1 | 0.0072 | 0.0108 | 0.0181 | 0.0260 | 0.0382 | 0.0505 | 35% |
| Rb–O | 3.024 | 1 | 0.0085 | 0.0147 | 0.0261 | 0.0381 | 0.0564 | 0.0748 | 32% |
| Rb–O | 3.068 | 1 | 0.0088 | 0.0162 | 0.0290 | 0.0425 | 0.0630 | 0.0836 | 23% |
| Rb–O | 3.071 | 1 | 0.0057 | 0.0094 | 0.0161 | 0.0232 | 0.0340 | 0.0450 | 37% |
| Rb–O | 3.100 | 1 | 0.0095 | 0.0184 | 0.0336 | 0.0493 | 0.0732 | 0.0972 | 16% |
| Rb–O | 3.117 | 1 | 0.0088 | 0.0151 | 0.0266 | 0.0388 | 0.0574 | 0.0761 | 24% |
| Rb–O | 3.147 | 1 | 0.0087 | 0.0159 | 0.0284 | 0.0415 | 0.0614 | 0.0815 | 15% |
| Rb–O | 3.176 | 1 | 0.0100 | 0.0196 | 0.0358 | 0.0526 | 0.0781 | 0.1038 | 9% |
| Rb–O | 3.176 | 1 | 0.0099 | 0.0196 | 0.0358 | 0.0525 | 0.0780 | 0.1037 | 10% |
| Tl–O | 2.711 | 1 | 0.0050 | 0.0083 | 0.0140 | 0.0202 | 0.0296 | 0.0392 | 49% |
| Tl–O | 2.725 | 1 | 0.0052 | 0.0088 | 0.0151 | 0.0218 | 0.0321 | 0.0424 | 50% |
| Tl–O | 2.763 | 1 | 0.0063 | 0.0095 | 0.0160 | 0.0229 | 0.0337 | 0.0446 | 50% |
| Tl–O | 2.769 | 1 | 0.0054 | 0.0096 | 0.0166 | 0.0241 | 0.0354 | 0.0469 | 43% |
| Tl–O | 2.771 | 1 | 0.0055 | 0.0097 | 0.0169 | 0.0244 | 0.0360 | 0.0477 | 45% |
| Tl–O | 2.840 | 1 | 0.0055 | 0.0097 | 0.0168 | 0.0243 | 0.0359 | 0.0475 | 39% |
| Tl–O | 2.842 | 1 | 0.0058 | 0.0099 | 0.0170 | 0.0246 | 0.0362 | 0.0480 | 40% |
| Tl–O | 2.854 | 1 | 0.0056 | 0.0098 | 0.0170 | 0.0246 | 0.0362 | 0.0480 | 37% |
| Tl–O | 2.857 | 1 | 0.0065 | 0.0117 | 0.0204 | 0.0297 | 0.0438 | 0.0581 | 35% |
| Tl–O | 2.868 | 1 | 0.0063 | 0.0118 | 0.0208 | 0.0303 | 0.0448 | 0.0594 | 31% |
| Tl–O | 2.872 | 1 | 0.0061 | 0.0106 | 0.0183 | 0.0266 | 0.0392 | 0.0520 | 33% |
| Tl–O | 2.874 | 1 | 0.0064 | 0.0114 | 0.0200 | 0.0290 | 0.0428 | 0.0568 | 32% |
| Tl–O | 2.882 | 1 | 0.0065 | 0.0122 | 0.0216 | 0.0315 | 0.0465 | 0.0617 | 31% |
| Tl–O | 2.896 | 1 | 0.0078 | 0.0138 | 0.0245 | 0.0357 | 0.0528 | 0.0701 | 32% |
| Tl–O | 2.932 | 1 | 0.0082 | 0.0153 | 0.0274 | 0.0400 | 0.0593 | 0.0787 | 31% |
| Tl–O | 2.938 | 1 | 0.0063 | 0.0120 | 0.0214 | 0.0313 | 0.0463 | 0.0613 | 30% |
| Tl–O | 2.959 | 1 | 0.0074 | 0.0138 | 0.0246 | 0.0359 | 0.0532 | 0.0706 | 27% |
| Tl–O | 2.974 | 1 | 0.0050 | 0.0076 | 0.0127 | 0.0181 | 0.0265 | 0.0350 | 49% |
| Tl–O | 2.987 | 1 | 0.0048 | 0.0078 | 0.0131 | 0.0188 | 0.0275 | 0.0363 | 46% |
| Tl–O | 2.994 | 1 | 0.0074 | 0.0140 | 0.0249 | 0.0363 | 0.0537 | 0.0713 | 23% |
| Tl–O | 2.998 | 1 | 0.0068 | 0.0143 | 0.0260 | 0.0380 | 0.0564 | 0.0749 | 14% |
| Tl–O | 3.058 | 1 | 0.0049 | 0.0092 | 0.0160 | 0.0231 | 0.0340 | 0.0449 | 40% |
| Tl–O | 3.065 | 1 | 0.0082 | 0.0160 | 0.0289 | 0.0424 | 0.0628 | 0.0834 | 20% |
| Tl–O | 3.072 | 1 | 0.0090 | 0.0182 | 0.0331 | 0.0486 | 0.0722 | 0.0960 | 22% |
| Tl–O | 3.086 | 1 | 0.0078 | 0.0147 | 0.0262 | 0.0383 | 0.0568 | 0.0753 | 21% |
| Tl–O | 3.089 | 1 | 0.0091 | 0.0194 | 0.0358 | 0.0528 | 0.0785 | 0.1043 | 19% |
| Tl–O | 3.095 | 1 | 0.0097 | 0.0216 | 0.0401 | 0.0592 | 0.0882 | 0.1172 | 15% |
| Tl–O | 3.115 | 1 | 0.0052 | 0.0096 | 0.0168 | 0.0243 | 0.0359 | 0.0475 | 40% |
| Tl–O | 3.204 | 1 | 0.0097 | 0.0219 | 0.0407 | 0.0600 | 0.0893 | 0.1188 | 4% |
| Tl–O | 3.301 | 1 | 0.0099 | 0.0226 | 0.0421 | 0.0621 | 0.0925 | 0.1230 | −2% |
| K–P | 3.348 | 1 | 0.0051 | 0.0077 | 0.0129 | 0.0186 | 0.0273 | 0.0361 | 48% |
| K–P | 3.369 | 1 | 0.0052 | 0.0078 | 0.0132 | 0.0190 | 0.0280 | 0.0370 | 46% |
| K–P | 3.394 | 1 | 0.0053 | 0.0083 | 0.0142 | 0.0205 | 0.0302 | 0.0399 | 44% |
| K–P | 3.558 | 1 | 0.0051 | 0.0077 | 0.0129 | 0.0186 | 0.0273 | 0.0361 | 38% |
| K–P | 3.561 | 1 | 0.0051 | 0.0074 | 0.0124 | 0.0178 | 0.0261 | 0.0345 | 43% |
| K–P | 3.575 | 1 | 0.0051 | 0.0074 | 0.0124 | 0.0178 | 0.0262 | 0.0346 | 42% |
| K–P | 3.605 | 1 | 0.0056 | 0.0086 | 0.0147 | 0.0212 | 0.0312 | 0.0413 | 47% |
| K–P | 3.628 | 1 | 0.0059 | 0.0093 | 0.0162 | 0.0234 | 0.0346 | 0.0458 | 40% |
| K–P | 3.634 | 1 | 0.0056 | 0.0087 | 0.0150 | 0.0217 | 0.0319 | 0.0423 | 44% |
| K–P | 3.835 | 1 | 0.0052 | 0.0076 | 0.0128 | 0.0185 | 0.0271 | 0.0359 | 44% |
| K–P | 3.841 | 1 | 0.0055 | 0.0087 | 0.0151 | 0.0218 | 0.0321 | 0.0425 | 35% |
| K–P | 3.849 | 1 | 0.0057 | 0.0093 | 0.0161 | 0.0234 | 0.0346 | 0.0458 | 40% |
| K–P | 3.869 | 1 | 0.0053 | 0.0080 | 0.0136 | 0.0195 | 0.0288 | 0.0381 | 38% |
| K–P | 3.872 | 1 | 0.0054 | 0.0081 | 0.0137 | 0.0198 | 0.0292 | 0.0386 | 40% |
| K–P | 3.888 | 1 | 0.0053 | 0.0080 | 0.0135 | 0.0195 | 0.0286 | 0.0379 | 41% |
| K–P | 3.920 | 1 | 0.0067 | 0.0123 | 0.0221 | 0.0323 | 0.0479 | 0.0636 | 17% |
| K–P | 3.924 | 1 | 0.0051 | 0.0075 | 0.0126 | 0.0180 | 0.0265 | 0.0350 | 46% |
| K–P | 3.924 | 1 | 0.0053 | 0.0083 | 0.0141 | 0.0203 | 0.0299 | 0.0396 | 33% |
| K–P | 3.931 | 1 | 0.0052 | 0.0078 | 0.0131 | 0.0189 | 0.0277 | 0.0367 | 45% |
| K–P | 3.935 | 1 | 0.0053 | 0.0080 | 0.0136 | 0.0197 | 0.0289 | 0.0383 | 44% |
| K–P | 3.945 | 1 | 0.0052 | 0.0077 | 0.0129 | 0.0186 | 0.0273 | 0.0361 | 47% |
| K–P | 3.950 | 1 | 0.0053 | 0.0079 | 0.0134 | 0.0193 | 0.0284 | 0.0376 | 41% |
| K–P | 3.990 | 1 | 0.0068 | 0.0132 | 0.0239 | 0.0350 | 0.0520 | 0.0690 | 11% |
| K–P | 4.028 | 1 | 0.0054 | 0.0086 | 0.0148 | 0.0214 | 0.0315 | 0.0417 | 33% |
| K–P | 4.056 | 1 | 0.0055 | 0.0088 | 0.0151 | 0.0219 | 0.0322 | 0.0427 | 32% |
| K–P | 4.355 | 1 | 0.0069 | 0.0127 | 0.0228 | 0.0334 | 0.0495 | 0.0657 | 22% |
| K–P | 4.368 | 1 | 0.0068 | 0.0125 | 0.0224 | 0.0328 | 0.0486 | 0.0645 | 22% |
| K–P | 4.421 | 1 | 0.0068 | 0.0122 | 0.0218 | 0.0319 | 0.0473 | 0.0628 | 23% |
| Rb–P | 3.427 | 1 | 0.0036 | 0.0058 | 0.0099 | 0.0142 | 0.0209 | 0.0277 | 56% |
| Rb–P | 3.615 | 1 | 0.0036 | 0.0055 | 0.0093 | 0.0134 | 0.0197 | 0.0261 | 52% |
| Rb–P | 3.655 | 1 | 0.0039 | 0.0064 | 0.0112 | 0.0162 | 0.0239 | 0.0317 | 53% |
| Rb–P | 3.802 | 1 | 0.0040 | 0.0065 | 0.0112 | 0.0163 | 0.0240 | 0.0318 | 48% |
| Rb–P | 3.805 | 1 | 0.0039 | 0.0063 | 0.0109 | 0.0157 | 0.0232 | 0.0307 | 49% |
| Rb–P | 3.823 | 1 | 0.0043 | 0.0080 | 0.0143 | 0.0209 | 0.0309 | 0.0410 | 43% |
| Rb–P | 3.846 | 1 | 0.0038 | 0.0061 | 0.0104 | 0.0151 | 0.0222 | 0.0294 | 51% |
| Rb–P | 3.873 | 1 | 0.0047 | 0.0093 | 0.0169 | 0.0248 | 0.0368 | 0.0488 | 33% |
| Rb–P | 3.887 | 1 | 0.0040 | 0.0069 | 0.0120 | 0.0175 | 0.0258 | 0.0342 | 42% |
| Rb–P | 3.892 | 1 | 0.0042 | 0.0078 | 0.0140 | 0.0204 | 0.0302 | 0.0400 | 42% |
| Rb–P | 3.907 | 1 | 0.0039 | 0.0065 | 0.0113 | 0.0164 | 0.0241 | 0.0320 | 45% |
| Rb–P | 3.918 | 1 | 0.0039 | 0.0065 | 0.0113 | 0.0164 | 0.0242 | 0.0320 | 45% |
| Rb–P | 3.925 | 1 | 0.0046 | 0.0086 | 0.0155 | 0.0227 | 0.0336 | 0.0446 | 36% |
| Rb–P | 3.927 | 1 | 0.0040 | 0.0067 | 0.0117 | 0.0170 | 0.0251 | 0.0333 | 46% |
| Rb–P | 3.929 | 1 | 0.0047 | 0.0093 | 0.0168 | 0.0247 | 0.0366 | 0.0486 | 26% |
| Rb–P | 3.933 | 1 | 0.0049 | 0.0098 | 0.0178 | 0.0262 | 0.0389 | 0.0517 | 23% |
| Rb–P | 3.942 | 1 | 0.0038 | 0.0060 | 0.0103 | 0.0149 | 0.0220 | 0.0291 | 49% |
| Rb–P | 3.945 | 1 | 0.0039 | 0.0066 | 0.0114 | 0.0166 | 0.0245 | 0.0324 | 49% |
| Rb–P | 3.965 | 1 | 0.0040 | 0.0066 | 0.0116 | 0.0168 | 0.0248 | 0.0328 | 45% |
| Rb–P | 3.970 | 1 | 0.0048 | 0.0095 | 0.0173 | 0.0254 | 0.0377 | 0.0500 | 30% |
| Rb–P | 3.971 | 1 | 0.0049 | 0.0101 | 0.0185 | 0.0272 | 0.0404 | 0.0536 | 22% |
| Rb–P | 3.976 | 1 | 0.0038 | 0.0062 | 0.0106 | 0.0154 | 0.0226 | 0.0300 | 47% |
| Rb–P | 3.989 | 1 | 0.0041 | 0.0072 | 0.0127 | 0.0185 | 0.0273 | 0.0362 | 36% |
| Rb–P | 4.007 | 1 | 0.0040 | 0.0068 | 0.0118 | 0.0172 | 0.0254 | 0.0336 | 43% |
| Rb–P | 4.016 | 1 | 0.0051 | 0.0105 | 0.0193 | 0.0284 | 0.0422 | 0.0560 | 24% |
| Rb–P | 4.032 | 1 | 0.0041 | 0.0071 | 0.0126 | 0.0183 | 0.0270 | 0.0358 | 40% |
| Rb–P | 4.058 | 1 | 0.0040 | 0.0068 | 0.0120 | 0.0174 | 0.0257 | 0.0340 | 46% |
| Rb–P | 4.308 | 1 | 0.0048 | 0.0095 | 0.0172 | 0.0252 | 0.0373 | 0.0496 | 30% |
| Tl–P | 3.354 | 1 | 0.0030 | 0.0054 | 0.0095 | 0.0138 | 0.0204 | 0.0270 | 59% |
| Tl–P | 3.355 | 1 | 0.0030 | 0.0056 | 0.0100 | 0.0145 | 0.0214 | 0.0283 | 58% |
| Tl–P | 3.678 | 1 | 0.0037 | 0.0081 | 0.0149 | 0.0218 | 0.0324 | 0.0430 | 40% |
| Tl–P | 3.686 | 1 | 0.0035 | 0.0070 | 0.0127 | 0.0185 | 0.0275 | 0.0364 | 42% |
| Tl–P | 3.694 | 1 | 0.0037 | 0.0077 | 0.0141 | 0.0208 | 0.0308 | 0.0409 | 40% |
| Tl–P | 3.703 | 1 | 0.0037 | 0.0080 | 0.0146 | 0.0215 | 0.0318 | 0.0423 | 44% |
| Tl–P | 3.793 | 1 | 0.0039 | 0.0085 | 0.0157 | 0.0231 | 0.0343 | 0.0456 | 39% |
| Tl–P | 3.818 | 1 | 0.0037 | 0.0085 | 0.0158 | 0.0232 | 0.0344 | 0.0457 | 39% |
| Tl–P | 3.830 | 1 | 0.0042 | 0.0103 | 0.0193 | 0.0286 | 0.0425 | 0.0565 | 31% |
| Tl–P | 3.848 | 1 | 0.0038 | 0.0083 | 0.0152 | 0.0223 | 0.0331 | 0.0440 | 38% |
| Tl–P | 3.851 | 1 | 0.0037 | 0.0077 | 0.0141 | 0.0206 | 0.0306 | 0.0406 | 43% |
| Tl–P | 3.863 | 1 | 0.0034 | 0.0070 | 0.0126 | 0.0185 | 0.0274 | 0.0364 | 48% |
| Tl–P | 3.875 | 1 | 0.0038 | 0.0081 | 0.0148 | 0.0218 | 0.0323 | 0.0429 | 36% |
| Tl–P | 3.883 | 1 | 0.0038 | 0.0084 | 0.0155 | 0.0228 | 0.0338 | 0.0449 | 32% |
| Tl–P | 3.902 | 1 | 0.0039 | 0.0086 | 0.0160 | 0.0235 | 0.0349 | 0.0464 | 31% |
| Tl–P | 3.917 | 1 | 0.0037 | 0.0081 | 0.0148 | 0.0218 | 0.0324 | 0.0430 | 41% |
| Tl–P | 3.932 | 1 | 0.0044 | 0.0110 | 0.0207 | 0.0306 | 0.0455 | 0.0605 | 25% |
| Tl–P | 3.934 | 1 | 0.0043 | 0.0104 | 0.0196 | 0.0289 | 0.0430 | 0.0572 | 27% |
| Tl–P | 3.958 | 1 | 0.0036 | 0.0077 | 0.0141 | 0.0207 | 0.0307 | 0.0408 | 38% |
| Tl–P | 3.964 | 1 | 0.0037 | 0.0081 | 0.0148 | 0.0218 | 0.0323 | 0.0429 | 39% |
| Tl–P | 3.964 | 1 | 0.0036 | 0.0077 | 0.0141 | 0.0206 | 0.0306 | 0.0406 | 35% |
| Tl–P | 3.982 | 1 | 0.0045 | 0.0114 | 0.0215 | 0.0318 | 0.0473 | 0.0629 | 18% |
| Tl–P | 3.985 | 1 | 0.0046 | 0.0114 | 0.0216 | 0.0319 | 0.0475 | 0.0632 | 16% |
| Tl–P | 4.051 | 1 | 0.0040 | 0.0090 | 0.0167 | 0.0246 | 0.0365 | 0.0485 | 34% |
| Tl–P | 4.065 | 1 | 0.0036 | 0.0076 | 0.0138 | 0.0203 | 0.0301 | 0.0400 | 35% |
| Tl–P | 4.100 | 1 | 0.0043 | 0.0106 | 0.0199 | 0.0294 | 0.0438 | 0.0582 | 23% |
| Tl–P | 4.289 | 1 | 0.0039 | 0.0090 | 0.0166 | 0.0244 | 0.0363 | 0.0482 | 35% |
| Tl–P | 4.325 | 1 | 0.0041 | 0.0094 | 0.0174 | 0.0257 | 0.0382 | 0.0507 | 32% |

Where a shell is narrow, a measurement sees its thermal σ² and the static variance of its lengths added together. By kind, and split at any gap of over 0.2 Å, these are:

| Pair | Contacts in the primitive cell | Mean length (Å) | Static variance (Å²) | Thermal σ² at 20 K (Å²) | At 300 K | Range of lengths (Å) | Range of σ² at 300 K |
| --- | --- | --- | --- | --- | --- | --- | --- |
| P–O | 48 | 1.546 | 0.0041 | 0.0016 | 0.0017 | 1.478 to 1.620 | 0.0013 to 0.0020 |
| K–O | 31 | 2.884 | 0.0184 | 0.0083 | 0.0310 | 2.706 to 3.169 | 0.0178 to 0.0647 |
| Rb–O | 29 | 2.937 | 0.0136 | 0.0065 | 0.0249 | 2.809 to 3.176 | 0.0144 to 0.0526 |
| Tl–O | 30 | 2.946 | 0.0198 | 0.0068 | 0.0333 | 2.711 to 3.301 | 0.0181 to 0.0621 |
| K–P from 3.35 Å | 9 | 3.519 | 0.0118 | 0.0053 | 0.0198 | 3.348 to 3.634 | 0.0178 to 0.0234 |
| K–P from 3.83 Å | 16 | 3.922 | 0.0038 | 0.0055 | 0.0217 | 3.835 to 4.056 | 0.0180 to 0.0350 |
| K–P from 4.36 Å | 3 | 4.381 | 0.0008 | 0.0068 | 0.0327 | 4.355 to 4.421 | 0.0319 to 0.0334 |
| Rb–P from 3.43 Å | 27 | 3.890 | 0.0183 | 0.0042 | 0.0190 | 3.427 to 4.058 | 0.0134 to 0.0284 |
| Rb–P from 4.31 Å | 1 | 4.308 | 0.0000 | 0.0048 | 0.0252 | 4.308 to 4.308 | 0.0252 to 0.0252 |
| Tl–P from 3.35 Å | 2 | 3.354 | 0.0000 | 0.0030 | 0.0141 | 3.354 to 3.355 | 0.0138 to 0.0145 |
| Tl–P from 3.68 Å | 26 | 3.919 | 0.0249 | 0.0039 | 0.0238 | 3.678 to 4.325 | 0.0185 to 0.0319 |

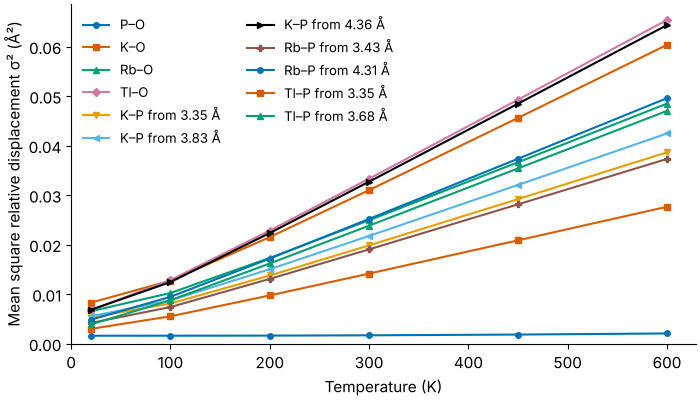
The mean σ² of each kind of near contact in ordering F3-880. A stiff bond has a small value that rises slowly.

#### Pair distribution

Every pair within 13.5 Å adds a Gaussian of variance σ² at its distance. With ρᵢⱼ(r) the pairs of two elements per Å and per atom, each counted from both of its atoms, ρ the atoms per Å³ and w an element's weight, G(r) = Σ wᵢ·wⱼ·ρᵢⱼ(r)/(⟨w⟩²·r) − 4πr·ρ. Here ρ = 1/16.844. For X-rays w is taken as the atomic number, and for neutrons it is the natural element's scattering length in pymatgen's table. At 300 K, in 1/Å²:

| r (Å) | X-rays | neutrons |
| --- | --- | --- |
| 1.20 | −0.90 | −0.90 |
| 1.30 | −0.97 | −0.97 |
| 1.40 | −0.83 | −0.60 |
| 1.50 | 1.13 | 3.62 |
| 1.60 | 0.63 | 2.65 |
| 1.70 | −1.03 | −0.76 |
| 1.80 | −1.34 | −1.34 |
| 1.90 | −1.42 | −1.42 |
| 2.00 | −1.49 | −1.49 |
| 2.10 | −1.57 | −1.57 |
| 2.20 | −1.64 | −1.64 |
| 2.30 | −1.66 | −1.51 |
| 2.40 | −1.30 | 0.14 |
| 2.50 | −0.60 | 2.72 |
| 2.60 | −0.48 | 1.65 |
| 2.70 | −0.32 | −0.32 |
| 2.80 | 0.37 | 0.18 |
| 2.90 | 1.05 | 0.89 |
| 3.00 | 0.32 | 0.35 |
| 3.10 | −0.53 | −0.16 |
| 3.20 | −0.88 | −0.29 |
| 3.30 | −1.01 | −0.40 |
| 3.40 | −0.98 | −0.50 |
| 3.50 | −0.69 | −0.58 |
| 3.60 | 0.08 | −0.50 |
| 3.70 | 1.04 | −0.44 |
| 3.80 | 1.71 | −0.50 |
| 3.90 | 1.90 | −0.38 |
| 4.00 | 1.70 | 0.05 |
| 4.10 | 0.95 | −0.66 |
| 4.20 | 0.74 | −1.00 |
| 4.30 | 1.07 | −0.53 |
| 4.40 | 1.28 | 0.23 |
| 4.50 | 1.23 | 1.11 |
| 4.60 | 0.88 | 1.59 |
| 4.70 | 0.34 | 1.49 |
| 4.80 | −0.13 | 1.06 |
| 4.90 | −0.42 | 0.51 |
| 5.00 | −0.51 | 0.09 |
| 5.10 | −0.45 | −0.18 |
| 5.20 | −0.36 | −0.31 |
| 5.30 | −0.39 | −0.33 |
| 5.40 | −0.57 | −0.27 |
| 5.50 | −0.76 | −0.15 |
| 5.60 | −0.76 | −0.06 |
| 5.70 | −0.48 | −0.03 |
| 5.80 | −0.06 | −0.04 |
| 5.90 | 0.24 | −0.14 |
| 6.00 | 0.25 | −0.28 |
| 6.10 | −0.09 | −0.52 |
| 6.20 | −0.73 | −0.89 |
| 6.30 | −1.45 | −1.16 |
| 6.40 | −1.98 | −1.24 |
| 6.50 | −2.25 | −1.13 |
| 6.60 | −2.25 | −0.87 |
| 6.70 | −1.99 | −0.48 |
| 6.80 | −1.44 | 0.07 |
| 6.90 | −0.60 | 0.65 |
| 7.00 | 0.49 | 1.11 |
| 7.10 | 1.60 | 1.38 |
| 7.20 | 2.41 | 1.34 |
| 7.30 | 2.75 | 0.98 |
| 7.40 | 2.63 | 0.54 |
| 7.50 | 2.24 | 0.27 |
| 7.60 | 1.84 | 0.26 |
| 7.70 | 1.41 | 0.36 |
| 7.80 | 0.80 | 0.37 |
| 7.90 | 0.12 | 0.34 |
| 8.00 | −0.37 | 0.40 |

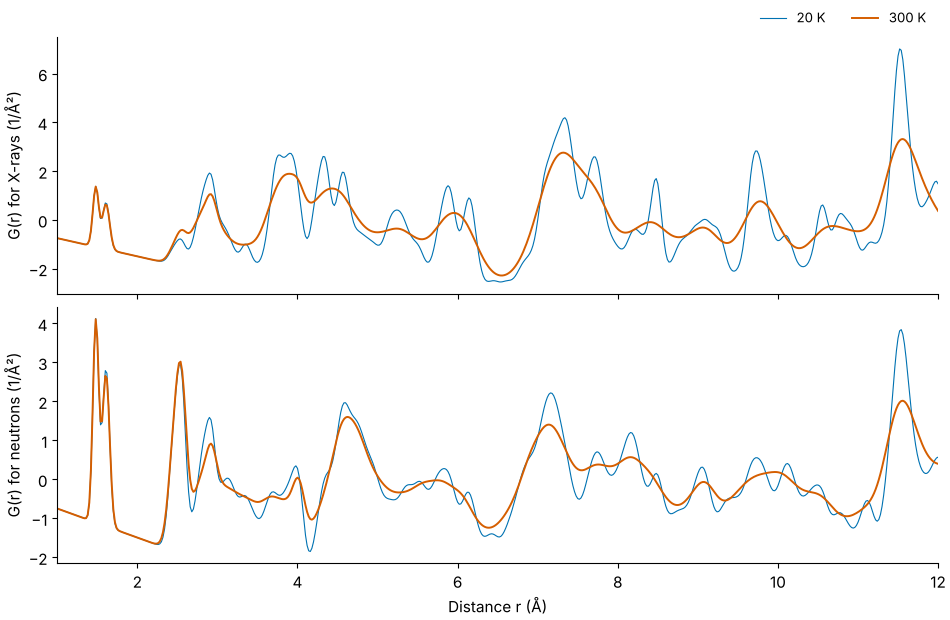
The reduced pair distribution function of ordering F3-880 at 20 and 300 K, weighted for X-rays and for neutrons. The peaks' widths come from harmonic vibration alone, with no instrument's blur.

#### Kinetic energies and isotopes

An atom's kinetic energy K is half of its share of every mode's energy, and its mean force constant is its mass times its mean square angular frequency. K exceeds the classical 3kT/2 by an amount that, when hot, goes as the force constant over the mass, so among one element's sites the stiffest draws the heavy isotopes most. Modes too soft to count elsewhere are given their classical energy here. For a nominal isotope one unit heavier than the element's mean mass m, whether or not it has one, ln β = (K/kT − 3/2)/(m + 1), to first order in the mass. For the first site below at 300 K that is (60.861/25.852 − 1.5)/(16.00 + 1) = 50.25×10⁻³. Between two phases at equilibrium the difference of their 1000 ln β is the vibrational part of the fractionation, per thousand. In the heaviest elements the nucleus's size matters more.

| Element | Atoms | Nearest neighbour (Å) | K at 20 K (meV) | K at 300 K | K at 600 K | Force constant (N/m) | 1000 ln β at 300 K | At 600 K |
| --- | --- | --- | --- | --- | --- | --- | --- | --- |
| O | 1 | 1.480 | 45.307 | 60.861 | 91.076 | 379 | 50.25 | 15.38 |
| O | 1 | 1.609 | 52.490 | 63.947 | 92.248 | 399 | 57.27 | 16.72 |
| O | 1 | 1.608 | 52.951 | 64.353 | 92.525 | 407 | 58.20 | 17.03 |
| O | 1 | 1.484 | 46.026 | 60.933 | 91.042 | 377 | 50.42 | 15.34 |
| O | 1 | 1.485 | 44.593 | 60.306 | 90.669 | 366 | 48.99 | 14.92 |
| O | 1 | 1.485 | 44.358 | 60.251 | 90.643 | 366 | 48.86 | 14.89 |
| O | 1 | 1.481 | 46.012 | 61.053 | 91.169 | 381 | 50.69 | 15.49 |
| O | 1 | 1.612 | 53.074 | 64.353 | 92.499 | 406 | 58.20 | 17.00 |
| O | 1 | 1.606 | 52.831 | 64.270 | 92.462 | 405 | 58.01 | 16.96 |
| O | 1 | 1.481 | 44.875 | 60.592 | 90.889 | 373 | 49.64 | 15.17 |
| O | 1 | 1.481 | 46.206 | 61.202 | 91.266 | 384 | 51.03 | 15.60 |
| O | 1 | 1.484 | 45.150 | 60.622 | 90.882 | 373 | 49.71 | 15.16 |
| O | 1 | 1.484 | 44.396 | 60.315 | 90.691 | 367 | 49.01 | 14.95 |
| O | 1 | 1.601 | 53.143 | 64.479 | 92.588 | 408 | 58.48 | 17.10 |
| O | 1 | 1.607 | 52.558 | 64.089 | 92.364 | 402 | 57.60 | 16.85 |
| O | 1 | 1.478 | 45.768 | 61.204 | 91.310 | 386 | 51.03 | 15.65 |
| O | 1 | 1.481 | 45.766 | 60.979 | 91.131 | 380 | 50.52 | 15.45 |
| O | 1 | 1.479 | 45.822 | 61.020 | 91.167 | 382 | 50.61 | 15.49 |
| O | 1 | 1.484 | 45.493 | 60.643 | 90.857 | 371 | 49.75 | 15.13 |
| O | 1 | 1.610 | 52.928 | 64.280 | 92.459 | 405 | 58.03 | 16.96 |
| O | 1 | 1.602 | 52.780 | 64.286 | 92.489 | 406 | 58.04 | 16.99 |
| O | 1 | 1.481 | 44.661 | 60.515 | 90.835 | 372 | 49.46 | 15.11 |
| O | 1 | 1.480 | 45.995 | 61.045 | 91.165 | 381 | 50.67 | 15.48 |
| O | 1 | 1.481 | 45.686 | 60.837 | 91.020 | 377 | 50.20 | 15.32 |
| O | 1 | 1.480 | 45.029 | 60.680 | 90.941 | 375 | 49.84 | 15.23 |
| O | 1 | 1.607 | 52.520 | 64.080 | 92.340 | 401 | 57.57 | 16.82 |
| O | 1 | 1.483 | 45.186 | 60.776 | 91.001 | 376 | 50.06 | 15.30 |
| O | 1 | 1.607 | 52.578 | 64.121 | 92.382 | 403 | 57.67 | 16.87 |
| O | 1 | 1.483 | 45.307 | 60.558 | 90.818 | 370 | 49.56 | 15.09 |
| O | 1 | 1.484 | 44.736 | 60.204 | 90.580 | 363 | 48.76 | 14.82 |
| O | 1 | 1.484 | 45.653 | 60.738 | 90.919 | 373 | 49.97 | 15.20 |
| O | 1 | 1.609 | 52.722 | 64.233 | 92.459 | 405 | 57.92 | 16.96 |
| O | 1 | 1.606 | 52.481 | 64.015 | 92.300 | 400 | 57.43 | 16.78 |
| O | 1 | 1.483 | 45.455 | 60.771 | 90.980 | 376 | 50.04 | 15.27 |
| O | 1 | 1.487 | 44.319 | 60.129 | 90.539 | 362 | 48.58 | 14.77 |
| O | 1 | 1.483 | 44.564 | 60.407 | 90.764 | 370 | 49.22 | 15.03 |
| P | 1 | 1.484 | 59.524 | 70.689 | 97.088 | 1057 | 38.61 | 11.81 |
| P | 1 | 1.480 | 59.225 | 70.514 | 97.030 | 1057 | 38.39 | 11.78 |
| P | 1 | 1.481 | 59.150 | 70.436 | 96.948 | 1051 | 38.30 | 11.73 |
| P | 1 | 1.481 | 59.614 | 70.787 | 97.188 | 1065 | 38.72 | 11.88 |
| P | 1 | 1.478 | 59.413 | 70.705 | 97.180 | 1066 | 38.62 | 11.87 |
| P | 1 | 1.479 | 59.091 | 70.388 | 96.929 | 1050 | 38.24 | 11.72 |
| P | 1 | 1.480 | 59.287 | 70.530 | 97.028 | 1056 | 38.41 | 11.78 |
| P | 1 | 1.484 | 59.381 | 70.565 | 96.996 | 1052 | 38.46 | 11.76 |
| P | 1 | 1.481 | 59.608 | 70.786 | 97.200 | 1066 | 38.72 | 11.88 |
| P | 1 | 1.480 | 59.083 | 70.331 | 96.858 | 1045 | 38.17 | 11.68 |
| P | 1 | 1.483 | 59.161 | 70.377 | 96.874 | 1045 | 38.23 | 11.69 |
| P | 1 | 1.483 | 59.403 | 70.611 | 97.049 | 1056 | 38.51 | 11.79 |
| K | 1 | 2.729 | 11.065 | 39.913 | 78.129 | 36 | 1.10 | 0.28 |
| K | 1 | 2.727 | 10.806 | 39.871 | 78.109 | 34 | 1.05 | 0.27 |
| K | 1 | 2.706 | 11.018 | 39.912 | 78.129 | 36 | 1.09 | 0.28 |
| K | 1 | 2.707 | 11.085 | 39.935 | 78.141 | 36 | 1.12 | 0.28 |
| Rb | 1 | 2.855 | 7.811 | 39.362 | 77.850 | 40 | 0.26 | 0.07 |
| Rb | 1 | 2.809 | 8.173 | 39.425 | 77.882 | 44 | 0.29 | 0.07 |
| Rb | 1 | 2.811 | 8.316 | 39.446 | 77.893 | 46 | 0.30 | 0.08 |
| Rb | 1 | 2.824 | 8.226 | 39.431 | 77.885 | 45 | 0.29 | 0.07 |
| Tl | 1 | 2.725 | 4.803 | 38.983 | 77.659 | 34 | 0.04 | 0.01 |
| Tl | 1 | 2.771 | 4.630 | 38.965 | 77.651 | 31 | 0.04 | 0.01 |
| Tl | 1 | 2.769 | 4.903 | 38.994 | 77.666 | 36 | 0.04 | 0.01 |
| Tl | 1 | 2.711 | 5.030 | 39.012 | 77.675 | 39 | 0.04 | 0.01 |

### Ordering F3-243

The phonons are the learned potential's, from a supercell of 2520 atoms and a mesh of 8×6×6 wave vectors. Distances are those of its static structure, with no thermal expansion.

#### Near contacts

Each row is a set of contacts that symmetry makes equal, in the first shell of its two elements. Two elements are listed if their shortest distance is within 1.25 times the larger of their nearest-neighbour distances. A shell ends at the widest gap in their distances that begins within 1.35 times the shortest. σ² is in Å². The last column is the share of the two atoms' separate motion at 300 K that their moving together removes.

| Pair | Length (Å) | In the primitive cell | σ² at 20 K | σ² at 100 K | σ² at 200 K | σ² at 300 K | σ² at 450 K | σ² at 600 K | Correlation |
| --- | --- | --- | --- | --- | --- | --- | --- | --- | --- |
| P–O | 1.479 | 1 | 0.0013 | 0.0013 | 0.0013 | 0.0013 | 0.0014 | 0.0015 | 95% |
| P–O | 1.479 | 1 | 0.0013 | 0.0013 | 0.0013 | 0.0013 | 0.0014 | 0.0015 | 96% |
| P–O | 1.479 | 1 | 0.0013 | 0.0013 | 0.0013 | 0.0013 | 0.0014 | 0.0015 | 96% |
| P–O | 1.480 | 1 | 0.0013 | 0.0013 | 0.0013 | 0.0013 | 0.0014 | 0.0015 | 96% |
| P–O | 1.480 | 1 | 0.0013 | 0.0013 | 0.0013 | 0.0013 | 0.0014 | 0.0015 | 96% |
| P–O | 1.480 | 1 | 0.0013 | 0.0013 | 0.0013 | 0.0013 | 0.0014 | 0.0015 | 95% |
| P–O | 1.480 | 1 | 0.0013 | 0.0013 | 0.0013 | 0.0013 | 0.0014 | 0.0015 | 96% |
| P–O | 1.481 | 1 | 0.0013 | 0.0013 | 0.0013 | 0.0014 | 0.0014 | 0.0015 | 96% |
| P–O | 1.481 | 1 | 0.0013 | 0.0013 | 0.0013 | 0.0013 | 0.0014 | 0.0015 | 96% |
| P–O | 1.481 | 1 | 0.0013 | 0.0013 | 0.0013 | 0.0014 | 0.0014 | 0.0015 | 96% |
| P–O | 1.481 | 1 | 0.0013 | 0.0013 | 0.0013 | 0.0013 | 0.0014 | 0.0015 | 95% |
| P–O | 1.482 | 1 | 0.0013 | 0.0013 | 0.0013 | 0.0014 | 0.0014 | 0.0015 | 96% |
| P–O | 1.482 | 1 | 0.0013 | 0.0013 | 0.0013 | 0.0014 | 0.0014 | 0.0015 | 95% |
| P–O | 1.483 | 1 | 0.0013 | 0.0013 | 0.0014 | 0.0014 | 0.0014 | 0.0015 | 96% |
| P–O | 1.483 | 1 | 0.0013 | 0.0013 | 0.0013 | 0.0014 | 0.0014 | 0.0015 | 96% |
| P–O | 1.483 | 1 | 0.0013 | 0.0013 | 0.0013 | 0.0014 | 0.0014 | 0.0015 | 96% |
| P–O | 1.483 | 1 | 0.0013 | 0.0013 | 0.0013 | 0.0014 | 0.0014 | 0.0015 | 95% |
| P–O | 1.483 | 1 | 0.0013 | 0.0013 | 0.0013 | 0.0013 | 0.0014 | 0.0015 | 95% |
| P–O | 1.484 | 1 | 0.0013 | 0.0013 | 0.0013 | 0.0014 | 0.0014 | 0.0015 | 95% |
| P–O | 1.485 | 1 | 0.0014 | 0.0014 | 0.0014 | 0.0014 | 0.0014 | 0.0016 | 95% |
| P–O | 1.486 | 1 | 0.0014 | 0.0014 | 0.0014 | 0.0014 | 0.0014 | 0.0015 | 95% |
| P–O | 1.486 | 1 | 0.0014 | 0.0014 | 0.0014 | 0.0014 | 0.0014 | 0.0016 | 95% |
| P–O | 1.486 | 1 | 0.0014 | 0.0014 | 0.0014 | 0.0014 | 0.0014 | 0.0016 | 95% |
| P–O | 1.487 | 1 | 0.0014 | 0.0014 | 0.0014 | 0.0014 | 0.0014 | 0.0016 | 95% |
| P–O | 1.605 | 1 | 0.0018 | 0.0018 | 0.0019 | 0.0019 | 0.0022 | 0.0025 | 90% |
| P–O | 1.606 | 1 | 0.0018 | 0.0018 | 0.0019 | 0.0020 | 0.0022 | 0.0025 | 90% |
| P–O | 1.607 | 1 | 0.0018 | 0.0018 | 0.0019 | 0.0020 | 0.0022 | 0.0025 | 90% |
| P–O | 1.607 | 1 | 0.0018 | 0.0018 | 0.0019 | 0.0020 | 0.0022 | 0.0025 | 90% |
| P–O | 1.607 | 1 | 0.0018 | 0.0018 | 0.0019 | 0.0020 | 0.0022 | 0.0025 | 89% |
| P–O | 1.608 | 1 | 0.0018 | 0.0018 | 0.0019 | 0.0020 | 0.0022 | 0.0025 | 90% |
| P–O | 1.608 | 1 | 0.0018 | 0.0018 | 0.0019 | 0.0020 | 0.0022 | 0.0025 | 89% |
| P–O | 1.608 | 1 | 0.0018 | 0.0018 | 0.0019 | 0.0020 | 0.0022 | 0.0025 | 90% |
| P–O | 1.609 | 1 | 0.0018 | 0.0018 | 0.0019 | 0.0020 | 0.0022 | 0.0025 | 90% |
| P–O | 1.610 | 1 | 0.0018 | 0.0018 | 0.0019 | 0.0020 | 0.0022 | 0.0025 | 90% |
| P–O | 1.611 | 1 | 0.0018 | 0.0019 | 0.0019 | 0.0020 | 0.0023 | 0.0026 | 93% |
| P–O | 1.611 | 1 | 0.0018 | 0.0018 | 0.0019 | 0.0020 | 0.0022 | 0.0026 | 90% |
| P–O | 1.611 | 1 | 0.0018 | 0.0018 | 0.0019 | 0.0020 | 0.0022 | 0.0026 | 92% |
| P–O | 1.611 | 1 | 0.0018 | 0.0018 | 0.0019 | 0.0020 | 0.0022 | 0.0026 | 93% |
| P–O | 1.612 | 1 | 0.0018 | 0.0019 | 0.0019 | 0.0020 | 0.0022 | 0.0026 | 92% |
| P–O | 1.612 | 1 | 0.0018 | 0.0019 | 0.0019 | 0.0020 | 0.0023 | 0.0026 | 93% |
| P–O | 1.612 | 1 | 0.0018 | 0.0019 | 0.0019 | 0.0020 | 0.0022 | 0.0026 | 93% |
| P–O | 1.613 | 1 | 0.0019 | 0.0019 | 0.0019 | 0.0020 | 0.0023 | 0.0026 | 92% |
| P–O | 1.614 | 1 | 0.0019 | 0.0019 | 0.0019 | 0.0020 | 0.0023 | 0.0026 | 93% |
| P–O | 1.614 | 1 | 0.0018 | 0.0019 | 0.0019 | 0.0020 | 0.0023 | 0.0026 | 90% |
| P–O | 1.615 | 1 | 0.0019 | 0.0019 | 0.0019 | 0.0020 | 0.0023 | 0.0026 | 93% |
| P–O | 1.617 | 1 | 0.0019 | 0.0019 | 0.0019 | 0.0020 | 0.0023 | 0.0027 | 93% |
| P–O | 1.619 | 1 | 0.0019 | 0.0019 | 0.0019 | 0.0020 | 0.0023 | 0.0027 | 92% |
| P–O | 1.620 | 1 | 0.0019 | 0.0019 | 0.0019 | 0.0021 | 0.0023 | 0.0027 | 93% |
| K–O | 2.704 | 1 | 0.0062 | 0.0081 | 0.0129 | 0.0182 | 0.0265 | 0.0349 | 49% |
| K–O | 2.734 | 1 | 0.0065 | 0.0088 | 0.0142 | 0.0201 | 0.0293 | 0.0386 | 47% |
| K–O | 2.741 | 1 | 0.0067 | 0.0091 | 0.0147 | 0.0209 | 0.0304 | 0.0402 | 46% |
| K–O | 2.750 | 1 | 0.0068 | 0.0094 | 0.0152 | 0.0217 | 0.0316 | 0.0418 | 48% |
| K–O | 2.759 | 1 | 0.0069 | 0.0092 | 0.0146 | 0.0207 | 0.0301 | 0.0397 | 43% |
| K–O | 2.768 | 1 | 0.0066 | 0.0089 | 0.0141 | 0.0200 | 0.0291 | 0.0384 | 44% |
| K–O | 2.792 | 1 | 0.0074 | 0.0105 | 0.0172 | 0.0246 | 0.0360 | 0.0475 | 40% |
| K–O | 2.797 | 1 | 0.0075 | 0.0103 | 0.0168 | 0.0240 | 0.0351 | 0.0463 | 42% |
| K–O | 2.800 | 1 | 0.0080 | 0.0110 | 0.0177 | 0.0252 | 0.0369 | 0.0488 | 48% |
| K–O | 2.803 | 1 | 0.0081 | 0.0110 | 0.0178 | 0.0253 | 0.0370 | 0.0489 | 49% |
| K–O | 2.816 | 1 | 0.0078 | 0.0114 | 0.0191 | 0.0274 | 0.0402 | 0.0531 | 37% |
| K–O | 2.818 | 1 | 0.0079 | 0.0108 | 0.0175 | 0.0249 | 0.0364 | 0.0481 | 42% |
| K–O | 2.820 | 1 | 0.0079 | 0.0109 | 0.0177 | 0.0253 | 0.0370 | 0.0489 | 42% |
| K–O | 2.835 | 1 | 0.0080 | 0.0118 | 0.0198 | 0.0284 | 0.0417 | 0.0552 | 32% |
| K–O | 2.838 | 1 | 0.0062 | 0.0082 | 0.0129 | 0.0182 | 0.0264 | 0.0347 | 45% |
| K–O | 2.839 | 1 | 0.0075 | 0.0111 | 0.0186 | 0.0267 | 0.0391 | 0.0518 | 32% |
| K–O | 2.855 | 1 | 0.0088 | 0.0128 | 0.0213 | 0.0306 | 0.0450 | 0.0595 | 39% |
| K–O | 2.870 | 1 | 0.0085 | 0.0123 | 0.0205 | 0.0294 | 0.0432 | 0.0571 | 36% |
| K–O | 2.883 | 1 | 0.0064 | 0.0087 | 0.0139 | 0.0197 | 0.0286 | 0.0377 | 40% |
| K–O | 2.901 | 1 | 0.0089 | 0.0133 | 0.0223 | 0.0321 | 0.0471 | 0.0624 | 31% |
| K–O | 2.911 | 1 | 0.0068 | 0.0095 | 0.0154 | 0.0219 | 0.0319 | 0.0421 | 39% |
| K–O | 2.920 | 1 | 0.0094 | 0.0147 | 0.0250 | 0.0362 | 0.0533 | 0.0707 | 28% |
| K–O | 2.963 | 1 | 0.0107 | 0.0193 | 0.0345 | 0.0505 | 0.0748 | 0.0993 | 16% |
| K–O | 2.964 | 1 | 0.0095 | 0.0147 | 0.0251 | 0.0364 | 0.0536 | 0.0710 | 22% |
| K–O | 2.967 | 1 | 0.0108 | 0.0179 | 0.0315 | 0.0458 | 0.0678 | 0.0900 | 22% |
| K–O | 3.047 | 1 | 0.0124 | 0.0227 | 0.0410 | 0.0601 | 0.0891 | 0.1184 | 12% |
| K–O | 3.055 | 1 | 0.0122 | 0.0221 | 0.0398 | 0.0583 | 0.0865 | 0.1149 | 10% |
| K–O | 3.081 | 1 | 0.0082 | 0.0136 | 0.0235 | 0.0341 | 0.0502 | 0.0665 | 25% |
| K–O | 3.109 | 1 | 0.0079 | 0.0129 | 0.0222 | 0.0321 | 0.0473 | 0.0626 | 25% |
| K–O | 3.112 | 1 | 0.0079 | 0.0129 | 0.0223 | 0.0323 | 0.0475 | 0.0629 | 26% |
| K–O | 3.139 | 1 | 0.0115 | 0.0220 | 0.0399 | 0.0585 | 0.0868 | 0.1153 | 0% |
| Rb–O | 2.789 | 1 | 0.0049 | 0.0066 | 0.0103 | 0.0145 | 0.0210 | 0.0276 | 56% |
| Rb–O | 2.795 | 1 | 0.0049 | 0.0066 | 0.0105 | 0.0148 | 0.0214 | 0.0282 | 56% |
| Rb–O | 2.804 | 1 | 0.0050 | 0.0068 | 0.0108 | 0.0152 | 0.0221 | 0.0291 | 59% |
| Rb–O | 2.804 | 1 | 0.0051 | 0.0070 | 0.0112 | 0.0159 | 0.0231 | 0.0305 | 56% |
| Rb–O | 2.846 | 1 | 0.0053 | 0.0074 | 0.0118 | 0.0168 | 0.0244 | 0.0322 | 51% |
| Rb–O | 2.849 | 1 | 0.0061 | 0.0081 | 0.0128 | 0.0181 | 0.0264 | 0.0348 | 57% |
| Rb–O | 2.868 | 1 | 0.0063 | 0.0084 | 0.0133 | 0.0189 | 0.0275 | 0.0363 | 53% |
| Rb–O | 2.869 | 1 | 0.0058 | 0.0079 | 0.0126 | 0.0179 | 0.0261 | 0.0344 | 50% |
| Rb–O | 2.878 | 1 | 0.0048 | 0.0064 | 0.0099 | 0.0139 | 0.0201 | 0.0264 | 54% |
| Rb–O | 2.892 | 1 | 0.0062 | 0.0085 | 0.0137 | 0.0194 | 0.0283 | 0.0374 | 52% |
| Rb–O | 2.895 | 1 | 0.0049 | 0.0067 | 0.0105 | 0.0147 | 0.0213 | 0.0281 | 52% |
| Rb–O | 2.897 | 1 | 0.0050 | 0.0067 | 0.0106 | 0.0149 | 0.0215 | 0.0283 | 53% |
| Rb–O | 2.899 | 1 | 0.0062 | 0.0092 | 0.0152 | 0.0217 | 0.0318 | 0.0421 | 46% |
| Rb–O | 2.899 | 1 | 0.0061 | 0.0088 | 0.0144 | 0.0206 | 0.0301 | 0.0398 | 47% |
| Rb–O | 2.909 | 1 | 0.0067 | 0.0093 | 0.0152 | 0.0216 | 0.0317 | 0.0419 | 48% |
| Rb–O | 2.916 | 1 | 0.0062 | 0.0089 | 0.0146 | 0.0208 | 0.0304 | 0.0402 | 42% |
| Rb–O | 2.930 | 1 | 0.0066 | 0.0094 | 0.0154 | 0.0220 | 0.0322 | 0.0426 | 47% |
| Rb–O | 2.932 | 1 | 0.0061 | 0.0093 | 0.0157 | 0.0226 | 0.0331 | 0.0438 | 36% |
| Rb–O | 2.933 | 1 | 0.0065 | 0.0098 | 0.0164 | 0.0235 | 0.0345 | 0.0456 | 42% |
| Rb–O | 2.946 | 1 | 0.0066 | 0.0094 | 0.0154 | 0.0220 | 0.0322 | 0.0425 | 44% |
| Rb–O | 2.954 | 1 | 0.0067 | 0.0096 | 0.0157 | 0.0224 | 0.0329 | 0.0435 | 41% |
| Rb–O | 2.976 | 1 | 0.0069 | 0.0101 | 0.0166 | 0.0238 | 0.0350 | 0.0462 | 38% |
| Rb–O | 3.006 | 1 | 0.0081 | 0.0135 | 0.0237 | 0.0344 | 0.0509 | 0.0675 | 37% |
| Rb–O | 3.015 | 1 | 0.0080 | 0.0126 | 0.0217 | 0.0314 | 0.0463 | 0.0614 | 37% |
| Rb–O | 3.027 | 1 | 0.0080 | 0.0128 | 0.0220 | 0.0319 | 0.0470 | 0.0623 | 36% |
| Rb–O | 3.049 | 1 | 0.0078 | 0.0123 | 0.0210 | 0.0304 | 0.0447 | 0.0593 | 29% |
| Rb–O | 3.066 | 1 | 0.0056 | 0.0094 | 0.0160 | 0.0230 | 0.0338 | 0.0446 | 38% |
| Rb–O | 3.081 | 1 | 0.0057 | 0.0093 | 0.0159 | 0.0229 | 0.0337 | 0.0445 | 39% |
| Rb–O | 3.097 | 1 | 0.0091 | 0.0161 | 0.0285 | 0.0416 | 0.0617 | 0.0818 | 28% |
| Rb–O | 3.124 | 1 | 0.0060 | 0.0103 | 0.0177 | 0.0256 | 0.0377 | 0.0499 | 35% |
| Rb–O | 3.154 | 1 | 0.0096 | 0.0185 | 0.0335 | 0.0491 | 0.0729 | 0.0969 | 14% |
| Tl–O | 2.748 | 1 | 0.0052 | 0.0086 | 0.0147 | 0.0211 | 0.0310 | 0.0410 | 51% |
| Tl–O | 2.768 | 1 | 0.0055 | 0.0096 | 0.0165 | 0.0238 | 0.0351 | 0.0464 | 50% |
| Tl–O | 2.781 | 1 | 0.0056 | 0.0091 | 0.0154 | 0.0222 | 0.0326 | 0.0431 | 43% |
| Tl–O | 2.783 | 1 | 0.0058 | 0.0094 | 0.0159 | 0.0229 | 0.0336 | 0.0445 | 42% |
| Tl–O | 2.787 | 1 | 0.0058 | 0.0098 | 0.0168 | 0.0243 | 0.0358 | 0.0474 | 43% |
| Tl–O | 2.795 | 1 | 0.0052 | 0.0085 | 0.0145 | 0.0208 | 0.0306 | 0.0405 | 42% |
| Tl–O | 2.798 | 1 | 0.0057 | 0.0093 | 0.0159 | 0.0230 | 0.0338 | 0.0448 | 40% |
| Tl–O | 2.812 | 1 | 0.0061 | 0.0106 | 0.0185 | 0.0268 | 0.0395 | 0.0523 | 36% |
| Tl–O | 2.817 | 1 | 0.0059 | 0.0108 | 0.0190 | 0.0276 | 0.0407 | 0.0539 | 42% |
| Tl–O | 2.821 | 1 | 0.0061 | 0.0102 | 0.0176 | 0.0255 | 0.0376 | 0.0498 | 40% |
| Tl–O | 2.838 | 1 | 0.0061 | 0.0109 | 0.0190 | 0.0276 | 0.0407 | 0.0540 | 34% |
| Tl–O | 2.839 | 1 | 0.0055 | 0.0095 | 0.0165 | 0.0239 | 0.0352 | 0.0466 | 39% |
| Tl–O | 2.845 | 1 | 0.0061 | 0.0113 | 0.0199 | 0.0289 | 0.0427 | 0.0566 | 40% |
| Tl–O | 2.867 | 1 | 0.0061 | 0.0106 | 0.0185 | 0.0269 | 0.0396 | 0.0525 | 32% |
| Tl–O | 2.906 | 1 | 0.0057 | 0.0104 | 0.0182 | 0.0264 | 0.0389 | 0.0516 | 31% |
| Tl–O | 2.907 | 1 | 0.0059 | 0.0109 | 0.0192 | 0.0279 | 0.0411 | 0.0545 | 32% |
| Tl–O | 2.922 | 1 | 0.0061 | 0.0117 | 0.0207 | 0.0302 | 0.0447 | 0.0593 | 30% |
| Tl–O | 2.935 | 1 | 0.0059 | 0.0109 | 0.0193 | 0.0280 | 0.0414 | 0.0548 | 30% |
| Tl–O | 2.957 | 1 | 0.0063 | 0.0120 | 0.0213 | 0.0311 | 0.0460 | 0.0610 | 24% |
| Tl–O | 2.980 | 1 | 0.0084 | 0.0174 | 0.0318 | 0.0468 | 0.0695 | 0.0923 | 26% |
| Tl–O | 3.017 | 1 | 0.0069 | 0.0141 | 0.0255 | 0.0373 | 0.0553 | 0.0735 | 14% |
| Tl–O | 3.084 | 1 | 0.0093 | 0.0206 | 0.0381 | 0.0562 | 0.0837 | 0.1112 | 14% |
| Tl–O | 3.095 | 1 | 0.0084 | 0.0171 | 0.0313 | 0.0459 | 0.0682 | 0.0906 | 21% |
| Tl–O | 3.172 | 1 | 0.0110 | 0.0274 | 0.0518 | 0.0767 | 0.1144 | 0.1522 | 1% |
| Tl–O | 3.222 | 1 | 0.0087 | 0.0189 | 0.0348 | 0.0512 | 0.0761 | 0.1011 | 5% |
| Tl–O | 3.231 | 1 | 0.0104 | 0.0247 | 0.0463 | 0.0685 | 0.1020 | 0.1356 | −1% |
| Tl–O | 3.289 | 1 | 0.0087 | 0.0189 | 0.0348 | 0.0512 | 0.0761 | 0.1011 | 1% |
| Tl–O | 3.353 | 1 | 0.0098 | 0.0221 | 0.0411 | 0.0607 | 0.0903 | 0.1201 | −1% |
| K–P | 3.357 | 1 | 0.0050 | 0.0071 | 0.0119 | 0.0170 | 0.0249 | 0.0330 | 50% |
| K–P | 3.364 | 1 | 0.0051 | 0.0078 | 0.0131 | 0.0189 | 0.0278 | 0.0367 | 48% |
| K–P | 3.374 | 1 | 0.0052 | 0.0079 | 0.0134 | 0.0193 | 0.0284 | 0.0376 | 47% |
| K–P | 3.557 | 1 | 0.0051 | 0.0074 | 0.0124 | 0.0178 | 0.0262 | 0.0346 | 45% |
| K–P | 3.569 | 1 | 0.0051 | 0.0076 | 0.0128 | 0.0185 | 0.0272 | 0.0359 | 42% |
| K–P | 3.580 | 1 | 0.0053 | 0.0079 | 0.0134 | 0.0194 | 0.0285 | 0.0377 | 44% |
| K–P | 3.604 | 1 | 0.0056 | 0.0085 | 0.0145 | 0.0210 | 0.0310 | 0.0410 | 45% |
| K–P | 3.611 | 1 | 0.0055 | 0.0085 | 0.0145 | 0.0209 | 0.0308 | 0.0408 | 45% |
| K–P | 3.646 | 1 | 0.0058 | 0.0092 | 0.0160 | 0.0232 | 0.0343 | 0.0454 | 40% |
| K–P | 3.841 | 1 | 0.0054 | 0.0081 | 0.0138 | 0.0199 | 0.0293 | 0.0387 | 44% |
| K–P | 3.861 | 1 | 0.0051 | 0.0073 | 0.0121 | 0.0173 | 0.0254 | 0.0336 | 45% |
| K–P | 3.873 | 1 | 0.0053 | 0.0080 | 0.0136 | 0.0196 | 0.0288 | 0.0381 | 39% |
| K–P | 3.881 | 1 | 0.0055 | 0.0085 | 0.0146 | 0.0211 | 0.0310 | 0.0411 | 33% |
| K–P | 3.910 | 1 | 0.0057 | 0.0095 | 0.0165 | 0.0240 | 0.0354 | 0.0469 | 37% |
| K–P | 3.910 | 1 | 0.0055 | 0.0085 | 0.0146 | 0.0211 | 0.0310 | 0.0411 | 37% |
| K–P | 3.914 | 1 | 0.0063 | 0.0112 | 0.0199 | 0.0291 | 0.0431 | 0.0572 | 25% |
| K–P | 3.922 | 1 | 0.0054 | 0.0082 | 0.0140 | 0.0203 | 0.0298 | 0.0395 | 43% |
| K–P | 3.929 | 1 | 0.0051 | 0.0074 | 0.0123 | 0.0177 | 0.0260 | 0.0344 | 43% |
| K–P | 3.932 | 1 | 0.0053 | 0.0079 | 0.0133 | 0.0192 | 0.0282 | 0.0373 | 45% |
| K–P | 3.955 | 1 | 0.0052 | 0.0077 | 0.0130 | 0.0187 | 0.0275 | 0.0363 | 45% |
| K–P | 3.960 | 1 | 0.0066 | 0.0125 | 0.0226 | 0.0332 | 0.0492 | 0.0653 | 14% |
| K–P | 3.985 | 1 | 0.0053 | 0.0083 | 0.0142 | 0.0204 | 0.0301 | 0.0398 | 36% |
| K–P | 4.021 | 1 | 0.0057 | 0.0088 | 0.0151 | 0.0219 | 0.0322 | 0.0427 | 36% |
| K–P | 4.039 | 1 | 0.0056 | 0.0091 | 0.0157 | 0.0227 | 0.0335 | 0.0444 | 32% |
| K–P | 4.052 | 1 | 0.0055 | 0.0086 | 0.0147 | 0.0213 | 0.0314 | 0.0415 | 33% |
| K–P | 4.341 | 1 | 0.0069 | 0.0125 | 0.0225 | 0.0330 | 0.0489 | 0.0650 | 22% |
| K–P | 4.371 | 1 | 0.0066 | 0.0118 | 0.0212 | 0.0309 | 0.0458 | 0.0608 | 23% |
| K–P | 4.418 | 1 | 0.0068 | 0.0122 | 0.0218 | 0.0319 | 0.0472 | 0.0627 | 23% |
| Rb–P | 3.377 | 1 | 0.0034 | 0.0050 | 0.0084 | 0.0121 | 0.0177 | 0.0233 | 62% |
| Rb–P | 3.401 | 1 | 0.0034 | 0.0052 | 0.0087 | 0.0125 | 0.0183 | 0.0242 | 60% |
| Rb–P | 3.410 | 1 | 0.0036 | 0.0056 | 0.0096 | 0.0139 | 0.0204 | 0.0270 | 59% |
| Rb–P | 3.585 | 1 | 0.0034 | 0.0050 | 0.0083 | 0.0119 | 0.0175 | 0.0231 | 57% |
| Rb–P | 3.594 | 1 | 0.0035 | 0.0052 | 0.0087 | 0.0125 | 0.0183 | 0.0241 | 54% |
| Rb–P | 3.613 | 1 | 0.0036 | 0.0057 | 0.0097 | 0.0140 | 0.0206 | 0.0273 | 50% |
| Rb–P | 3.643 | 1 | 0.0038 | 0.0060 | 0.0103 | 0.0149 | 0.0219 | 0.0290 | 57% |
| Rb–P | 3.651 | 1 | 0.0040 | 0.0065 | 0.0113 | 0.0164 | 0.0242 | 0.0321 | 51% |
| Rb–P | 3.674 | 1 | 0.0040 | 0.0067 | 0.0117 | 0.0170 | 0.0251 | 0.0333 | 52% |
| Rb–P | 3.813 | 1 | 0.0040 | 0.0065 | 0.0113 | 0.0164 | 0.0241 | 0.0320 | 47% |
| Rb–P | 3.846 | 1 | 0.0039 | 0.0066 | 0.0114 | 0.0166 | 0.0245 | 0.0324 | 44% |
| Rb–P | 3.876 | 1 | 0.0044 | 0.0081 | 0.0145 | 0.0213 | 0.0315 | 0.0418 | 39% |
| Rb–P | 3.882 | 1 | 0.0041 | 0.0071 | 0.0125 | 0.0182 | 0.0268 | 0.0356 | 40% |
| Rb–P | 3.887 | 1 | 0.0040 | 0.0068 | 0.0118 | 0.0172 | 0.0253 | 0.0336 | 44% |
| Rb–P | 3.909 | 1 | 0.0040 | 0.0070 | 0.0122 | 0.0178 | 0.0262 | 0.0347 | 37% |
| Rb–P | 3.911 | 1 | 0.0041 | 0.0069 | 0.0122 | 0.0177 | 0.0262 | 0.0347 | 42% |
| Rb–P | 3.911 | 1 | 0.0042 | 0.0077 | 0.0138 | 0.0202 | 0.0298 | 0.0396 | 42% |
| Rb–P | 3.918 | 1 | 0.0037 | 0.0061 | 0.0105 | 0.0152 | 0.0224 | 0.0297 | 50% |
| Rb–P | 3.923 | 1 | 0.0048 | 0.0095 | 0.0173 | 0.0254 | 0.0377 | 0.0501 | 26% |
| Rb–P | 3.973 | 1 | 0.0041 | 0.0073 | 0.0129 | 0.0187 | 0.0277 | 0.0367 | 37% |
| Rb–P | 3.975 | 1 | 0.0038 | 0.0062 | 0.0108 | 0.0157 | 0.0231 | 0.0306 | 52% |
| Rb–P | 3.978 | 1 | 0.0039 | 0.0063 | 0.0110 | 0.0159 | 0.0235 | 0.0311 | 49% |
| Rb–P | 3.979 | 1 | 0.0038 | 0.0062 | 0.0108 | 0.0156 | 0.0230 | 0.0304 | 52% |
| Rb–P | 3.982 | 1 | 0.0041 | 0.0071 | 0.0126 | 0.0183 | 0.0270 | 0.0358 | 37% |
| Rb–P | 4.053 | 1 | 0.0042 | 0.0072 | 0.0127 | 0.0184 | 0.0272 | 0.0361 | 40% |
| Rb–P | 4.324 | 1 | 0.0048 | 0.0094 | 0.0172 | 0.0252 | 0.0373 | 0.0495 | 31% |
| Rb–P | 4.352 | 1 | 0.0048 | 0.0094 | 0.0172 | 0.0252 | 0.0373 | 0.0495 | 31% |
| Rb–P | 4.378 | 1 | 0.0049 | 0.0098 | 0.0178 | 0.0262 | 0.0389 | 0.0516 | 29% |

Where a shell is narrow, a measurement sees its thermal σ² and the static variance of its lengths added together. By kind, and split at any gap of over 0.2 Å, these are:

| Pair | Contacts in the primitive cell | Mean length (Å) | Static variance (Å²) | Thermal σ² at 20 K (Å²) | At 300 K | Range of lengths (Å) | Range of σ² at 300 K |
| --- | --- | --- | --- | --- | --- | --- | --- |
| P–O | 48 | 1.547 | 0.0042 | 0.0016 | 0.0017 | 1.479 to 1.620 | 0.0013 to 0.0021 |
| K–O | 31 | 2.884 | 0.0147 | 0.0083 | 0.0306 | 2.704 to 3.139 | 0.0182 to 0.0601 |
| Rb–O | 31 | 2.939 | 0.0095 | 0.0064 | 0.0228 | 2.789 to 3.154 | 0.0139 to 0.0491 |
| Tl–O | 28 | 2.942 | 0.0295 | 0.0069 | 0.0351 | 2.748 to 3.353 | 0.0208 to 0.0767 |
| K–P from 3.36 Å | 25 | 3.786 | 0.0471 | 0.0055 | 0.0209 | 3.357 to 4.052 | 0.0170 to 0.0332 |
| K–P from 4.34 Å | 3 | 4.377 | 0.0010 | 0.0068 | 0.0319 | 4.341 to 4.418 | 0.0309 to 0.0330 |
| Rb–P from 3.38 Å | 25 | 3.791 | 0.0393 | 0.0039 | 0.0165 | 3.377 to 4.053 | 0.0119 to 0.0254 |
| Rb–P from 4.32 Å | 3 | 4.351 | 0.0005 | 0.0048 | 0.0255 | 4.324 to 4.378 | 0.0252 to 0.0262 |

#### Pair distribution

Every pair within 13.5 Å adds a Gaussian of variance σ² at its distance. With ρᵢⱼ(r) the pairs of two elements per Å and per atom, each counted from both of its atoms, ρ the atoms per Å³ and w an element's weight, G(r) = Σ wᵢ·wⱼ·ρᵢⱼ(r)/(⟨w⟩²·r) − 4πr·ρ. Here ρ = 1/16.832. For X-rays w is taken as the atomic number, and for neutrons it is the natural element's scattering length in pymatgen's table. At 300 K, in 1/Å²:

| r (Å) | X-rays | neutrons |
| --- | --- | --- |
| 1.20 | −0.90 | −0.90 |
| 1.30 | −0.97 | −0.97 |
| 1.40 | −0.83 | −0.59 |
| 1.50 | 1.12 | 3.60 |
| 1.60 | 0.63 | 2.65 |
| 1.70 | −1.03 | −0.76 |
| 1.80 | −1.34 | −1.34 |
| 1.90 | −1.42 | −1.42 |
| 2.00 | −1.49 | −1.49 |
| 2.10 | −1.57 | −1.57 |
| 2.20 | −1.64 | −1.64 |
| 2.30 | −1.66 | −1.51 |
| 2.40 | −1.30 | 0.14 |
| 2.50 | −0.61 | 2.71 |
| 2.60 | −0.46 | 1.66 |
| 2.70 | −0.26 | −0.29 |
| 2.80 | 0.43 | 0.22 |
| 2.90 | 1.02 | 0.91 |
| 3.00 | 0.18 | 0.34 |
| 3.10 | −0.70 | −0.19 |
| 3.20 | −1.08 | −0.35 |
| 3.30 | −1.21 | −0.48 |
| 3.40 | −1.06 | −0.53 |
| 3.50 | −0.58 | −0.51 |
| 3.60 | 0.37 | −0.39 |
| 3.70 | 1.46 | −0.41 |
| 3.80 | 2.23 | −0.55 |
| 3.90 | 2.40 | −0.44 |
| 4.00 | 2.03 | 0.03 |
| 4.10 | 0.96 | −0.66 |
| 4.20 | 0.43 | −0.99 |
| 4.30 | 0.64 | −0.51 |
| 4.40 | 1.05 | 0.28 |
| 4.50 | 1.29 | 1.16 |
| 4.60 | 1.01 | 1.57 |
| 4.70 | 0.34 | 1.41 |
| 4.80 | −0.24 | 1.04 |
| 4.90 | −0.53 | 0.52 |
| 5.00 | −0.53 | 0.11 |
| 5.10 | −0.37 | −0.14 |
| 5.20 | −0.26 | −0.30 |
| 5.30 | −0.33 | −0.36 |
| 5.40 | −0.58 | −0.31 |
| 5.50 | −0.80 | −0.17 |
| 5.60 | −0.83 | −0.05 |
| 5.70 | −0.56 | 0.01 |
| 5.80 | −0.16 | 0.00 |
| 5.90 | 0.07 | −0.17 |
| 6.00 | 0.05 | −0.37 |
| 6.10 | −0.20 | −0.59 |
| 6.20 | −0.71 | −0.90 |
| 6.30 | −1.37 | −1.12 |
| 6.40 | −1.95 | −1.20 |
| 6.50 | −2.29 | −1.11 |
| 6.60 | −2.35 | −0.88 |
| 6.70 | −2.12 | −0.51 |
| 6.80 | −1.58 | 0.04 |
| 6.90 | −0.73 | 0.61 |
| 7.00 | 0.39 | 1.09 |
| 7.10 | 1.54 | 1.42 |
| 7.20 | 2.38 | 1.37 |
| 7.30 | 2.76 | 0.98 |
| 7.40 | 2.65 | 0.52 |
| 7.50 | 2.21 | 0.27 |
| 7.60 | 1.70 | 0.28 |
| 7.70 | 1.16 | 0.38 |
| 7.80 | 0.49 | 0.37 |
| 7.90 | −0.20 | 0.31 |
| 8.00 | −0.61 | 0.36 |

#### Kinetic energies and isotopes

An atom's kinetic energy K is half of its share of every mode's energy, and its mean force constant is its mass times its mean square angular frequency. K exceeds the classical 3kT/2 by an amount that, when hot, goes as the force constant over the mass, so among one element's sites the stiffest draws the heavy isotopes most. Modes too soft to count elsewhere are given their classical energy here. For a nominal isotope one unit heavier than the element's mean mass m, whether or not it has one, ln β = (K/kT − 3/2)/(m + 1), to first order in the mass. For the first site below at 300 K that is (60.457/25.852 − 1.5)/(16.00 + 1) = 49.33×10⁻³. Between two phases at equilibrium the difference of their 1000 ln β is the vibrational part of the fractionation, per thousand. In the heaviest elements the nucleus's size matters more.

| Element | Atoms | Nearest neighbour (Å) | K at 20 K (meV) | K at 300 K | K at 600 K | Force constant (N/m) | 1000 ln β at 300 K | At 600 K |
| --- | --- | --- | --- | --- | --- | --- | --- | --- |
| O | 1 | 1.481 | 44.562 | 60.457 | 90.799 | 371 | 49.33 | 15.07 |
| O | 1 | 1.607 | 52.431 | 64.079 | 92.362 | 402 | 57.57 | 16.85 |
| O | 1 | 1.608 | 52.826 | 64.299 | 92.496 | 406 | 58.07 | 17.00 |
| O | 1 | 1.480 | 46.136 | 61.178 | 91.254 | 384 | 50.97 | 15.58 |
| O | 1 | 1.487 | 43.860 | 59.905 | 90.394 | 358 | 48.08 | 14.61 |
| O | 1 | 1.484 | 44.802 | 60.401 | 90.738 | 368 | 49.20 | 15.00 |
| O | 1 | 1.481 | 45.918 | 61.077 | 91.190 | 382 | 50.74 | 15.51 |
| O | 1 | 1.609 | 52.866 | 64.287 | 92.476 | 405 | 58.05 | 16.98 |
| O | 1 | 1.608 | 52.636 | 64.087 | 92.335 | 401 | 57.59 | 16.81 |
| O | 1 | 1.485 | 44.443 | 60.180 | 90.567 | 363 | 48.70 | 14.80 |
| O | 1 | 1.480 | 46.145 | 61.231 | 91.297 | 385 | 51.09 | 15.63 |
| O | 1 | 1.486 | 44.459 | 60.230 | 90.618 | 365 | 48.81 | 14.86 |
| O | 1 | 1.481 | 44.466 | 60.393 | 90.766 | 370 | 49.18 | 15.03 |
| O | 1 | 1.606 | 52.541 | 64.021 | 92.287 | 400 | 57.44 | 16.76 |
| O | 1 | 1.611 | 53.106 | 64.387 | 92.513 | 406 | 58.28 | 17.02 |
| O | 1 | 1.483 | 44.444 | 60.275 | 90.655 | 366 | 48.92 | 14.90 |
| O | 1 | 1.482 | 45.489 | 60.685 | 90.918 | 374 | 49.85 | 15.20 |
| O | 1 | 1.483 | 45.304 | 60.566 | 90.828 | 371 | 49.58 | 15.10 |
| O | 1 | 1.481 | 46.370 | 61.241 | 91.288 | 385 | 51.12 | 15.62 |
| O | 1 | 1.607 | 53.195 | 64.450 | 92.576 | 408 | 58.42 | 17.09 |
| O | 1 | 1.608 | 52.660 | 64.087 | 92.331 | 401 | 57.59 | 16.81 |
| O | 1 | 1.483 | 44.517 | 60.281 | 90.662 | 366 | 48.93 | 14.91 |
| O | 1 | 1.479 | 46.264 | 61.237 | 91.295 | 385 | 51.11 | 15.63 |
| O | 1 | 1.482 | 45.460 | 60.695 | 90.914 | 373 | 49.87 | 15.20 |
| O | 1 | 1.480 | 45.218 | 60.807 | 91.041 | 378 | 50.13 | 15.34 |
| O | 1 | 1.605 | 53.061 | 64.415 | 92.543 | 407 | 58.34 | 17.05 |
| O | 1 | 1.486 | 44.159 | 60.074 | 90.512 | 361 | 48.46 | 14.74 |
| O | 1 | 1.613 | 52.442 | 63.942 | 92.249 | 399 | 57.26 | 16.72 |
| O | 1 | 1.479 | 45.798 | 61.025 | 91.181 | 382 | 50.62 | 15.50 |
| O | 1 | 1.483 | 45.506 | 60.643 | 90.876 | 372 | 49.75 | 15.15 |
| O | 1 | 1.480 | 46.737 | 61.461 | 91.426 | 389 | 51.62 | 15.78 |
| O | 1 | 1.610 | 52.975 | 64.359 | 92.523 | 407 | 58.21 | 17.03 |
| O | 1 | 1.607 | 52.749 | 64.333 | 92.518 | 407 | 58.15 | 17.02 |
| O | 1 | 1.479 | 46.923 | 61.528 | 91.462 | 390 | 51.77 | 15.82 |
| O | 1 | 1.486 | 44.394 | 60.112 | 90.528 | 362 | 48.55 | 14.76 |
| O | 1 | 1.483 | 45.166 | 60.636 | 90.898 | 373 | 49.74 | 15.18 |
| P | 1 | 1.480 | 59.388 | 70.603 | 97.040 | 1055 | 38.50 | 11.79 |
| P | 1 | 1.481 | 59.186 | 70.461 | 96.960 | 1051 | 38.33 | 11.74 |
| P | 1 | 1.479 | 59.221 | 70.455 | 96.961 | 1052 | 38.32 | 11.74 |
| P | 1 | 1.481 | 59.405 | 70.627 | 97.071 | 1058 | 38.53 | 11.80 |
| P | 1 | 1.482 | 59.245 | 70.465 | 96.954 | 1051 | 38.33 | 11.73 |
| P | 1 | 1.481 | 58.960 | 70.306 | 96.863 | 1046 | 38.14 | 11.68 |
| P | 1 | 1.479 | 59.237 | 70.507 | 97.012 | 1055 | 38.39 | 11.77 |
| P | 1 | 1.481 | 59.582 | 70.737 | 97.153 | 1063 | 38.66 | 11.85 |
| P | 1 | 1.480 | 59.381 | 70.582 | 97.036 | 1056 | 38.48 | 11.78 |
| P | 1 | 1.480 | 59.206 | 70.462 | 96.979 | 1053 | 38.33 | 11.75 |
| P | 1 | 1.479 | 59.651 | 70.797 | 97.183 | 1064 | 38.74 | 11.87 |
| P | 1 | 1.480 | 59.773 | 70.935 | 97.301 | 1072 | 38.90 | 11.94 |
| K | 1 | 2.750 | 10.959 | 39.887 | 78.116 | 35 | 1.07 | 0.27 |
| K | 1 | 2.734 | 10.821 | 39.862 | 78.104 | 34 | 1.05 | 0.26 |
| K | 1 | 2.704 | 10.993 | 39.908 | 78.127 | 36 | 1.09 | 0.28 |
| K | 1 | 2.741 | 10.887 | 39.882 | 78.114 | 35 | 1.06 | 0.27 |
| Rb | 1 | 2.804 | 8.110 | 39.406 | 77.873 | 43 | 0.28 | 0.07 |
| Rb | 1 | 2.789 | 8.476 | 39.477 | 77.908 | 48 | 0.31 | 0.08 |
| Rb | 1 | 2.804 | 8.515 | 39.482 | 77.911 | 48 | 0.31 | 0.08 |
| Rb | 1 | 2.795 | 8.331 | 39.446 | 77.893 | 46 | 0.30 | 0.08 |
| Tl | 1 | 2.787 | 4.645 | 38.966 | 77.651 | 31 | 0.04 | 0.01 |
| Tl | 1 | 2.783 | 4.733 | 38.976 | 77.656 | 33 | 0.04 | 0.01 |
| Tl | 1 | 2.768 | 4.766 | 38.981 | 77.659 | 34 | 0.04 | 0.01 |
| Tl | 1 | 2.748 | 4.813 | 38.986 | 77.661 | 34 | 0.04 | 0.01 |

### Ordering F3-1

The phonons are the learned potential's, from a supercell of 2520 atoms and a mesh of 8×6×6 wave vectors. Distances are those of its static structure, with no thermal expansion.

#### Near contacts

Each row is a set of contacts that symmetry makes equal, in the first shell of its two elements. Two elements are listed if their shortest distance is within 1.25 times the larger of their nearest-neighbour distances. A shell ends at the widest gap in their distances that begins within 1.35 times the shortest. σ² is in Å². The last column is the share of the two atoms' separate motion at 300 K that their moving together removes.

| Pair | Length (Å) | In the primitive cell | σ² at 20 K | σ² at 100 K | σ² at 200 K | σ² at 300 K | σ² at 450 K | σ² at 600 K | Correlation |
| --- | --- | --- | --- | --- | --- | --- | --- | --- | --- |
| P–O | 1.479 | 1 | 0.0013 | 0.0013 | 0.0013 | 0.0013 | 0.0014 | 0.0015 | 96% |
| P–O | 1.479 | 1 | 0.0013 | 0.0013 | 0.0013 | 0.0013 | 0.0014 | 0.0015 | 96% |
| P–O | 1.480 | 1 | 0.0013 | 0.0013 | 0.0013 | 0.0013 | 0.0014 | 0.0015 | 96% |
| P–O | 1.480 | 1 | 0.0013 | 0.0013 | 0.0013 | 0.0013 | 0.0014 | 0.0015 | 96% |
| P–O | 1.480 | 1 | 0.0013 | 0.0013 | 0.0013 | 0.0014 | 0.0014 | 0.0015 | 96% |
| P–O | 1.480 | 1 | 0.0013 | 0.0013 | 0.0013 | 0.0013 | 0.0014 | 0.0015 | 95% |
| P–O | 1.480 | 1 | 0.0013 | 0.0013 | 0.0013 | 0.0013 | 0.0014 | 0.0015 | 96% |
| P–O | 1.480 | 1 | 0.0013 | 0.0013 | 0.0013 | 0.0013 | 0.0014 | 0.0015 | 95% |
| P–O | 1.481 | 1 | 0.0013 | 0.0013 | 0.0013 | 0.0014 | 0.0014 | 0.0015 | 96% |
| P–O | 1.481 | 1 | 0.0013 | 0.0013 | 0.0013 | 0.0014 | 0.0014 | 0.0015 | 96% |
| P–O | 1.481 | 1 | 0.0013 | 0.0013 | 0.0013 | 0.0014 | 0.0014 | 0.0015 | 95% |
| P–O | 1.481 | 1 | 0.0013 | 0.0013 | 0.0013 | 0.0013 | 0.0014 | 0.0015 | 95% |
| P–O | 1.482 | 1 | 0.0013 | 0.0013 | 0.0013 | 0.0014 | 0.0014 | 0.0015 | 96% |
| P–O | 1.482 | 1 | 0.0013 | 0.0013 | 0.0013 | 0.0014 | 0.0014 | 0.0015 | 95% |
| P–O | 1.484 | 1 | 0.0013 | 0.0013 | 0.0013 | 0.0014 | 0.0014 | 0.0015 | 96% |
| P–O | 1.484 | 1 | 0.0013 | 0.0013 | 0.0013 | 0.0013 | 0.0014 | 0.0015 | 95% |
| P–O | 1.484 | 1 | 0.0013 | 0.0013 | 0.0013 | 0.0014 | 0.0014 | 0.0015 | 96% |
| P–O | 1.484 | 1 | 0.0013 | 0.0013 | 0.0014 | 0.0014 | 0.0014 | 0.0015 | 96% |
| P–O | 1.485 | 1 | 0.0013 | 0.0013 | 0.0013 | 0.0014 | 0.0014 | 0.0015 | 96% |
| P–O | 1.485 | 1 | 0.0013 | 0.0013 | 0.0014 | 0.0014 | 0.0014 | 0.0015 | 95% |
| P–O | 1.485 | 1 | 0.0013 | 0.0013 | 0.0014 | 0.0014 | 0.0014 | 0.0015 | 95% |
| P–O | 1.485 | 1 | 0.0014 | 0.0014 | 0.0014 | 0.0014 | 0.0014 | 0.0016 | 96% |
| P–O | 1.485 | 1 | 0.0013 | 0.0013 | 0.0014 | 0.0014 | 0.0014 | 0.0015 | 95% |
| P–O | 1.487 | 1 | 0.0014 | 0.0014 | 0.0014 | 0.0014 | 0.0014 | 0.0016 | 95% |
| P–O | 1.604 | 1 | 0.0018 | 0.0018 | 0.0019 | 0.0019 | 0.0022 | 0.0025 | 91% |
| P–O | 1.604 | 1 | 0.0018 | 0.0018 | 0.0019 | 0.0019 | 0.0022 | 0.0025 | 90% |
| P–O | 1.604 | 1 | 0.0018 | 0.0018 | 0.0019 | 0.0019 | 0.0022 | 0.0025 | 90% |
| P–O | 1.605 | 1 | 0.0018 | 0.0018 | 0.0019 | 0.0019 | 0.0022 | 0.0025 | 90% |
| P–O | 1.605 | 1 | 0.0018 | 0.0018 | 0.0019 | 0.0019 | 0.0022 | 0.0025 | 90% |
| P–O | 1.605 | 1 | 0.0018 | 0.0018 | 0.0019 | 0.0020 | 0.0022 | 0.0025 | 90% |
| P–O | 1.606 | 1 | 0.0018 | 0.0018 | 0.0019 | 0.0020 | 0.0022 | 0.0025 | 93% |
| P–O | 1.607 | 1 | 0.0018 | 0.0018 | 0.0019 | 0.0020 | 0.0022 | 0.0025 | 90% |
| P–O | 1.608 | 1 | 0.0018 | 0.0018 | 0.0019 | 0.0020 | 0.0022 | 0.0025 | 93% |
| P–O | 1.608 | 1 | 0.0018 | 0.0018 | 0.0019 | 0.0020 | 0.0022 | 0.0026 | 93% |
| P–O | 1.608 | 1 | 0.0018 | 0.0018 | 0.0019 | 0.0020 | 0.0022 | 0.0026 | 93% |
| P–O | 1.609 | 1 | 0.0018 | 0.0018 | 0.0019 | 0.0020 | 0.0022 | 0.0026 | 90% |
| P–O | 1.609 | 1 | 0.0018 | 0.0018 | 0.0019 | 0.0020 | 0.0022 | 0.0025 | 93% |
| P–O | 1.610 | 1 | 0.0018 | 0.0018 | 0.0019 | 0.0020 | 0.0022 | 0.0025 | 90% |
| P–O | 1.610 | 1 | 0.0018 | 0.0018 | 0.0019 | 0.0020 | 0.0022 | 0.0026 | 90% |
| P–O | 1.611 | 1 | 0.0018 | 0.0018 | 0.0019 | 0.0020 | 0.0022 | 0.0026 | 92% |
| P–O | 1.612 | 1 | 0.0018 | 0.0018 | 0.0019 | 0.0020 | 0.0022 | 0.0026 | 90% |
| P–O | 1.612 | 1 | 0.0018 | 0.0018 | 0.0019 | 0.0020 | 0.0022 | 0.0026 | 90% |
| P–O | 1.617 | 1 | 0.0019 | 0.0019 | 0.0019 | 0.0020 | 0.0023 | 0.0027 | 93% |
| P–O | 1.618 | 1 | 0.0019 | 0.0019 | 0.0019 | 0.0020 | 0.0023 | 0.0027 | 93% |
| P–O | 1.618 | 1 | 0.0019 | 0.0019 | 0.0019 | 0.0020 | 0.0023 | 0.0027 | 92% |
| P–O | 1.620 | 1 | 0.0019 | 0.0019 | 0.0019 | 0.0020 | 0.0023 | 0.0027 | 93% |
| P–O | 1.621 | 1 | 0.0019 | 0.0019 | 0.0019 | 0.0021 | 0.0023 | 0.0027 | 93% |
| P–O | 1.621 | 1 | 0.0019 | 0.0019 | 0.0020 | 0.0021 | 0.0023 | 0.0027 | 93% |
| K–O | 2.694 | 1 | 0.0062 | 0.0080 | 0.0125 | 0.0176 | 0.0256 | 0.0337 | 55% |
| K–O | 2.697 | 1 | 0.0060 | 0.0078 | 0.0122 | 0.0172 | 0.0249 | 0.0328 | 54% |
| K–O | 2.709 | 1 | 0.0061 | 0.0078 | 0.0121 | 0.0170 | 0.0247 | 0.0325 | 51% |
| K–O | 2.720 | 1 | 0.0065 | 0.0087 | 0.0139 | 0.0196 | 0.0285 | 0.0376 | 53% |
| K–O | 2.724 | 1 | 0.0063 | 0.0081 | 0.0126 | 0.0176 | 0.0256 | 0.0337 | 48% |
| K–O | 2.737 | 1 | 0.0068 | 0.0087 | 0.0136 | 0.0192 | 0.0279 | 0.0368 | 50% |
| K–O | 2.739 | 1 | 0.0068 | 0.0087 | 0.0136 | 0.0191 | 0.0277 | 0.0365 | 49% |
| K–O | 2.741 | 1 | 0.0067 | 0.0090 | 0.0144 | 0.0203 | 0.0296 | 0.0391 | 51% |
| K–O | 2.759 | 1 | 0.0065 | 0.0086 | 0.0136 | 0.0191 | 0.0278 | 0.0367 | 45% |
| K–O | 2.768 | 1 | 0.0068 | 0.0090 | 0.0141 | 0.0199 | 0.0290 | 0.0382 | 43% |
| K–O | 2.770 | 1 | 0.0071 | 0.0093 | 0.0147 | 0.0208 | 0.0303 | 0.0399 | 45% |
| K–O | 2.771 | 1 | 0.0071 | 0.0094 | 0.0151 | 0.0214 | 0.0312 | 0.0411 | 41% |
| K–O | 2.772 | 1 | 0.0067 | 0.0089 | 0.0141 | 0.0199 | 0.0290 | 0.0383 | 44% |
| K–O | 2.783 | 1 | 0.0073 | 0.0096 | 0.0153 | 0.0217 | 0.0316 | 0.0417 | 43% |
| K–O | 2.793 | 1 | 0.0073 | 0.0099 | 0.0160 | 0.0227 | 0.0331 | 0.0437 | 40% |
| K–O | 2.813 | 1 | 0.0074 | 0.0101 | 0.0162 | 0.0231 | 0.0337 | 0.0445 | 37% |
| K–O | 2.834 | 1 | 0.0073 | 0.0103 | 0.0170 | 0.0242 | 0.0355 | 0.0469 | 34% |
| K–O | 2.853 | 1 | 0.0077 | 0.0113 | 0.0188 | 0.0270 | 0.0396 | 0.0524 | 29% |
| K–O | 2.859 | 1 | 0.0078 | 0.0116 | 0.0195 | 0.0280 | 0.0411 | 0.0543 | 28% |
| K–O | 2.871 | 1 | 0.0077 | 0.0113 | 0.0188 | 0.0270 | 0.0396 | 0.0524 | 28% |
| K–O | 2.927 | 1 | 0.0099 | 0.0165 | 0.0289 | 0.0420 | 0.0622 | 0.0824 | 25% |
| K–O | 2.940 | 1 | 0.0100 | 0.0167 | 0.0294 | 0.0428 | 0.0633 | 0.0839 | 21% |
| K–O | 2.953 | 1 | 0.0101 | 0.0170 | 0.0300 | 0.0436 | 0.0645 | 0.0856 | 21% |
| K–O | 2.986 | 1 | 0.0110 | 0.0198 | 0.0355 | 0.0520 | 0.0770 | 0.1023 | 15% |
| K–O | 3.022 | 1 | 0.0104 | 0.0182 | 0.0322 | 0.0469 | 0.0694 | 0.0921 | 11% |
| K–O | 3.036 | 1 | 0.0111 | 0.0201 | 0.0360 | 0.0527 | 0.0781 | 0.1036 | 8% |
| K–O | 3.064 | 1 | 0.0109 | 0.0196 | 0.0350 | 0.0512 | 0.0759 | 0.1008 | 6% |
| K–O | 3.071 | 1 | 0.0106 | 0.0187 | 0.0333 | 0.0486 | 0.0719 | 0.0954 | 8% |
| Rb–O | 2.789 | 1 | 0.0048 | 0.0066 | 0.0106 | 0.0150 | 0.0218 | 0.0287 | 55% |
| Rb–O | 2.794 | 1 | 0.0048 | 0.0066 | 0.0105 | 0.0148 | 0.0214 | 0.0282 | 55% |
| Rb–O | 2.828 | 1 | 0.0053 | 0.0075 | 0.0122 | 0.0174 | 0.0254 | 0.0335 | 54% |
| Rb–O | 2.830 | 1 | 0.0053 | 0.0075 | 0.0123 | 0.0175 | 0.0255 | 0.0337 | 52% |
| Rb–O | 2.894 | 1 | 0.0060 | 0.0088 | 0.0146 | 0.0208 | 0.0305 | 0.0403 | 47% |
| Rb–O | 2.896 | 1 | 0.0067 | 0.0092 | 0.0150 | 0.0213 | 0.0312 | 0.0412 | 52% |
| Rb–O | 2.905 | 1 | 0.0062 | 0.0092 | 0.0153 | 0.0220 | 0.0322 | 0.0426 | 46% |
| Rb–O | 2.909 | 1 | 0.0048 | 0.0066 | 0.0104 | 0.0146 | 0.0211 | 0.0278 | 52% |
| Rb–O | 2.916 | 1 | 0.0063 | 0.0089 | 0.0145 | 0.0207 | 0.0302 | 0.0399 | 50% |
| Rb–O | 2.916 | 1 | 0.0069 | 0.0096 | 0.0157 | 0.0224 | 0.0328 | 0.0434 | 49% |
| Rb–O | 2.921 | 1 | 0.0064 | 0.0091 | 0.0149 | 0.0212 | 0.0311 | 0.0411 | 49% |
| Rb–O | 2.921 | 1 | 0.0064 | 0.0091 | 0.0148 | 0.0211 | 0.0309 | 0.0409 | 47% |
| Rb–O | 2.930 | 1 | 0.0050 | 0.0070 | 0.0112 | 0.0158 | 0.0229 | 0.0302 | 51% |
| Rb–O | 2.930 | 1 | 0.0063 | 0.0095 | 0.0159 | 0.0228 | 0.0335 | 0.0443 | 42% |
| Rb–O | 2.930 | 1 | 0.0053 | 0.0073 | 0.0116 | 0.0164 | 0.0239 | 0.0315 | 51% |
| Rb–O | 2.932 | 1 | 0.0050 | 0.0070 | 0.0112 | 0.0158 | 0.0229 | 0.0302 | 51% |
| Rb–O | 2.934 | 1 | 0.0071 | 0.0102 | 0.0170 | 0.0243 | 0.0357 | 0.0472 | 47% |
| Rb–O | 2.944 | 1 | 0.0071 | 0.0102 | 0.0169 | 0.0242 | 0.0355 | 0.0469 | 46% |
| Rb–O | 2.958 | 1 | 0.0070 | 0.0104 | 0.0174 | 0.0249 | 0.0366 | 0.0484 | 44% |
| Rb–O | 2.973 | 1 | 0.0069 | 0.0108 | 0.0183 | 0.0264 | 0.0389 | 0.0515 | 38% |
| Rb–O | 2.987 | 1 | 0.0070 | 0.0103 | 0.0171 | 0.0246 | 0.0361 | 0.0477 | 38% |
| Rb–O | 2.998 | 1 | 0.0071 | 0.0105 | 0.0175 | 0.0251 | 0.0369 | 0.0488 | 38% |
| Rb–O | 3.008 | 1 | 0.0074 | 0.0112 | 0.0189 | 0.0272 | 0.0400 | 0.0530 | 34% |
| Rb–O | 3.035 | 1 | 0.0080 | 0.0127 | 0.0218 | 0.0315 | 0.0465 | 0.0616 | 35% |
| Rb–O | 3.048 | 1 | 0.0083 | 0.0137 | 0.0237 | 0.0345 | 0.0509 | 0.0675 | 31% |
| Rb–O | 3.052 | 1 | 0.0077 | 0.0122 | 0.0208 | 0.0301 | 0.0444 | 0.0588 | 32% |
| Rb–O | 3.071 | 1 | 0.0086 | 0.0144 | 0.0252 | 0.0367 | 0.0543 | 0.0720 | 31% |
| Rb–O | 3.099 | 1 | 0.0089 | 0.0156 | 0.0277 | 0.0404 | 0.0598 | 0.0793 | 26% |
| Rb–O | 3.101 | 1 | 0.0058 | 0.0099 | 0.0170 | 0.0245 | 0.0361 | 0.0477 | 36% |
| Rb–O | 3.147 | 1 | 0.0059 | 0.0103 | 0.0178 | 0.0258 | 0.0379 | 0.0502 | 34% |
| Rb–O | 3.176 | 1 | 0.0061 | 0.0107 | 0.0187 | 0.0271 | 0.0399 | 0.0528 | 33% |
| Rb–O | 3.181 | 1 | 0.0063 | 0.0113 | 0.0197 | 0.0286 | 0.0421 | 0.0558 | 29% |
| Tl–O | 2.722 | 1 | 0.0050 | 0.0082 | 0.0139 | 0.0200 | 0.0294 | 0.0388 | 51% |
| Tl–O | 2.745 | 1 | 0.0052 | 0.0095 | 0.0165 | 0.0239 | 0.0352 | 0.0466 | 43% |
| Tl–O | 2.746 | 1 | 0.0051 | 0.0091 | 0.0157 | 0.0228 | 0.0335 | 0.0444 | 43% |
| Tl–O | 2.746 | 1 | 0.0051 | 0.0086 | 0.0147 | 0.0212 | 0.0311 | 0.0411 | 48% |
| Tl–O | 2.795 | 1 | 0.0067 | 0.0106 | 0.0182 | 0.0263 | 0.0387 | 0.0512 | 46% |
| Tl–O | 2.813 | 1 | 0.0067 | 0.0108 | 0.0185 | 0.0267 | 0.0393 | 0.0521 | 45% |
| Tl–O | 2.821 | 1 | 0.0060 | 0.0101 | 0.0174 | 0.0251 | 0.0369 | 0.0489 | 39% |
| Tl–O | 2.830 | 1 | 0.0056 | 0.0097 | 0.0167 | 0.0242 | 0.0357 | 0.0472 | 38% |
| Tl–O | 2.844 | 1 | 0.0062 | 0.0105 | 0.0180 | 0.0261 | 0.0385 | 0.0510 | 38% |
| Tl–O | 2.853 | 1 | 0.0056 | 0.0097 | 0.0167 | 0.0241 | 0.0355 | 0.0470 | 38% |
| Tl–O | 2.860 | 1 | 0.0061 | 0.0106 | 0.0184 | 0.0266 | 0.0393 | 0.0520 | 35% |
| Tl–O | 2.884 | 1 | 0.0062 | 0.0108 | 0.0187 | 0.0271 | 0.0400 | 0.0531 | 32% |
| Tl–O | 2.923 | 1 | 0.0070 | 0.0138 | 0.0249 | 0.0364 | 0.0539 | 0.0715 | 26% |
| Tl–O | 2.923 | 1 | 0.0059 | 0.0110 | 0.0193 | 0.0281 | 0.0415 | 0.0550 | 31% |
| Tl–O | 2.940 | 1 | 0.0071 | 0.0142 | 0.0256 | 0.0375 | 0.0556 | 0.0737 | 24% |
| Tl–O | 2.948 | 1 | 0.0063 | 0.0118 | 0.0209 | 0.0304 | 0.0450 | 0.0597 | 27% |
| Tl–O | 2.954 | 1 | 0.0075 | 0.0146 | 0.0261 | 0.0381 | 0.0565 | 0.0750 | 27% |
| Tl–O | 2.982 | 1 | 0.0076 | 0.0151 | 0.0272 | 0.0398 | 0.0590 | 0.0783 | 21% |
| Tl–O | 2.997 | 1 | 0.0048 | 0.0078 | 0.0132 | 0.0189 | 0.0277 | 0.0366 | 45% |
| Tl–O | 3.003 | 1 | 0.0049 | 0.0080 | 0.0135 | 0.0193 | 0.0283 | 0.0374 | 46% |
| Tl–O | 3.069 | 1 | 0.0084 | 0.0165 | 0.0299 | 0.0438 | 0.0649 | 0.0862 | 22% |
| Tl–O | 3.079 | 1 | 0.0090 | 0.0183 | 0.0334 | 0.0491 | 0.0730 | 0.0969 | 20% |
| Tl–O | 3.090 | 1 | 0.0087 | 0.0177 | 0.0324 | 0.0476 | 0.0707 | 0.0940 | 20% |
| Tl–O | 3.096 | 1 | 0.0079 | 0.0152 | 0.0274 | 0.0401 | 0.0594 | 0.0789 | 16% |
| Tl–O | 3.099 | 1 | 0.0087 | 0.0177 | 0.0325 | 0.0477 | 0.0709 | 0.0942 | 19% |
| Tl–O | 3.116 | 1 | 0.0079 | 0.0151 | 0.0271 | 0.0397 | 0.0588 | 0.0781 | 19% |
| Tl–O | 3.127 | 1 | 0.0084 | 0.0168 | 0.0304 | 0.0446 | 0.0662 | 0.0879 | 13% |
| Tl–O | 3.131 | 1 | 0.0052 | 0.0103 | 0.0183 | 0.0265 | 0.0391 | 0.0518 | 37% |
| Tl–O | 3.138 | 1 | 0.0088 | 0.0183 | 0.0334 | 0.0491 | 0.0730 | 0.0970 | 11% |
| Tl–O | 3.164 | 1 | 0.0055 | 0.0114 | 0.0204 | 0.0297 | 0.0439 | 0.0582 | 31% |
| Rb–P | 3.438 | 1 | 0.0036 | 0.0057 | 0.0098 | 0.0141 | 0.0208 | 0.0275 | 57% |
| Rb–P | 3.438 | 1 | 0.0036 | 0.0056 | 0.0095 | 0.0136 | 0.0200 | 0.0265 | 58% |
| Rb–P | 3.439 | 1 | 0.0037 | 0.0060 | 0.0103 | 0.0148 | 0.0218 | 0.0289 | 56% |
| Rb–P | 3.441 | 1 | 0.0036 | 0.0057 | 0.0097 | 0.0140 | 0.0206 | 0.0272 | 57% |
| Rb–P | 3.612 | 1 | 0.0036 | 0.0054 | 0.0092 | 0.0132 | 0.0194 | 0.0257 | 54% |
| Rb–P | 3.627 | 1 | 0.0036 | 0.0055 | 0.0093 | 0.0133 | 0.0196 | 0.0259 | 54% |
| Rb–P | 3.631 | 1 | 0.0036 | 0.0056 | 0.0096 | 0.0138 | 0.0203 | 0.0269 | 52% |
| Rb–P | 3.666 | 1 | 0.0038 | 0.0062 | 0.0107 | 0.0154 | 0.0227 | 0.0301 | 50% |
| Rb–P | 3.690 | 1 | 0.0040 | 0.0067 | 0.0117 | 0.0170 | 0.0251 | 0.0333 | 52% |
| Rb–P | 3.694 | 1 | 0.0042 | 0.0071 | 0.0124 | 0.0181 | 0.0267 | 0.0353 | 51% |
| Rb–P | 3.708 | 1 | 0.0041 | 0.0069 | 0.0121 | 0.0175 | 0.0259 | 0.0343 | 49% |
| Rb–P | 3.711 | 1 | 0.0041 | 0.0069 | 0.0121 | 0.0175 | 0.0259 | 0.0343 | 51% |
| Rb–P | 3.915 | 1 | 0.0043 | 0.0077 | 0.0136 | 0.0199 | 0.0294 | 0.0390 | 38% |
| Rb–P | 3.935 | 1 | 0.0041 | 0.0069 | 0.0122 | 0.0177 | 0.0262 | 0.0347 | 41% |
| Rb–P | 3.935 | 1 | 0.0042 | 0.0077 | 0.0137 | 0.0200 | 0.0296 | 0.0392 | 35% |
| Rb–P | 3.942 | 1 | 0.0039 | 0.0066 | 0.0114 | 0.0166 | 0.0245 | 0.0324 | 45% |
| Rb–P | 3.949 | 1 | 0.0040 | 0.0068 | 0.0119 | 0.0173 | 0.0255 | 0.0338 | 45% |
| Rb–P | 4.004 | 1 | 0.0037 | 0.0061 | 0.0105 | 0.0152 | 0.0224 | 0.0296 | 50% |
| Rb–P | 4.006 | 1 | 0.0040 | 0.0068 | 0.0119 | 0.0173 | 0.0256 | 0.0339 | 50% |
| Rb–P | 4.011 | 1 | 0.0039 | 0.0066 | 0.0114 | 0.0166 | 0.0245 | 0.0324 | 50% |
| Rb–P | 4.019 | 1 | 0.0042 | 0.0073 | 0.0130 | 0.0189 | 0.0279 | 0.0370 | 38% |
| Rb–P | 4.021 | 1 | 0.0037 | 0.0060 | 0.0104 | 0.0150 | 0.0221 | 0.0292 | 50% |
| Rb–P | 4.035 | 1 | 0.0040 | 0.0070 | 0.0123 | 0.0179 | 0.0265 | 0.0351 | 40% |
| Rb–P | 4.050 | 1 | 0.0042 | 0.0074 | 0.0131 | 0.0191 | 0.0283 | 0.0375 | 38% |
| Rb–P | 4.372 | 1 | 0.0050 | 0.0100 | 0.0183 | 0.0269 | 0.0400 | 0.0531 | 29% |
| Rb–P | 4.420 | 1 | 0.0052 | 0.0110 | 0.0202 | 0.0297 | 0.0441 | 0.0586 | 24% |
| Rb–P | 4.442 | 1 | 0.0050 | 0.0101 | 0.0185 | 0.0272 | 0.0404 | 0.0536 | 28% |
| Rb–P | 4.454 | 1 | 0.0051 | 0.0103 | 0.0189 | 0.0278 | 0.0413 | 0.0548 | 27% |
| Tl–P | 3.375 | 1 | 0.0031 | 0.0059 | 0.0106 | 0.0154 | 0.0228 | 0.0302 | 56% |
| Tl–P | 3.388 | 1 | 0.0031 | 0.0059 | 0.0105 | 0.0152 | 0.0225 | 0.0298 | 57% |
| Tl–P | 3.707 | 1 | 0.0039 | 0.0088 | 0.0163 | 0.0240 | 0.0357 | 0.0474 | 42% |
| Tl–P | 3.722 | 1 | 0.0041 | 0.0096 | 0.0178 | 0.0263 | 0.0390 | 0.0519 | 35% |
| Tl–P | 3.730 | 1 | 0.0038 | 0.0081 | 0.0149 | 0.0219 | 0.0326 | 0.0432 | 36% |
| Tl–P | 3.735 | 1 | 0.0036 | 0.0073 | 0.0132 | 0.0194 | 0.0287 | 0.0381 | 45% |
| Tl–P | 3.736 | 1 | 0.0039 | 0.0087 | 0.0160 | 0.0236 | 0.0351 | 0.0466 | 32% |
| Tl–P | 3.747 | 1 | 0.0036 | 0.0074 | 0.0135 | 0.0197 | 0.0293 | 0.0389 | 44% |
| Tl–P | 3.831 | 1 | 0.0038 | 0.0084 | 0.0156 | 0.0229 | 0.0340 | 0.0452 | 34% |
| Tl–P | 3.845 | 1 | 0.0039 | 0.0085 | 0.0157 | 0.0231 | 0.0344 | 0.0457 | 34% |
| Tl–P | 3.847 | 1 | 0.0037 | 0.0082 | 0.0151 | 0.0222 | 0.0329 | 0.0438 | 41% |
| Tl–P | 3.855 | 1 | 0.0038 | 0.0087 | 0.0161 | 0.0237 | 0.0353 | 0.0468 | 37% |
| Tl–P | 3.877 | 1 | 0.0036 | 0.0077 | 0.0142 | 0.0208 | 0.0308 | 0.0409 | 39% |
| Tl–P | 3.890 | 1 | 0.0037 | 0.0079 | 0.0145 | 0.0214 | 0.0317 | 0.0421 | 38% |
| Tl–P | 3.895 | 1 | 0.0035 | 0.0073 | 0.0133 | 0.0195 | 0.0288 | 0.0383 | 42% |
| Tl–P | 3.909 | 1 | 0.0035 | 0.0073 | 0.0133 | 0.0195 | 0.0289 | 0.0384 | 42% |
| Tl–P | 3.922 | 1 | 0.0041 | 0.0096 | 0.0178 | 0.0263 | 0.0391 | 0.0520 | 29% |
| Tl–P | 3.932 | 1 | 0.0037 | 0.0084 | 0.0155 | 0.0228 | 0.0339 | 0.0450 | 41% |
| Tl–P | 3.940 | 1 | 0.0037 | 0.0081 | 0.0149 | 0.0219 | 0.0325 | 0.0431 | 40% |
| Tl–P | 3.946 | 1 | 0.0042 | 0.0099 | 0.0185 | 0.0273 | 0.0407 | 0.0540 | 28% |
| Tl–P | 3.949 | 1 | 0.0041 | 0.0097 | 0.0182 | 0.0268 | 0.0399 | 0.0530 | 27% |
| Tl–P | 3.954 | 1 | 0.0042 | 0.0099 | 0.0185 | 0.0272 | 0.0405 | 0.0539 | 29% |
| Tl–P | 4.018 | 1 | 0.0039 | 0.0087 | 0.0161 | 0.0237 | 0.0352 | 0.0468 | 34% |
| Tl–P | 4.023 | 1 | 0.0038 | 0.0084 | 0.0156 | 0.0229 | 0.0340 | 0.0452 | 36% |
| Tl–P | 4.033 | 1 | 0.0036 | 0.0077 | 0.0142 | 0.0208 | 0.0308 | 0.0410 | 37% |
| Tl–P | 4.052 | 1 | 0.0036 | 0.0077 | 0.0141 | 0.0207 | 0.0307 | 0.0407 | 37% |
| Tl–P | 4.390 | 1 | 0.0042 | 0.0100 | 0.0186 | 0.0275 | 0.0409 | 0.0544 | 31% |
| Tl–P | 4.411 | 1 | 0.0044 | 0.0110 | 0.0206 | 0.0305 | 0.0454 | 0.0604 | 28% |

Where a shell is narrow, a measurement sees its thermal σ² and the static variance of its lengths added together. By kind, and split at any gap of over 0.2 Å, these are:

| Pair | Contacts in the primitive cell | Mean length (Å) | Static variance (Å²) | Thermal σ² at 20 K (Å²) | At 300 K | Range of lengths (Å) | Range of σ² at 300 K |
| --- | --- | --- | --- | --- | --- | --- | --- |
| P–O | 48 | 1.546 | 0.0041 | 0.0016 | 0.0017 | 1.479 to 1.621 | 0.0013 to 0.0021 |
| K–O | 28 | 2.836 | 0.0135 | 0.0079 | 0.0287 | 2.694 to 3.071 | 0.0170 to 0.0527 |
| Rb–O | 32 | 2.967 | 0.0101 | 0.0065 | 0.0236 | 2.789 to 3.181 | 0.0146 to 0.0404 |
| Tl–O | 30 | 2.948 | 0.0186 | 0.0066 | 0.0320 | 2.722 to 3.164 | 0.0189 to 0.0491 |
| Rb–P from 3.44 Å | 12 | 3.591 | 0.0125 | 0.0038 | 0.0152 | 3.438 to 3.711 | 0.0132 to 0.0181 |
| Rb–P from 3.92 Å | 12 | 3.985 | 0.0020 | 0.0040 | 0.0176 | 3.915 to 4.050 | 0.0150 to 0.0200 |
| Rb–P from 4.37 Å | 4 | 4.422 | 0.0010 | 0.0051 | 0.0279 | 4.372 to 4.454 | 0.0269 to 0.0297 |
| Tl–P from 3.38 Å | 2 | 3.381 | 0.0000 | 0.0031 | 0.0153 | 3.375 to 3.388 | 0.0152 to 0.0154 |
| Tl–P from 3.71 Å | 24 | 3.879 | 0.0108 | 0.0038 | 0.0229 | 3.707 to 4.052 | 0.0194 to 0.0273 |
| Tl–P from 4.39 Å | 2 | 4.400 | 0.0001 | 0.0043 | 0.0290 | 4.390 to 4.411 | 0.0275 to 0.0305 |

#### Pair distribution

Every pair within 13.5 Å adds a Gaussian of variance σ² at its distance. With ρᵢⱼ(r) the pairs of two elements per Å and per atom, each counted from both of its atoms, ρ the atoms per Å³ and w an element's weight, G(r) = Σ wᵢ·wⱼ·ρᵢⱼ(r)/(⟨w⟩²·r) − 4πr·ρ. Here ρ = 1/16.831. For X-rays w is taken as the atomic number, and for neutrons it is the natural element's scattering length in pymatgen's table. At 300 K, in 1/Å²:

| r (Å) | X-rays | neutrons |
| --- | --- | --- |
| 1.20 | −0.90 | −0.90 |
| 1.30 | −0.97 | −0.97 |
| 1.40 | −0.83 | −0.60 |
| 1.50 | 1.13 | 3.62 |
| 1.60 | 0.63 | 2.65 |
| 1.70 | −1.03 | −0.76 |
| 1.80 | −1.34 | −1.34 |
| 1.90 | −1.42 | −1.42 |
| 2.00 | −1.49 | −1.49 |
| 2.10 | −1.57 | −1.57 |
| 2.20 | −1.64 | −1.64 |
| 2.30 | −1.66 | −1.51 |
| 2.40 | −1.30 | 0.16 |
| 2.50 | −0.60 | 2.72 |
| 2.60 | −0.48 | 1.64 |
| 2.70 | −0.37 | −0.37 |
| 2.80 | 0.26 | 0.05 |
| 2.90 | 1.00 | 0.85 |
| 3.00 | 0.41 | 0.48 |
| 3.10 | −0.37 | 0.07 |
| 3.20 | −0.77 | −0.11 |
| 3.30 | −0.95 | −0.38 |
| 3.40 | −0.87 | −0.59 |
| 3.50 | −0.52 | −0.66 |
| 3.60 | 0.23 | −0.49 |
| 3.70 | 0.99 | −0.41 |
| 3.80 | 1.31 | −0.61 |
| 3.90 | 1.35 | −0.59 |
| 4.00 | 1.31 | −0.11 |
| 4.10 | 0.71 | −0.75 |
| 4.20 | 0.53 | −1.08 |
| 4.30 | 0.96 | −0.59 |
| 4.40 | 1.41 | 0.24 |
| 4.50 | 1.51 | 1.16 |
| 4.60 | 1.07 | 1.60 |
| 4.70 | 0.39 | 1.43 |
| 4.80 | −0.08 | 1.06 |
| 4.90 | −0.31 | 0.63 |
| 5.00 | −0.42 | 0.30 |
| 5.10 | −0.50 | 0.04 |
| 5.20 | −0.55 | −0.14 |
| 5.30 | −0.60 | −0.19 |
| 5.40 | −0.68 | −0.15 |
| 5.50 | −0.76 | −0.11 |
| 5.60 | −0.76 | −0.18 |
| 5.70 | −0.49 | −0.26 |
| 5.80 | 0.01 | −0.23 |
| 5.90 | 0.36 | −0.22 |
| 6.00 | 0.29 | −0.31 |
| 6.10 | −0.22 | −0.58 |
| 6.20 | −1.00 | −0.98 |
| 6.30 | −1.72 | −1.22 |
| 6.40 | −2.17 | −1.17 |
| 6.50 | −2.33 | −0.94 |
| 6.60 | −2.29 | −0.72 |
| 6.70 | −2.05 | −0.46 |
| 6.80 | −1.55 | −0.02 |
| 6.90 | −0.76 | 0.53 |
| 7.00 | 0.38 | 1.06 |
| 7.10 | 1.72 | 1.54 |
| 7.20 | 2.76 | 1.67 |
| 7.30 | 3.14 | 1.30 |
| 7.40 | 2.90 | 0.66 |
| 7.50 | 2.37 | 0.16 |
| 7.60 | 1.84 | 0.07 |
| 7.70 | 1.28 | 0.21 |
| 7.80 | 0.63 | 0.34 |
| 7.90 | 0.01 | 0.41 |
| 8.00 | −0.38 | 0.47 |

#### Kinetic energies and isotopes

An atom's kinetic energy K is half of its share of every mode's energy, and its mean force constant is its mass times its mean square angular frequency. K exceeds the classical 3kT/2 by an amount that, when hot, goes as the force constant over the mass, so among one element's sites the stiffest draws the heavy isotopes most. Modes too soft to count elsewhere are given their classical energy here. For a nominal isotope one unit heavier than the element's mean mass m, whether or not it has one, ln β = (K/kT − 3/2)/(m + 1), to first order in the mass. For the first site below at 300 K that is (60.958/25.852 − 1.5)/(16.00 + 1) = 50.47×10⁻³. Between two phases at equilibrium the difference of their 1000 ln β is the vibrational part of the fractionation, per thousand. In the heaviest elements the nucleus's size matters more.

| Element | Atoms | Nearest neighbour (Å) | K at 20 K (meV) | K at 300 K | K at 600 K | Force constant (N/m) | 1000 ln β at 300 K | At 600 K |
| --- | --- | --- | --- | --- | --- | --- | --- | --- |
| O | 1 | 1.480 | 45.467 | 60.958 | 91.134 | 381 | 50.47 | 15.45 |
| O | 1 | 1.604 | 52.990 | 64.284 | 92.440 | 404 | 58.04 | 16.93 |
| O | 1 | 1.606 | 52.953 | 64.422 | 92.589 | 409 | 58.35 | 17.10 |
| O | 1 | 1.485 | 45.872 | 60.837 | 90.983 | 375 | 50.20 | 15.28 |
| O | 1 | 1.485 | 44.986 | 60.507 | 90.797 | 370 | 49.45 | 15.07 |
| O | 1 | 1.485 | 44.774 | 60.380 | 90.715 | 368 | 49.16 | 14.97 |
| O | 1 | 1.485 | 45.293 | 60.477 | 90.744 | 368 | 49.38 | 15.00 |
| O | 1 | 1.608 | 53.133 | 64.433 | 92.562 | 408 | 58.38 | 17.07 |
| O | 1 | 1.605 | 52.845 | 64.243 | 92.432 | 404 | 57.95 | 16.92 |
| O | 1 | 1.479 | 45.414 | 60.934 | 91.124 | 380 | 50.42 | 15.44 |
| O | 1 | 1.484 | 45.735 | 60.795 | 90.962 | 375 | 50.10 | 15.25 |
| O | 1 | 1.484 | 45.132 | 60.646 | 90.905 | 373 | 49.76 | 15.19 |
| O | 1 | 1.482 | 44.981 | 60.621 | 90.891 | 373 | 49.71 | 15.17 |
| O | 1 | 1.604 | 52.945 | 64.227 | 92.403 | 403 | 57.91 | 16.89 |
| O | 1 | 1.608 | 52.744 | 64.197 | 92.428 | 404 | 57.84 | 16.92 |
| O | 1 | 1.479 | 45.264 | 60.812 | 91.036 | 378 | 50.14 | 15.34 |
| O | 1 | 1.480 | 46.000 | 61.060 | 91.178 | 382 | 50.70 | 15.50 |
| O | 1 | 1.480 | 45.164 | 60.624 | 90.901 | 374 | 49.71 | 15.18 |
| O | 1 | 1.484 | 45.833 | 60.787 | 90.948 | 374 | 50.08 | 15.24 |
| O | 1 | 1.609 | 53.258 | 64.536 | 92.627 | 410 | 58.61 | 17.15 |
| O | 1 | 1.605 | 52.620 | 64.091 | 92.333 | 401 | 57.60 | 16.81 |
| O | 1 | 1.481 | 44.794 | 60.572 | 90.875 | 373 | 49.59 | 15.15 |
| O | 1 | 1.480 | 45.920 | 61.020 | 91.154 | 381 | 50.61 | 15.47 |
| O | 1 | 1.481 | 45.195 | 60.581 | 90.858 | 372 | 49.61 | 15.13 |
| O | 1 | 1.480 | 44.756 | 60.568 | 90.875 | 373 | 49.58 | 15.15 |
| O | 1 | 1.605 | 52.348 | 64.009 | 92.323 | 401 | 57.41 | 16.80 |
| O | 1 | 1.484 | 44.666 | 60.374 | 90.718 | 368 | 49.14 | 14.98 |
| O | 1 | 1.608 | 52.763 | 64.233 | 92.449 | 405 | 57.92 | 16.94 |
| O | 1 | 1.482 | 45.603 | 60.742 | 90.949 | 375 | 49.98 | 15.24 |
| O | 1 | 1.481 | 45.545 | 60.747 | 90.961 | 375 | 49.99 | 15.25 |
| O | 1 | 1.481 | 45.703 | 60.928 | 91.094 | 379 | 50.40 | 15.40 |
| O | 1 | 1.610 | 52.473 | 64.063 | 92.362 | 403 | 57.54 | 16.85 |
| O | 1 | 1.604 | 52.582 | 64.147 | 92.404 | 404 | 57.73 | 16.89 |
| O | 1 | 1.480 | 46.311 | 61.233 | 91.286 | 385 | 51.10 | 15.62 |
| O | 1 | 1.487 | 44.585 | 60.201 | 90.576 | 363 | 48.75 | 14.81 |
| O | 1 | 1.485 | 44.742 | 60.382 | 90.716 | 368 | 49.16 | 14.97 |
| P | 1 | 1.485 | 59.478 | 70.645 | 97.062 | 1056 | 38.55 | 11.80 |
| P | 1 | 1.480 | 59.266 | 70.538 | 97.037 | 1057 | 38.42 | 11.78 |
| P | 1 | 1.479 | 59.329 | 70.591 | 97.076 | 1059 | 38.49 | 11.81 |
| P | 1 | 1.484 | 59.555 | 70.711 | 97.107 | 1059 | 38.63 | 11.83 |
| P | 1 | 1.479 | 59.305 | 70.588 | 97.089 | 1061 | 38.48 | 11.82 |
| P | 1 | 1.480 | 58.984 | 70.310 | 96.876 | 1047 | 38.15 | 11.69 |
| P | 1 | 1.480 | 59.160 | 70.435 | 96.973 | 1054 | 38.30 | 11.75 |
| P | 1 | 1.484 | 59.568 | 70.710 | 97.104 | 1058 | 38.63 | 11.82 |
| P | 1 | 1.484 | 59.435 | 70.613 | 97.039 | 1055 | 38.51 | 11.79 |
| P | 1 | 1.480 | 59.045 | 70.352 | 96.907 | 1049 | 38.20 | 11.71 |
| P | 1 | 1.480 | 59.516 | 70.647 | 97.071 | 1057 | 38.55 | 11.80 |
| P | 1 | 1.481 | 59.449 | 70.611 | 97.053 | 1056 | 38.51 | 11.79 |
| K | 1 | 2.697 | 11.372 | 39.978 | 78.162 | 38 | 1.16 | 0.29 |
| K | 1 | 2.709 | 11.406 | 39.989 | 78.168 | 38 | 1.17 | 0.29 |
| K | 1 | 2.737 | 11.426 | 39.987 | 78.167 | 38 | 1.17 | 0.29 |
| K | 1 | 2.694 | 11.374 | 39.978 | 78.162 | 38 | 1.16 | 0.29 |
| Rb | 1 | 2.789 | 8.166 | 39.414 | 77.877 | 44 | 0.28 | 0.07 |
| Rb | 1 | 2.830 | 7.917 | 39.378 | 77.858 | 41 | 0.27 | 0.07 |
| Rb | 1 | 2.828 | 7.921 | 39.375 | 77.857 | 41 | 0.27 | 0.07 |
| Rb | 1 | 2.794 | 8.233 | 39.428 | 77.884 | 45 | 0.29 | 0.07 |
| Tl | 1 | 2.746 | 4.860 | 38.989 | 77.663 | 35 | 0.04 | 0.01 |
| Tl | 1 | 2.722 | 4.890 | 38.993 | 77.665 | 35 | 0.04 | 0.01 |
| Tl | 1 | 2.746 | 4.784 | 38.983 | 77.660 | 34 | 0.04 | 0.01 |
| Tl | 1 | 2.745 | 4.738 | 38.979 | 77.658 | 33 | 0.04 | 0.01 |

### Ordering F3-1576

The phonons are the learned potential's, from a supercell of 2520 atoms and a mesh of 8×6×6 wave vectors. Distances are those of its static structure, with no thermal expansion.

#### Near contacts

Each row is a set of contacts that symmetry makes equal, in the first shell of its two elements. Two elements are listed if their shortest distance is within 1.25 times the larger of their nearest-neighbour distances. A shell ends at the widest gap in their distances that begins within 1.35 times the shortest. σ² is in Å². The last column is the share of the two atoms' separate motion at 300 K that their moving together removes.

| Pair | Length (Å) | In the primitive cell | σ² at 20 K | σ² at 100 K | σ² at 200 K | σ² at 300 K | σ² at 450 K | σ² at 600 K | Correlation |
| --- | --- | --- | --- | --- | --- | --- | --- | --- | --- |
| P–O | 1.478 | 1 | 0.0013 | 0.0013 | 0.0013 | 0.0013 | 0.0014 | 0.0015 | 96% |
| P–O | 1.479 | 1 | 0.0013 | 0.0013 | 0.0013 | 0.0013 | 0.0014 | 0.0015 | 96% |
| P–O | 1.480 | 1 | 0.0013 | 0.0013 | 0.0013 | 0.0013 | 0.0014 | 0.0015 | 96% |
| P–O | 1.480 | 1 | 0.0013 | 0.0013 | 0.0013 | 0.0013 | 0.0014 | 0.0015 | 96% |
| P–O | 1.481 | 1 | 0.0013 | 0.0013 | 0.0013 | 0.0013 | 0.0014 | 0.0015 | 96% |
| P–O | 1.481 | 1 | 0.0013 | 0.0013 | 0.0013 | 0.0013 | 0.0014 | 0.0015 | 96% |
| P–O | 1.481 | 1 | 0.0013 | 0.0013 | 0.0013 | 0.0014 | 0.0014 | 0.0015 | 96% |
| P–O | 1.481 | 1 | 0.0013 | 0.0013 | 0.0013 | 0.0013 | 0.0014 | 0.0015 | 95% |
| P–O | 1.481 | 1 | 0.0013 | 0.0013 | 0.0013 | 0.0013 | 0.0014 | 0.0015 | 96% |
| P–O | 1.481 | 1 | 0.0013 | 0.0013 | 0.0013 | 0.0013 | 0.0014 | 0.0015 | 97% |
| P–O | 1.481 | 1 | 0.0013 | 0.0013 | 0.0013 | 0.0013 | 0.0014 | 0.0015 | 96% |
| P–O | 1.481 | 1 | 0.0013 | 0.0013 | 0.0013 | 0.0013 | 0.0014 | 0.0015 | 96% |
| P–O | 1.483 | 1 | 0.0013 | 0.0013 | 0.0013 | 0.0014 | 0.0014 | 0.0015 | 96% |
| P–O | 1.483 | 1 | 0.0013 | 0.0013 | 0.0013 | 0.0013 | 0.0014 | 0.0015 | 95% |
| P–O | 1.483 | 1 | 0.0013 | 0.0013 | 0.0013 | 0.0014 | 0.0014 | 0.0015 | 96% |
| P–O | 1.484 | 1 | 0.0013 | 0.0013 | 0.0013 | 0.0014 | 0.0014 | 0.0015 | 96% |
| P–O | 1.484 | 1 | 0.0013 | 0.0014 | 0.0014 | 0.0014 | 0.0014 | 0.0015 | 96% |
| P–O | 1.484 | 1 | 0.0014 | 0.0014 | 0.0014 | 0.0014 | 0.0014 | 0.0016 | 95% |
| P–O | 1.484 | 1 | 0.0013 | 0.0013 | 0.0013 | 0.0014 | 0.0014 | 0.0015 | 95% |
| P–O | 1.484 | 1 | 0.0013 | 0.0013 | 0.0013 | 0.0014 | 0.0014 | 0.0015 | 96% |
| P–O | 1.485 | 1 | 0.0014 | 0.0014 | 0.0014 | 0.0014 | 0.0014 | 0.0016 | 95% |
| P–O | 1.485 | 1 | 0.0013 | 0.0013 | 0.0013 | 0.0014 | 0.0014 | 0.0015 | 95% |
| P–O | 1.486 | 1 | 0.0014 | 0.0014 | 0.0014 | 0.0014 | 0.0014 | 0.0015 | 95% |
| P–O | 1.486 | 1 | 0.0014 | 0.0014 | 0.0014 | 0.0014 | 0.0014 | 0.0016 | 95% |
| P–O | 1.602 | 1 | 0.0018 | 0.0018 | 0.0019 | 0.0019 | 0.0022 | 0.0025 | 91% |
| P–O | 1.603 | 1 | 0.0018 | 0.0018 | 0.0019 | 0.0019 | 0.0022 | 0.0025 | 91% |
| P–O | 1.605 | 1 | 0.0018 | 0.0018 | 0.0019 | 0.0019 | 0.0022 | 0.0025 | 90% |
| P–O | 1.605 | 1 | 0.0018 | 0.0018 | 0.0019 | 0.0019 | 0.0022 | 0.0025 | 91% |
| P–O | 1.606 | 1 | 0.0018 | 0.0018 | 0.0019 | 0.0020 | 0.0022 | 0.0025 | 90% |
| P–O | 1.607 | 1 | 0.0018 | 0.0018 | 0.0019 | 0.0020 | 0.0022 | 0.0025 | 94% |
| P–O | 1.607 | 1 | 0.0018 | 0.0018 | 0.0019 | 0.0020 | 0.0022 | 0.0025 | 93% |
| P–O | 1.607 | 1 | 0.0018 | 0.0018 | 0.0019 | 0.0020 | 0.0022 | 0.0025 | 92% |
| P–O | 1.608 | 1 | 0.0018 | 0.0018 | 0.0019 | 0.0020 | 0.0022 | 0.0025 | 90% |
| P–O | 1.608 | 1 | 0.0018 | 0.0018 | 0.0019 | 0.0020 | 0.0022 | 0.0025 | 93% |
| P–O | 1.609 | 1 | 0.0018 | 0.0018 | 0.0019 | 0.0020 | 0.0022 | 0.0026 | 90% |
| P–O | 1.611 | 1 | 0.0018 | 0.0018 | 0.0019 | 0.0020 | 0.0022 | 0.0025 | 90% |
| P–O | 1.611 | 1 | 0.0018 | 0.0019 | 0.0019 | 0.0020 | 0.0023 | 0.0026 | 91% |
| P–O | 1.611 | 1 | 0.0018 | 0.0018 | 0.0019 | 0.0020 | 0.0022 | 0.0026 | 91% |
| P–O | 1.612 | 1 | 0.0018 | 0.0019 | 0.0019 | 0.0020 | 0.0022 | 0.0026 | 93% |
| P–O | 1.612 | 1 | 0.0019 | 0.0019 | 0.0019 | 0.0020 | 0.0023 | 0.0026 | 93% |
| P–O | 1.612 | 1 | 0.0018 | 0.0019 | 0.0019 | 0.0020 | 0.0023 | 0.0026 | 93% |
| P–O | 1.614 | 1 | 0.0018 | 0.0019 | 0.0019 | 0.0020 | 0.0022 | 0.0026 | 91% |
| P–O | 1.617 | 1 | 0.0019 | 0.0019 | 0.0019 | 0.0020 | 0.0023 | 0.0026 | 93% |
| P–O | 1.617 | 1 | 0.0019 | 0.0019 | 0.0019 | 0.0020 | 0.0023 | 0.0026 | 93% |
| P–O | 1.617 | 1 | 0.0019 | 0.0019 | 0.0019 | 0.0020 | 0.0023 | 0.0027 | 93% |
| P–O | 1.618 | 1 | 0.0019 | 0.0019 | 0.0019 | 0.0020 | 0.0023 | 0.0026 | 94% |
| P–O | 1.619 | 1 | 0.0019 | 0.0019 | 0.0019 | 0.0020 | 0.0023 | 0.0027 | 93% |
| P–O | 1.620 | 1 | 0.0019 | 0.0019 | 0.0019 | 0.0020 | 0.0023 | 0.0027 | 94% |
| K–O | 2.730 | 1 | 0.0067 | 0.0091 | 0.0148 | 0.0210 | 0.0306 | 0.0404 | 48% |
| K–O | 2.742 | 1 | 0.0068 | 0.0092 | 0.0149 | 0.0211 | 0.0308 | 0.0406 | 54% |
| K–O | 2.743 | 1 | 0.0065 | 0.0086 | 0.0137 | 0.0193 | 0.0281 | 0.0370 | 48% |
| K–O | 2.744 | 1 | 0.0068 | 0.0095 | 0.0154 | 0.0220 | 0.0321 | 0.0423 | 47% |
| K–O | 2.751 | 1 | 0.0070 | 0.0090 | 0.0142 | 0.0201 | 0.0292 | 0.0386 | 48% |
| K–O | 2.754 | 1 | 0.0069 | 0.0097 | 0.0158 | 0.0225 | 0.0329 | 0.0435 | 52% |
| K–O | 2.785 | 1 | 0.0073 | 0.0103 | 0.0169 | 0.0241 | 0.0353 | 0.0466 | 42% |
| K–O | 2.805 | 1 | 0.0081 | 0.0109 | 0.0176 | 0.0251 | 0.0367 | 0.0485 | 48% |
| K–O | 2.806 | 1 | 0.0078 | 0.0107 | 0.0175 | 0.0249 | 0.0365 | 0.0482 | 42% |
| K–O | 2.814 | 1 | 0.0075 | 0.0103 | 0.0167 | 0.0238 | 0.0348 | 0.0459 | 37% |
| K–O | 2.814 | 1 | 0.0083 | 0.0116 | 0.0191 | 0.0272 | 0.0399 | 0.0528 | 46% |
| K–O | 2.816 | 1 | 0.0073 | 0.0104 | 0.0170 | 0.0243 | 0.0356 | 0.0470 | 39% |
| K–O | 2.817 | 1 | 0.0072 | 0.0102 | 0.0166 | 0.0237 | 0.0347 | 0.0458 | 35% |
| K–O | 2.825 | 1 | 0.0084 | 0.0119 | 0.0196 | 0.0281 | 0.0412 | 0.0545 | 46% |
| K–O | 2.842 | 1 | 0.0081 | 0.0118 | 0.0197 | 0.0283 | 0.0416 | 0.0550 | 31% |
| K–O | 2.851 | 1 | 0.0083 | 0.0118 | 0.0195 | 0.0279 | 0.0409 | 0.0540 | 40% |
| K–O | 2.862 | 1 | 0.0065 | 0.0087 | 0.0139 | 0.0196 | 0.0285 | 0.0376 | 41% |
| K–O | 2.911 | 1 | 0.0086 | 0.0137 | 0.0235 | 0.0340 | 0.0501 | 0.0664 | 20% |
| K–O | 2.911 | 1 | 0.0068 | 0.0096 | 0.0156 | 0.0222 | 0.0325 | 0.0429 | 39% |
| K–O | 2.930 | 1 | 0.0094 | 0.0154 | 0.0268 | 0.0389 | 0.0575 | 0.0762 | 21% |
| K–O | 2.938 | 1 | 0.0105 | 0.0182 | 0.0323 | 0.0471 | 0.0698 | 0.0926 | 25% |
| K–O | 2.953 | 1 | 0.0096 | 0.0151 | 0.0258 | 0.0374 | 0.0551 | 0.0730 | 23% |
| K–O | 2.958 | 1 | 0.0106 | 0.0186 | 0.0331 | 0.0484 | 0.0716 | 0.0951 | 20% |
| K–O | 2.977 | 1 | 0.0099 | 0.0158 | 0.0273 | 0.0396 | 0.0585 | 0.0776 | 20% |
| K–O | 3.027 | 1 | 0.0125 | 0.0236 | 0.0429 | 0.0629 | 0.0934 | 0.1241 | 16% |
| K–O | 3.043 | 1 | 0.0115 | 0.0202 | 0.0360 | 0.0527 | 0.0780 | 0.1036 | 18% |
| K–O | 3.072 | 1 | 0.0076 | 0.0122 | 0.0208 | 0.0300 | 0.0441 | 0.0583 | 31% |
| K–O | 3.098 | 1 | 0.0080 | 0.0131 | 0.0227 | 0.0328 | 0.0483 | 0.0639 | 30% |
| K–O | 3.140 | 1 | 0.0125 | 0.0251 | 0.0460 | 0.0677 | 0.1006 | 0.1337 | 0% |
| K–O | 3.194 | 1 | 0.0135 | 0.0289 | 0.0536 | 0.0790 | 0.1176 | 0.1564 | −7% |
| Rb–O | 2.790 | 1 | 0.0048 | 0.0062 | 0.0096 | 0.0134 | 0.0194 | 0.0256 | 58% |
| Rb–O | 2.794 | 1 | 0.0051 | 0.0068 | 0.0107 | 0.0151 | 0.0220 | 0.0289 | 65% |
| Rb–O | 2.794 | 1 | 0.0049 | 0.0068 | 0.0108 | 0.0153 | 0.0222 | 0.0292 | 55% |
| Rb–O | 2.809 | 1 | 0.0050 | 0.0066 | 0.0103 | 0.0145 | 0.0210 | 0.0277 | 56% |
| Rb–O | 2.810 | 1 | 0.0054 | 0.0069 | 0.0108 | 0.0152 | 0.0221 | 0.0290 | 57% |
| Rb–O | 2.813 | 1 | 0.0053 | 0.0072 | 0.0114 | 0.0161 | 0.0235 | 0.0309 | 65% |
| Rb–O | 2.813 | 1 | 0.0052 | 0.0073 | 0.0117 | 0.0166 | 0.0242 | 0.0319 | 57% |
| Rb–O | 2.834 | 1 | 0.0054 | 0.0072 | 0.0114 | 0.0161 | 0.0235 | 0.0309 | 53% |
| Rb–O | 2.839 | 1 | 0.0055 | 0.0072 | 0.0112 | 0.0158 | 0.0230 | 0.0303 | 55% |
| Rb–O | 2.855 | 1 | 0.0057 | 0.0077 | 0.0123 | 0.0174 | 0.0254 | 0.0335 | 49% |
| Rb–O | 2.874 | 1 | 0.0055 | 0.0080 | 0.0130 | 0.0185 | 0.0271 | 0.0358 | 47% |
| Rb–O | 2.879 | 1 | 0.0059 | 0.0086 | 0.0141 | 0.0202 | 0.0295 | 0.0390 | 49% |
| Rb–O | 2.888 | 1 | 0.0066 | 0.0090 | 0.0146 | 0.0208 | 0.0304 | 0.0402 | 53% |
| Rb–O | 2.894 | 1 | 0.0065 | 0.0089 | 0.0144 | 0.0204 | 0.0299 | 0.0395 | 53% |
| Rb–O | 2.903 | 1 | 0.0049 | 0.0067 | 0.0105 | 0.0148 | 0.0214 | 0.0282 | 52% |
| Rb–O | 2.907 | 1 | 0.0049 | 0.0066 | 0.0105 | 0.0147 | 0.0214 | 0.0281 | 52% |
| Rb–O | 2.907 | 1 | 0.0057 | 0.0084 | 0.0139 | 0.0199 | 0.0291 | 0.0385 | 42% |
| Rb–O | 2.914 | 1 | 0.0063 | 0.0094 | 0.0156 | 0.0223 | 0.0327 | 0.0433 | 46% |
| Rb–O | 2.918 | 1 | 0.0064 | 0.0089 | 0.0145 | 0.0207 | 0.0302 | 0.0399 | 50% |
| Rb–O | 2.939 | 1 | 0.0066 | 0.0095 | 0.0157 | 0.0225 | 0.0330 | 0.0436 | 47% |
| Rb–O | 2.969 | 1 | 0.0069 | 0.0099 | 0.0163 | 0.0233 | 0.0341 | 0.0451 | 41% |
| Rb–O | 2.982 | 1 | 0.0077 | 0.0125 | 0.0217 | 0.0315 | 0.0465 | 0.0616 | 42% |
| Rb–O | 3.053 | 1 | 0.0078 | 0.0126 | 0.0217 | 0.0314 | 0.0463 | 0.0614 | 31% |
| Rb–O | 3.059 | 1 | 0.0084 | 0.0137 | 0.0239 | 0.0347 | 0.0512 | 0.0679 | 35% |
| Rb–O | 3.071 | 1 | 0.0084 | 0.0140 | 0.0244 | 0.0355 | 0.0525 | 0.0696 | 35% |
| Rb–O | 3.078 | 1 | 0.0090 | 0.0168 | 0.0302 | 0.0442 | 0.0655 | 0.0869 | 24% |
| Rb–O | 3.087 | 1 | 0.0058 | 0.0097 | 0.0167 | 0.0240 | 0.0353 | 0.0467 | 41% |
| Rb–O | 3.143 | 1 | 0.0062 | 0.0109 | 0.0191 | 0.0276 | 0.0407 | 0.0539 | 35% |
| Rb–O | 3.167 | 1 | 0.0087 | 0.0161 | 0.0287 | 0.0420 | 0.0623 | 0.0827 | 17% |
| Rb–O | 3.180 | 1 | 0.0096 | 0.0189 | 0.0344 | 0.0505 | 0.0750 | 0.0997 | 14% |
| Tl–O | 2.718 | 1 | 0.0051 | 0.0086 | 0.0147 | 0.0212 | 0.0311 | 0.0411 | 55% |
| Tl–O | 2.734 | 1 | 0.0050 | 0.0088 | 0.0151 | 0.0218 | 0.0321 | 0.0425 | 44% |
| Tl–O | 2.737 | 1 | 0.0050 | 0.0086 | 0.0147 | 0.0212 | 0.0311 | 0.0412 | 47% |
| Tl–O | 2.796 | 1 | 0.0055 | 0.0099 | 0.0173 | 0.0251 | 0.0370 | 0.0490 | 44% |
| Tl–O | 2.816 | 1 | 0.0057 | 0.0093 | 0.0157 | 0.0226 | 0.0333 | 0.0440 | 42% |
| Tl–O | 2.825 | 1 | 0.0070 | 0.0115 | 0.0199 | 0.0288 | 0.0424 | 0.0562 | 43% |
| Tl–O | 2.825 | 1 | 0.0060 | 0.0104 | 0.0181 | 0.0262 | 0.0386 | 0.0511 | 36% |
| Tl–O | 2.833 | 1 | 0.0070 | 0.0113 | 0.0194 | 0.0281 | 0.0414 | 0.0549 | 44% |
| Tl–O | 2.862 | 1 | 0.0056 | 0.0101 | 0.0176 | 0.0256 | 0.0377 | 0.0499 | 38% |
| Tl–O | 2.864 | 1 | 0.0065 | 0.0119 | 0.0210 | 0.0305 | 0.0451 | 0.0598 | 34% |
| Tl–O | 2.865 | 1 | 0.0063 | 0.0116 | 0.0204 | 0.0297 | 0.0439 | 0.0582 | 33% |
| Tl–O | 2.881 | 1 | 0.0057 | 0.0103 | 0.0180 | 0.0261 | 0.0385 | 0.0511 | 36% |
| Tl–O | 2.886 | 1 | 0.0062 | 0.0111 | 0.0194 | 0.0282 | 0.0417 | 0.0552 | 34% |
| Tl–O | 2.911 | 1 | 0.0060 | 0.0110 | 0.0193 | 0.0281 | 0.0415 | 0.0550 | 32% |
| Tl–O | 2.936 | 1 | 0.0070 | 0.0128 | 0.0226 | 0.0329 | 0.0487 | 0.0645 | 31% |
| Tl–O | 2.938 | 1 | 0.0071 | 0.0145 | 0.0262 | 0.0384 | 0.0570 | 0.0756 | 24% |
| Tl–O | 2.951 | 1 | 0.0045 | 0.0071 | 0.0117 | 0.0167 | 0.0243 | 0.0321 | 48% |
| Tl–O | 2.961 | 1 | 0.0074 | 0.0144 | 0.0256 | 0.0375 | 0.0555 | 0.0737 | 27% |
| Tl–O | 2.982 | 1 | 0.0049 | 0.0077 | 0.0129 | 0.0185 | 0.0271 | 0.0358 | 47% |
| Tl–O | 3.011 | 1 | 0.0067 | 0.0141 | 0.0255 | 0.0374 | 0.0554 | 0.0736 | 17% |
| Tl–O | 3.044 | 1 | 0.0088 | 0.0171 | 0.0310 | 0.0455 | 0.0675 | 0.0896 | 27% |
| Tl–O | 3.051 | 1 | 0.0090 | 0.0183 | 0.0333 | 0.0489 | 0.0727 | 0.0966 | 27% |
| Tl–O | 3.056 | 1 | 0.0092 | 0.0202 | 0.0373 | 0.0551 | 0.0819 | 0.1089 | 15% |
| Tl–O | 3.060 | 1 | 0.0079 | 0.0154 | 0.0277 | 0.0405 | 0.0600 | 0.0796 | 17% |
| Tl–O | 3.061 | 1 | 0.0080 | 0.0153 | 0.0275 | 0.0402 | 0.0596 | 0.0792 | 20% |
| Tl–O | 3.089 | 1 | 0.0050 | 0.0096 | 0.0169 | 0.0244 | 0.0360 | 0.0477 | 42% |
| Tl–O | 3.119 | 1 | 0.0089 | 0.0186 | 0.0340 | 0.0501 | 0.0744 | 0.0989 | 15% |
| Tl–O | 3.134 | 1 | 0.0095 | 0.0210 | 0.0389 | 0.0574 | 0.0854 | 0.1135 | 15% |
| Tl–O | 3.151 | 1 | 0.0053 | 0.0104 | 0.0185 | 0.0268 | 0.0396 | 0.0524 | 38% |
| Tl–O | 3.203 | 1 | 0.0084 | 0.0175 | 0.0318 | 0.0468 | 0.0695 | 0.0923 | 15% |
| K–P | 3.357 | 1 | 0.0051 | 0.0075 | 0.0127 | 0.0182 | 0.0268 | 0.0354 | 52% |
| K–P | 3.366 | 1 | 0.0052 | 0.0079 | 0.0134 | 0.0194 | 0.0285 | 0.0377 | 50% |
| K–P | 3.574 | 1 | 0.0052 | 0.0079 | 0.0134 | 0.0192 | 0.0283 | 0.0374 | 40% |
| K–P | 3.614 | 1 | 0.0058 | 0.0090 | 0.0156 | 0.0226 | 0.0334 | 0.0442 | 49% |
| K–P | 3.617 | 1 | 0.0056 | 0.0086 | 0.0147 | 0.0212 | 0.0312 | 0.0413 | 45% |
| K–P | 3.620 | 1 | 0.0055 | 0.0085 | 0.0146 | 0.0212 | 0.0312 | 0.0413 | 37% |
| K–P | 3.791 | 1 | 0.0051 | 0.0074 | 0.0123 | 0.0177 | 0.0260 | 0.0343 | 48% |
| K–P | 3.794 | 1 | 0.0056 | 0.0085 | 0.0145 | 0.0209 | 0.0308 | 0.0408 | 43% |
| K–P | 3.837 | 1 | 0.0053 | 0.0079 | 0.0134 | 0.0194 | 0.0285 | 0.0377 | 40% |
| K–P | 3.853 | 1 | 0.0061 | 0.0103 | 0.0182 | 0.0265 | 0.0392 | 0.0520 | 31% |
| K–P | 3.863 | 1 | 0.0053 | 0.0079 | 0.0134 | 0.0192 | 0.0283 | 0.0374 | 41% |
| K–P | 3.867 | 1 | 0.0058 | 0.0095 | 0.0165 | 0.0239 | 0.0353 | 0.0468 | 42% |
| K–P | 3.897 | 1 | 0.0063 | 0.0108 | 0.0191 | 0.0279 | 0.0413 | 0.0548 | 26% |
| K–P | 3.897 | 1 | 0.0058 | 0.0089 | 0.0153 | 0.0222 | 0.0328 | 0.0434 | 36% |
| K–P | 3.900 | 1 | 0.0058 | 0.0095 | 0.0166 | 0.0240 | 0.0355 | 0.0470 | 42% |
| K–P | 3.904 | 1 | 0.0062 | 0.0106 | 0.0188 | 0.0274 | 0.0405 | 0.0537 | 24% |
| K–P | 3.914 | 1 | 0.0051 | 0.0074 | 0.0123 | 0.0177 | 0.0260 | 0.0344 | 47% |
| K–P | 3.926 | 1 | 0.0069 | 0.0133 | 0.0241 | 0.0353 | 0.0524 | 0.0696 | 15% |
| K–P | 3.932 | 1 | 0.0054 | 0.0081 | 0.0137 | 0.0197 | 0.0290 | 0.0384 | 47% |
| K–P | 3.935 | 1 | 0.0054 | 0.0081 | 0.0138 | 0.0198 | 0.0292 | 0.0386 | 38% |
| K–P | 3.948 | 1 | 0.0055 | 0.0085 | 0.0146 | 0.0211 | 0.0311 | 0.0412 | 46% |
| K–P | 3.953 | 1 | 0.0057 | 0.0087 | 0.0150 | 0.0217 | 0.0319 | 0.0423 | 40% |
| K–P | 3.971 | 1 | 0.0055 | 0.0087 | 0.0150 | 0.0216 | 0.0319 | 0.0422 | 34% |
| K–P | 3.982 | 1 | 0.0072 | 0.0146 | 0.0267 | 0.0393 | 0.0583 | 0.0775 | 10% |
| K–P | 4.026 | 1 | 0.0056 | 0.0092 | 0.0159 | 0.0231 | 0.0341 | 0.0452 | 32% |
| K–P | 4.028 | 1 | 0.0061 | 0.0100 | 0.0176 | 0.0256 | 0.0378 | 0.0501 | 28% |
| K–P | 4.367 | 1 | 0.0067 | 0.0118 | 0.0212 | 0.0309 | 0.0458 | 0.0608 | 29% |
| K–P | 4.375 | 1 | 0.0068 | 0.0124 | 0.0222 | 0.0325 | 0.0481 | 0.0639 | 27% |
| Rb–P | 3.425 | 1 | 0.0035 | 0.0055 | 0.0093 | 0.0133 | 0.0196 | 0.0259 | 62% |
| Rb–P | 3.430 | 1 | 0.0036 | 0.0057 | 0.0097 | 0.0139 | 0.0205 | 0.0271 | 61% |
| Rb–P | 3.584 | 1 | 0.0035 | 0.0052 | 0.0087 | 0.0125 | 0.0184 | 0.0243 | 56% |
| Rb–P | 3.650 | 1 | 0.0038 | 0.0061 | 0.0105 | 0.0151 | 0.0222 | 0.0295 | 49% |
| Rb–P | 3.657 | 1 | 0.0039 | 0.0064 | 0.0111 | 0.0161 | 0.0237 | 0.0313 | 56% |
| Rb–P | 3.705 | 1 | 0.0041 | 0.0070 | 0.0123 | 0.0179 | 0.0265 | 0.0351 | 51% |
| Rb–P | 3.797 | 1 | 0.0039 | 0.0063 | 0.0110 | 0.0159 | 0.0234 | 0.0310 | 51% |
| Rb–P | 3.811 | 1 | 0.0038 | 0.0060 | 0.0103 | 0.0148 | 0.0218 | 0.0289 | 52% |
| Rb–P | 3.838 | 1 | 0.0043 | 0.0082 | 0.0147 | 0.0215 | 0.0318 | 0.0422 | 46% |
| Rb–P | 3.870 | 1 | 0.0039 | 0.0063 | 0.0108 | 0.0157 | 0.0231 | 0.0306 | 49% |
| Rb–P | 3.873 | 1 | 0.0041 | 0.0074 | 0.0131 | 0.0191 | 0.0282 | 0.0373 | 50% |
| Rb–P | 3.879 | 1 | 0.0039 | 0.0064 | 0.0110 | 0.0160 | 0.0235 | 0.0312 | 45% |
| Rb–P | 3.884 | 1 | 0.0044 | 0.0079 | 0.0141 | 0.0205 | 0.0304 | 0.0403 | 42% |
| Rb–P | 3.887 | 1 | 0.0040 | 0.0068 | 0.0120 | 0.0174 | 0.0257 | 0.0340 | 43% |
| Rb–P | 3.912 | 1 | 0.0037 | 0.0060 | 0.0103 | 0.0148 | 0.0218 | 0.0289 | 50% |
| Rb–P | 3.918 | 1 | 0.0039 | 0.0064 | 0.0112 | 0.0162 | 0.0239 | 0.0317 | 46% |
| Rb–P | 3.923 | 1 | 0.0036 | 0.0057 | 0.0097 | 0.0140 | 0.0206 | 0.0272 | 52% |
| Rb–P | 3.941 | 1 | 0.0049 | 0.0100 | 0.0183 | 0.0269 | 0.0399 | 0.0530 | 27% |
| Rb–P | 3.953 | 1 | 0.0040 | 0.0068 | 0.0119 | 0.0172 | 0.0254 | 0.0337 | 52% |
| Rb–P | 3.957 | 1 | 0.0050 | 0.0101 | 0.0185 | 0.0272 | 0.0404 | 0.0536 | 28% |
| Rb–P | 3.963 | 1 | 0.0048 | 0.0096 | 0.0176 | 0.0258 | 0.0383 | 0.0508 | 28% |
| Rb–P | 3.975 | 1 | 0.0041 | 0.0073 | 0.0130 | 0.0189 | 0.0279 | 0.0370 | 39% |
| Rb–P | 3.996 | 1 | 0.0037 | 0.0060 | 0.0103 | 0.0149 | 0.0219 | 0.0291 | 52% |
| Rb–P | 4.017 | 1 | 0.0040 | 0.0067 | 0.0117 | 0.0170 | 0.0251 | 0.0333 | 46% |
| Rb–P | 4.032 | 1 | 0.0041 | 0.0072 | 0.0126 | 0.0184 | 0.0272 | 0.0360 | 39% |
| Rb–P | 4.040 | 1 | 0.0041 | 0.0070 | 0.0123 | 0.0178 | 0.0263 | 0.0349 | 43% |
| Rb–P | 4.363 | 1 | 0.0048 | 0.0096 | 0.0175 | 0.0257 | 0.0381 | 0.0506 | 34% |
| Rb–P | 4.372 | 1 | 0.0052 | 0.0110 | 0.0202 | 0.0298 | 0.0442 | 0.0588 | 29% |
| Tl–P | 3.372 | 1 | 0.0031 | 0.0058 | 0.0104 | 0.0151 | 0.0223 | 0.0296 | 60% |
| Tl–P | 3.377 | 1 | 0.0030 | 0.0057 | 0.0101 | 0.0147 | 0.0218 | 0.0289 | 60% |
| Tl–P | 3.673 | 1 | 0.0035 | 0.0072 | 0.0132 | 0.0193 | 0.0286 | 0.0380 | 40% |
| Tl–P | 3.680 | 1 | 0.0038 | 0.0085 | 0.0157 | 0.0231 | 0.0343 | 0.0455 | 44% |
| Tl–P | 3.685 | 1 | 0.0036 | 0.0074 | 0.0134 | 0.0197 | 0.0292 | 0.0388 | 39% |
| Tl–P | 3.699 | 1 | 0.0038 | 0.0081 | 0.0149 | 0.0219 | 0.0325 | 0.0432 | 45% |
| Tl–P | 3.791 | 1 | 0.0035 | 0.0071 | 0.0129 | 0.0188 | 0.0279 | 0.0371 | 45% |
| Tl–P | 3.799 | 1 | 0.0039 | 0.0086 | 0.0158 | 0.0232 | 0.0345 | 0.0458 | 39% |
| Tl–P | 3.837 | 1 | 0.0037 | 0.0084 | 0.0155 | 0.0228 | 0.0338 | 0.0449 | 45% |
| Tl–P | 3.873 | 1 | 0.0041 | 0.0094 | 0.0174 | 0.0257 | 0.0382 | 0.0507 | 31% |
| Tl–P | 3.876 | 1 | 0.0036 | 0.0077 | 0.0141 | 0.0207 | 0.0308 | 0.0409 | 40% |
| Tl–P | 3.892 | 1 | 0.0038 | 0.0083 | 0.0154 | 0.0226 | 0.0336 | 0.0446 | 34% |
| Tl–P | 3.903 | 1 | 0.0039 | 0.0086 | 0.0158 | 0.0232 | 0.0345 | 0.0458 | 38% |
| Tl–P | 3.904 | 1 | 0.0042 | 0.0102 | 0.0192 | 0.0283 | 0.0421 | 0.0560 | 33% |
| Tl–P | 3.917 | 1 | 0.0036 | 0.0077 | 0.0142 | 0.0209 | 0.0309 | 0.0411 | 45% |
| Tl–P | 3.925 | 1 | 0.0035 | 0.0074 | 0.0135 | 0.0197 | 0.0293 | 0.0388 | 44% |
| Tl–P | 3.945 | 1 | 0.0038 | 0.0082 | 0.0152 | 0.0223 | 0.0331 | 0.0439 | 36% |
| Tl–P | 3.951 | 1 | 0.0042 | 0.0101 | 0.0189 | 0.0279 | 0.0416 | 0.0553 | 28% |
| Tl–P | 3.962 | 1 | 0.0037 | 0.0081 | 0.0149 | 0.0220 | 0.0326 | 0.0433 | 40% |
| Tl–P | 3.965 | 1 | 0.0044 | 0.0111 | 0.0209 | 0.0309 | 0.0460 | 0.0611 | 24% |
| Tl–P | 3.965 | 1 | 0.0041 | 0.0099 | 0.0184 | 0.0271 | 0.0404 | 0.0537 | 27% |
| Tl–P | 3.972 | 1 | 0.0045 | 0.0112 | 0.0212 | 0.0313 | 0.0466 | 0.0620 | 24% |
| Tl–P | 4.003 | 1 | 0.0037 | 0.0080 | 0.0148 | 0.0217 | 0.0322 | 0.0428 | 38% |
| Tl–P | 4.030 | 1 | 0.0036 | 0.0078 | 0.0143 | 0.0210 | 0.0311 | 0.0413 | 38% |
| Tl–P | 4.055 | 1 | 0.0035 | 0.0072 | 0.0131 | 0.0192 | 0.0285 | 0.0378 | 39% |
| Tl–P | 4.117 | 1 | 0.0043 | 0.0103 | 0.0193 | 0.0284 | 0.0423 | 0.0562 | 27% |
| Tl–P | 4.347 | 1 | 0.0040 | 0.0093 | 0.0172 | 0.0254 | 0.0377 | 0.0501 | 37% |
| Tl–P | 4.396 | 1 | 0.0043 | 0.0102 | 0.0191 | 0.0282 | 0.0420 | 0.0558 | 34% |

Where a shell is narrow, a measurement sees its thermal σ² and the static variance of its lengths added together. By kind, and split at any gap of over 0.2 Å, these are:

| Pair | Contacts in the primitive cell | Mean length (Å) | Static variance (Å²) | Thermal σ² at 20 K (Å²) | At 300 K | Range of lengths (Å) | Range of σ² at 300 K |
| --- | --- | --- | --- | --- | --- | --- | --- |
| P–O | 48 | 1.547 | 0.0041 | 0.0016 | 0.0017 | 1.478 to 1.620 | 0.0013 to 0.0020 |
| K–O | 30 | 2.888 | 0.0160 | 0.0085 | 0.0332 | 2.730 to 3.194 | 0.0193 to 0.0790 |
| Rb–O | 30 | 2.932 | 0.0138 | 0.0063 | 0.0232 | 2.790 to 3.180 | 0.0134 to 0.0505 |
| Tl–O | 30 | 2.943 | 0.0170 | 0.0067 | 0.0327 | 2.718 to 3.203 | 0.0167 to 0.0574 |
| K–P from 3.36 Å | 2 | 3.362 | 0.0000 | 0.0051 | 0.0188 | 3.357 to 3.366 | 0.0182 to 0.0194 |
| K–P from 3.57 Å | 24 | 3.860 | 0.0164 | 0.0057 | 0.0233 | 3.574 to 4.028 | 0.0177 to 0.0393 |
| K–P from 4.37 Å | 2 | 4.371 | 0.0000 | 0.0068 | 0.0317 | 4.367 to 4.375 | 0.0309 to 0.0325 |
| Rb–P from 3.42 Å | 26 | 3.843 | 0.0279 | 0.0040 | 0.0176 | 3.425 to 4.040 | 0.0125 to 0.0272 |
| Rb–P from 4.36 Å | 2 | 4.367 | 0.0000 | 0.0050 | 0.0277 | 4.363 to 4.372 | 0.0257 to 0.0298 |
| Tl–P from 3.37 Å | 2 | 3.374 | 0.0000 | 0.0031 | 0.0149 | 3.372 to 3.377 | 0.0147 to 0.0151 |
| Tl–P from 3.67 Å | 24 | 3.892 | 0.0139 | 0.0038 | 0.0234 | 3.673 to 4.117 | 0.0188 to 0.0313 |
| Tl–P from 4.35 Å | 2 | 4.372 | 0.0006 | 0.0041 | 0.0268 | 4.347 to 4.396 | 0.0254 to 0.0282 |

#### Pair distribution

Every pair within 13.5 Å adds a Gaussian of variance σ² at its distance. With ρᵢⱼ(r) the pairs of two elements per Å and per atom, each counted from both of its atoms, ρ the atoms per Å³ and w an element's weight, G(r) = Σ wᵢ·wⱼ·ρᵢⱼ(r)/(⟨w⟩²·r) − 4πr·ρ. Here ρ = 1/16.874. For X-rays w is taken as the atomic number, and for neutrons it is the natural element's scattering length in pymatgen's table. At 300 K, in 1/Å²:

| r (Å) | X-rays | neutrons |
| --- | --- | --- |
| 1.20 | −0.89 | −0.89 |
| 1.30 | −0.97 | −0.97 |
| 1.40 | −0.83 | −0.59 |
| 1.50 | 1.13 | 3.62 |
| 1.60 | 0.63 | 2.65 |
| 1.70 | −1.02 | −0.76 |
| 1.80 | −1.34 | −1.34 |
| 1.90 | −1.41 | −1.41 |
| 2.00 | −1.49 | −1.49 |
| 2.10 | −1.56 | −1.56 |
| 2.20 | −1.64 | −1.63 |
| 2.30 | −1.66 | −1.50 |
| 2.40 | −1.30 | 0.15 |
| 2.50 | −0.61 | 2.71 |
| 2.60 | −0.48 | 1.65 |
| 2.70 | −0.31 | −0.30 |
| 2.80 | 0.40 | 0.20 |
| 2.90 | 1.07 | 0.90 |
| 3.00 | 0.34 | 0.37 |
| 3.10 | −0.51 | −0.14 |
| 3.20 | −0.88 | −0.25 |
| 3.30 | −1.01 | −0.38 |
| 3.40 | −0.95 | −0.51 |
| 3.50 | −0.66 | −0.62 |
| 3.60 | 0.09 | −0.53 |
| 3.70 | 0.98 | −0.46 |
| 3.80 | 1.56 | −0.55 |
| 3.90 | 1.74 | −0.47 |
| 4.00 | 1.67 | −0.03 |
| 4.10 | 1.06 | −0.67 |
| 4.20 | 0.92 | −0.98 |
| 4.30 | 1.28 | −0.48 |
| 4.40 | 1.47 | 0.27 |
| 4.50 | 1.34 | 1.09 |
| 4.60 | 0.89 | 1.52 |
| 4.70 | 0.32 | 1.43 |
| 4.80 | −0.13 | 1.07 |
| 4.90 | −0.41 | 0.59 |
| 5.00 | −0.52 | 0.18 |
| 5.10 | −0.48 | −0.10 |
| 5.20 | −0.35 | −0.23 |
| 5.30 | −0.32 | −0.24 |
| 5.40 | −0.46 | −0.20 |
| 5.50 | −0.64 | −0.13 |
| 5.60 | −0.65 | −0.10 |
| 5.70 | −0.39 | −0.10 |
| 5.80 | 0.04 | −0.12 |
| 5.90 | 0.33 | −0.21 |
| 6.00 | 0.32 | −0.35 |
| 6.10 | −0.04 | −0.57 |
| 6.20 | −0.70 | −0.89 |
| 6.30 | −1.43 | −1.12 |
| 6.40 | −2.00 | −1.17 |
| 6.50 | −2.29 | −1.06 |
| 6.60 | −2.28 | −0.82 |
| 6.70 | −2.02 | −0.47 |
| 6.80 | −1.53 | 0.02 |
| 6.90 | −0.75 | 0.55 |
| 7.00 | 0.36 | 1.03 |
| 7.10 | 1.61 | 1.42 |
| 7.20 | 2.56 | 1.48 |
| 7.30 | 2.88 | 1.12 |
| 7.40 | 2.62 | 0.58 |
| 7.50 | 2.10 | 0.22 |
| 7.60 | 1.62 | 0.18 |
| 7.70 | 1.18 | 0.29 |
| 7.80 | 0.63 | 0.33 |
| 7.90 | 0.02 | 0.34 |
| 8.00 | −0.43 | 0.43 |

#### Kinetic energies and isotopes

An atom's kinetic energy K is half of its share of every mode's energy, and its mean force constant is its mass times its mean square angular frequency. K exceeds the classical 3kT/2 by an amount that, when hot, goes as the force constant over the mass, so among one element's sites the stiffest draws the heavy isotopes most. Modes too soft to count elsewhere are given their classical energy here. For a nominal isotope one unit heavier than the element's mean mass m, whether or not it has one, ln β = (K/kT − 3/2)/(m + 1), to first order in the mass. For the first site below at 300 K that is (60.705/25.852 − 1.5)/(16.00 + 1) = 49.90×10⁻³. Between two phases at equilibrium the difference of their 1000 ln β is the vibrational part of the fractionation, per thousand. In the heaviest elements the nucleus's size matters more.

| Element | Atoms | Nearest neighbour (Å) | K at 20 K (meV) | K at 300 K | K at 600 K | Force constant (N/m) | 1000 ln β at 300 K | At 600 K |
| --- | --- | --- | --- | --- | --- | --- | --- | --- |
| O | 1 | 1.481 | 44.978 | 60.705 | 90.975 | 376 | 49.90 | 15.27 |
| O | 1 | 1.606 | 52.653 | 64.152 | 92.399 | 403 | 57.74 | 16.89 |
| O | 1 | 1.607 | 52.987 | 64.396 | 92.541 | 407 | 58.29 | 17.05 |
| O | 1 | 1.484 | 45.703 | 60.771 | 90.946 | 374 | 50.05 | 15.23 |
| O | 1 | 1.485 | 44.505 | 60.286 | 90.653 | 366 | 48.94 | 14.90 |
| O | 1 | 1.486 | 44.446 | 60.146 | 90.555 | 363 | 48.62 | 14.79 |
| O | 1 | 1.481 | 45.690 | 60.917 | 91.083 | 379 | 50.38 | 15.39 |
| O | 1 | 1.611 | 53.159 | 64.389 | 92.520 | 406 | 58.28 | 17.03 |
| O | 1 | 1.609 | 52.737 | 64.110 | 92.330 | 401 | 57.64 | 16.81 |
| O | 1 | 1.481 | 45.245 | 60.781 | 91.002 | 376 | 50.07 | 15.30 |
| O | 1 | 1.481 | 46.194 | 61.218 | 91.272 | 384 | 51.06 | 15.61 |
| O | 1 | 1.485 | 44.939 | 60.551 | 90.840 | 371 | 49.55 | 15.11 |
| O | 1 | 1.483 | 44.428 | 60.329 | 90.705 | 368 | 49.04 | 14.96 |
| O | 1 | 1.605 | 53.010 | 64.267 | 92.419 | 403 | 58.00 | 16.91 |
| O | 1 | 1.607 | 52.466 | 64.018 | 92.315 | 401 | 57.44 | 16.79 |
| O | 1 | 1.478 | 46.004 | 61.289 | 91.352 | 387 | 51.22 | 15.70 |
| O | 1 | 1.481 | 45.677 | 60.880 | 91.060 | 378 | 50.29 | 15.36 |
| O | 1 | 1.479 | 45.829 | 60.993 | 91.140 | 381 | 50.55 | 15.46 |
| O | 1 | 1.484 | 45.456 | 60.571 | 90.809 | 370 | 49.59 | 15.08 |
| O | 1 | 1.608 | 53.223 | 64.534 | 92.641 | 410 | 58.61 | 17.16 |
| O | 1 | 1.603 | 52.335 | 63.978 | 92.298 | 401 | 57.34 | 16.77 |
| O | 1 | 1.480 | 44.922 | 60.649 | 90.926 | 374 | 49.77 | 15.21 |
| O | 1 | 1.481 | 45.761 | 60.963 | 91.120 | 380 | 50.48 | 15.43 |
| O | 1 | 1.481 | 45.652 | 60.859 | 91.041 | 377 | 50.25 | 15.34 |
| O | 1 | 1.480 | 45.011 | 60.668 | 90.940 | 375 | 49.81 | 15.23 |
| O | 1 | 1.602 | 52.382 | 64.052 | 92.353 | 402 | 57.51 | 16.84 |
| O | 1 | 1.483 | 45.205 | 60.785 | 91.005 | 377 | 50.08 | 15.30 |
| O | 1 | 1.607 | 52.545 | 64.108 | 92.382 | 403 | 57.64 | 16.87 |
| O | 1 | 1.481 | 45.512 | 60.727 | 90.948 | 375 | 49.95 | 15.24 |
| O | 1 | 1.484 | 44.667 | 60.189 | 90.579 | 363 | 48.72 | 14.82 |
| O | 1 | 1.484 | 45.798 | 60.782 | 90.948 | 374 | 50.07 | 15.24 |
| O | 1 | 1.611 | 52.561 | 64.114 | 92.382 | 403 | 57.65 | 16.87 |
| O | 1 | 1.605 | 53.010 | 64.389 | 92.532 | 407 | 58.28 | 17.04 |
| O | 1 | 1.483 | 45.906 | 60.940 | 91.072 | 378 | 50.43 | 15.38 |
| O | 1 | 1.486 | 44.538 | 60.263 | 90.630 | 365 | 48.89 | 14.88 |
| O | 1 | 1.484 | 44.673 | 60.370 | 90.727 | 368 | 49.13 | 14.99 |
| P | 1 | 1.484 | 59.411 | 70.609 | 97.030 | 1054 | 38.51 | 11.78 |
| P | 1 | 1.481 | 59.207 | 70.541 | 97.048 | 1058 | 38.43 | 11.79 |
| P | 1 | 1.481 | 59.297 | 70.520 | 97.013 | 1055 | 38.40 | 11.77 |
| P | 1 | 1.481 | 59.450 | 70.681 | 97.115 | 1060 | 38.60 | 11.83 |
| P | 1 | 1.478 | 59.526 | 70.786 | 97.228 | 1069 | 38.72 | 11.90 |
| P | 1 | 1.479 | 58.995 | 70.304 | 96.873 | 1047 | 38.14 | 11.68 |
| P | 1 | 1.480 | 59.148 | 70.449 | 96.984 | 1054 | 38.32 | 11.75 |
| P | 1 | 1.484 | 59.397 | 70.531 | 96.964 | 1050 | 38.42 | 11.74 |
| P | 1 | 1.481 | 59.642 | 70.831 | 97.228 | 1067 | 38.78 | 11.90 |
| P | 1 | 1.480 | 59.016 | 70.286 | 96.835 | 1044 | 38.12 | 11.66 |
| P | 1 | 1.483 | 59.371 | 70.497 | 96.953 | 1050 | 38.37 | 11.73 |
| P | 1 | 1.484 | 59.492 | 70.698 | 97.106 | 1059 | 38.62 | 11.83 |
| K | 1 | 2.743 | 10.693 | 39.835 | 78.090 | 33 | 1.02 | 0.26 |
| K | 1 | 2.742 | 10.723 | 39.844 | 78.094 | 34 | 1.03 | 0.26 |
| K | 1 | 2.744 | 10.518 | 39.817 | 78.081 | 33 | 1.00 | 0.25 |
| K | 1 | 2.730 | 10.768 | 39.856 | 78.101 | 34 | 1.04 | 0.26 |
| Rb | 1 | 2.809 | 8.292 | 39.452 | 77.896 | 46 | 0.30 | 0.08 |
| Rb | 1 | 2.790 | 8.531 | 39.487 | 77.914 | 49 | 0.32 | 0.08 |
| Rb | 1 | 2.813 | 8.062 | 39.406 | 77.872 | 43 | 0.28 | 0.07 |
| Rb | 1 | 2.794 | 8.442 | 39.463 | 77.902 | 47 | 0.31 | 0.08 |
| Tl | 1 | 2.718 | 4.824 | 38.986 | 77.661 | 34 | 0.04 | 0.01 |
| Tl | 1 | 2.796 | 4.672 | 38.968 | 77.652 | 31 | 0.04 | 0.01 |
| Tl | 1 | 2.737 | 4.926 | 38.998 | 77.667 | 36 | 0.04 | 0.01 |
| Tl | 1 | 2.734 | 4.872 | 38.992 | 77.664 | 35 | 0.04 | 0.01 |

### Limits

As a test, six supercells were drawn from the harmonic phonons' own distribution of displacements, with zero-point motion. This is the rms force that the harmonic constants miss in them, as a share of the whole, at the first of 100, 300 and 600 K where it passes 40%. The test's supercell is smaller than the phonons', and has harmonic constants of its own. A large share need not shift an element's mean frequency much.

| T (K) | All atoms of ordering F3-880 | P | K | Tl | O | Rb |
| --- | --- | --- | --- | --- | --- | --- |
| 300 | 27% | 23% | 50% | 41% | 30% | 40% |

| T (K) | All atoms of ordering F3-243 | P | Tl | O | Rb | K |
| --- | --- | --- | --- | --- | --- | --- |
| 300 | 26% | 22% | 37% | 29% | 39% | 47% |
| 600 | 41% | 31% | 56% | 47% | 51% | 62% |

| T (K) | All atoms of ordering F3-1 | O | P | K | Rb | Tl |
| --- | --- | --- | --- | --- | --- | --- |
| 300 | 26% | 29% | 22% | 40% | 42% | 41% |

| T (K) | All atoms of ordering F3-1576 | P | K | Tl | O | Rb |
| --- | --- | --- | --- | --- | --- | --- |
| 300 | 26% | 22% | 42% | 37% | 29% | 36% |

The motion is harmonic, so the peaks are symmetric. These values have no error bar of their own. With the force constants interpolated between the supercell's own wave vectors, ordering F3-880 has imaginary modes down to 0.14i THz, which are left out of any sum that meets them. At q = (−1/14, 1/14, −1/14) in the conventional cell's reciprocal axes, interpolation gives 0.13i THz, and a supercell that holds that wave vector gives 0.20 THz. So that mode is an artefact of the interpolation. With the force constants interpolated between the supercell's own wave vectors, ordering F3-243 has imaginary modes down to 0.13i THz, which are left out of any sum that meets them. At q = (−1/13, 1/13, −1/13) in the conventional cell's reciprocal axes, interpolation gives 0.13i THz, and a supercell that holds that wave vector gives 0.21 THz. So that mode is an artefact of the interpolation. For K in ordering F3-880 50% of the rms force isn't harmonic at 300 K, so that element's motion is rough from there. In ordering F3-243 41% of the rms force at 600 K isn't harmonic, so its values at that temperature and above are rough. For K in ordering F3-243 47% of the rms force isn't harmonic at 300 K, so that element's motion is rough from there. For Rb in ordering F3-1 42% of the rms force isn't harmonic at 300 K, so that element's motion is rough from there. For K in ordering F3-1576 42% of the rms force isn't harmonic at 300 K, so that element's motion is rough from there. No separate long-range electric term is added to the phonons, so the splitting of longitudinal from transverse optical modes is missing at Γ and rough near it. A shell ends at the widest gap in its distances that begins within 1.35 times the shortest. For loose contacts a small change of structure can move that end far, so their counts and means can't be compared between polymorphs. The Tl–P contacts stop at 4.325 Å, and the next is at 5.398 Å.

## Carrier masses

The bands are VASP's, in r²SCAN, with a Hubbard U where the polymorph has one.

### Carrier masses of KRbTlP3O9 (F3)

The values are means over the orderings F3-1 (8%), F3-880 (50%) and F3-243 (35%), by the shares that they stand for at 300 K. The other 7% of the polymorph is left out, and may differ. Each is treated as a perfect crystal, so the scattering by disorder among them is left out.

### Ordering F3-1

#### The bands

The cell, in Å, is the one relaxed in r²SCAN+rVV10, with 60 atoms. Tensors below are in its Cartesian frame, directions in square brackets are the nearest short multiples of its vectors, within 8°, and k-points are fractions of its reciprocal vectors.

```
    8.5403    -0.0307    -0.0048
    1.5079    10.2469    -0.0245
    1.1353     1.0159    11.4776
```

The density was found in r²SCAN without spin–orbit coupling, in VASP, with plane waves to 500 eV on a 3×3×3 mesh. rVV10, which serves the forces, is left out.

VASP printed these iterations, with the energy, its change and the residuals:

```
       N       E                     dE             d eps       ncg     rms          rms(c)
DAV:   1    -0.773114917020E+03   -0.77311E+03   -0.16267E+01 12216   0.258E+01    0.595E+01
DAV:   2    -0.772949110829E+03    0.16581E+00   -0.31216E+00 11664   0.950E+00    0.348E+01
DAV:   3    -0.772792473166E+03    0.15664E+00   -0.14511E+00 13352   0.730E+00    0.601E+00
DAV:   4    -0.772761504238E+03    0.30969E-01   -0.35828E-01 11440   0.331E+00    0.129E+00
DAV:   5    -0.772765880738E+03   -0.43765E-02   -0.30861E-01 14064   0.224E+00    0.229E+00
DAV:   6    -0.772753162272E+03    0.12718E-01   -0.62385E-02 13200   0.142E+00    0.745E-01
DAV:   7    -0.772752992035E+03    0.17024E-03   -0.58994E-02 14240   0.109E+00    0.288E+00
DAV:   8    -0.772748158131E+03    0.48339E-02   -0.12844E-02 13160   0.677E-01    0.724E-01
DAV:   9    -0.772748289938E+03   -0.13181E-03   -0.43133E-03 13560   0.253E-01    0.144E-01
DAV:  10    -0.772748170159E+03    0.11978E-03   -0.74173E-04  8936   0.111E-01    0.891E-02
DAV:  11    -0.772748102629E+03    0.67530E-04   -0.42543E-04  7328   0.112E-01    0.740E-02
DAV:  12    -0.772748100947E+03    0.16819E-05   -0.17167E-04  5872   0.828E-02    0.724E-02
DAV:  13    -0.772748106157E+03   -0.52108E-05   -0.10348E-04  5376   0.628E-02
   1 F= -.77274811E+03 E0= -.77274811E+03  d E =-.551564E-43
```

Transport needs the bands' slopes within a few kT of each edge, which a uniform mesh smooths over where a valley is narrow. So the levels were found on a 6×4×4 mesh. No band bends sharply enough near an edge to need a finer spacing there. The mesh has 52 distinct k-points. 18 valence and 8 conduction bands come within 1.2 eV of the edges, and BoltzTraP2 fitted each by a Fourier series that reaches 93 Å in real space. The density, the levels and the fit took 9646 s on 16 CPUs (AMD EPYC).

These are the levels in eV that VASP returned at those k-points, beginning with the nearest to either edge. V1 is the highest valence level and C1 the lowest conduction level.

| k | V3 | V2 | V1 | C1 | C2 | C3 |
| --- | --- | --- | --- | --- | --- | --- |
| (0.5, 0, 0.5) | 0.5836 | 0.8547 | 0.9720 | 6.0479 | 6.4016 | 6.6191 |
| (0.5, 0.5, 0) | 0.5793 | 0.8707 | 0.9804 | 6.1852 | 6.3610 | 6.5267 |
| (0.5, 0.5, 0.25) | 0.5759 | 0.8742 | 0.9788 | 6.1717 | 6.3316 | 6.5147 |
| (0.5, 0.25, 0.25) | 0.5742 | 0.8612 | 0.9771 | 6.1259 | 6.3879 | 6.4848 |
| (0.5, 0.5, 0.5) | 0.5729 | 0.8776 | 0.9770 | 6.1451 | 6.3589 | 6.4905 |
| (0.5, 0.25, 0.5) | 0.5784 | 0.8664 | 0.9746 | 6.0847 | 6.4312 | 6.4919 |
| (0.5, 0.25, 0) | 0.5825 | 0.8641 | 0.9744 | 6.1651 | 6.3905 | 6.5115 |
| (0.5, 0.25, −0.25) | 0.5851 | 0.8696 | 0.9717 | 6.1130 | 6.4395 | 6.5267 |
| (0.5, 0, 0.25) | 0.5824 | 0.8565 | 0.9699 | 6.0876 | 6.4430 | 6.5227 |
| (0.5, 0, 0) | 0.5805 | 0.8582 | 0.9678 | 6.1463 | 6.4132 | 6.5364 |
| (0.333, 0.25, 0.25) | 0.5634 | 0.8554 | 0.9615 | 6.1462 | 6.3926 | 6.5224 |
| (0.333, 0.5, 0) | 0.5862 | 0.8670 | 0.9614 | 6.1969 | 6.3504 | 6.5286 |
| (0.333, 0.5, −0.25) | 0.5873 | 0.8709 | 0.9604 | 6.1887 | 6.3497 | 6.5289 |
| (0.333, 0.25, 0.5) | 0.5618 | 0.8600 | 0.9601 | 6.1368 | 6.4318 | 6.5070 |
| (0.333, 0.5, 0.25) | 0.5610 | 0.8706 | 0.9601 | 6.1853 | 6.3053 | 6.5376 |
| (0.333, 0.5, 0.5) | 0.5633 | 0.8746 | 0.9589 | 6.1598 | 6.3672 | 6.4962 |
| (0.333, 0.25, 0) | 0.5956 | 0.8583 | 0.9581 | 6.1746 | 6.4146 | 6.5860 |
| (0.333, −0.25, −0.25) | 0.5930 | 0.8591 | 0.9566 | 6.1495 | 6.3688 | 6.5044 |
| (0.333, 0.25, −0.25) | 0.5945 | 0.8632 | 0.9565 | 6.1659 | 6.4248 | 6.5660 |
| (0.333, 0, 0.5) | 0.5700 | 0.8496 | 0.9559 | 6.0865 | 6.4143 | 6.6311 |
| (0.333, −0.25, 0.5) | 0.5708 | 0.8649 | 0.9545 | 6.0934 | 6.4329 | 6.5071 |
| (0.333, 0, 0.25) | 0.5577 | 0.8502 | 0.9540 | 6.1083 | 6.4651 | 6.5710 |
| (0.333, −0.25, 0) | 0.5851 | 0.8609 | 0.9539 | 6.1894 | 6.3812 | 6.4859 |
| (0.333, 0, −0.25) | 0.6005 | 0.8512 | 0.9526 | 6.1351 | 6.4282 | 6.5279 |
| (0.333, −0.25, 0.25) | 0.5575 | 0.8668 | 0.9517 | 6.1182 | 6.4490 | 6.5389 |
| (0.333, 0, 0) | 0.5945 | 0.8517 | 0.9507 | 6.1707 | 6.4366 | 6.5432 |
| (0.167, 0.25, 0.5) | 0.5452 | 0.8488 | 0.9281 | 6.1888 | 6.4450 | 6.5327 |
| (0.167, 0.25, 0.25) | 0.5740 | 0.8443 | 0.9272 | 6.1656 | 6.4060 | 6.5851 |
| (0.167, 0.5, −0.25) | 0.5842 | 0.8615 | 0.9251 | 6.2109 | 6.3207 | 6.5690 |
| (0.167, 0.5, 0) | 0.5911 | 0.8574 | 0.9248 | 6.2076 | 6.3046 | 6.5770 |
| (0.167, 0.5, 0.5) | 0.5586 | 0.8650 | 0.9246 | 6.1876 | 6.3650 | 6.5142 |
| (0.167, 0, 0.5) | 0.5469 | 0.8381 | 0.9245 | 6.1581 | 6.4601 | 6.6171 |
| (0.167, 0.5, 0.25) | 0.5706 | 0.8610 | 0.9244 | 6.2106 | 6.2845 | 6.5772 |
| (0.167, 0.25, −0.25) | 0.5818 | 0.8510 | 0.9241 | 6.2094 | 6.4380 | 6.5957 |
| (0.167, 0.25, 0) | 0.5983 | 0.8462 | 0.9233 | 6.1798 | 6.4448 | 6.5746 |
| (0.167, −0.25, −0.25) | 0.5940 | 0.8473 | 0.9226 | 6.1854 | 6.3319 | 6.5897 |
| (0.167, −0.25, 0.5) | 0.5613 | 0.8524 | 0.9225 | 6.1491 | 6.4103 | 6.5589 |
| (0.167, 0, 0.25) | 0.5667 | 0.8370 | 0.9218 | 6.1596 | 6.5195 | 6.6147 |
| (0.167, 0, −0.25) | 0.5925 | 0.8376 | 0.9208 | 6.1899 | 6.4445 | 6.5735 |
| (0.167, −0.25, 0) | 0.5947 | 0.8486 | 0.9191 | 6.2072 | 6.3569 | 6.5660 |
| (0.167, −0.25, 0.25) | 0.5642 | 0.8539 | 0.9187 | 6.1669 | 6.4420 | 6.5673 |
| (0.167, 0, 0) | 0.6028 | 0.8365 | 0.9179 | 6.1950 | 6.4935 | 6.5669 |
| (0, 0.25, 0.5) | 0.5520 | 0.8416 | 0.9115 | 6.1916 | 6.4165 | 6.5808 |
| (0, 0.25, 0.25) | 0.5853 | 0.8369 | 0.9100 | 6.1770 | 6.3636 | 6.6447 |
| (0, 0.5, 0.5) | 0.5612 | 0.8567 | 0.9099 | 6.2011 | 6.3555 | 6.5278 |
| (0, 0, 0.5) | 0.5382 | 0.8311 | 0.9098 | 6.1860 | 6.5068 | 6.6084 |
| (0, 0.5, 0.25) | 0.5783 | 0.8536 | 0.9091 | 6.2257 | 6.2754 | 6.6027 |
| (0, 0.5, 0) | 0.5909 | 0.8504 | 0.9083 | 6.2193 | 6.2604 | 6.6357 |
| (0, 0.25, −0.25) | 0.5702 | 0.8434 | 0.9075 | 6.2037 | 6.4483 | 6.5750 |
| (0, 0, 0.25) | 0.5772 | 0.8291 | 0.9064 | 6.1885 | 6.5121 | 6.6021 |
| (0, 0.25, 0) | 0.5963 | 0.8385 | 0.9061 | 6.1867 | 6.3913 | 6.6251 |
| (0, 0, 0) | 0.6027 | 0.8271 | 0.9030 | 6.1954 | 6.5158 | 6.5695 |

BoltzTraP2 returned 0.9803 eV for the valence band's top and 6.0480 eV for the conduction band's bottom. Their difference is a gap of 5.068 eV, against 5.025 eV in the run that relaxed the cell, which had rVV10 and other settings. A semilocal gap is too narrow, and a hybrid functional widens it by mixing in exact exchange. In separate runs in our DFT code, the dielectric-dependent hybrid of r²SCAN made this state's gap 2.554 eV wider than r²SCAN did, so for transport the two sides were moved that much further apart. That matters only for carriers that heat excites across it, and leaves the masses as they are.

A series can swing between its points, so 40 further k-points beside the edges were calculated and kept out of the fit:

| k | V1 calculated | V1 fitted | C1 calculated | C1 fitted |
| --- | --- | --- | --- | --- |
| (0.326, 0.007, 0.482) | 0.9548 | 0.9548 | 6.0894 | 6.0892 |
| (0.352, −0.039, 0.487) | 0.9585 | 0.9585 | 6.0751 | 6.0738 |
| (0.286, −0.024, −0.452) | 0.9465 | 0.9464 | 6.1096 | 6.1099 |
| (0.371, −0.102, −0.412) | 0.9613 | 0.9611 | 6.0797 | 6.0780 |
| (0.326, −0.243, 0.482) | 0.9528 | 0.9528 | 6.0926 | 6.0924 |
| (0.352, −0.289, 0.487) | 0.9584 | 0.9584 | 6.0967 | 6.0992 |
| (0.286, −0.274, −0.452) | 0.9457 | 0.9458 | 6.1163 | 6.1174 |
| (0.371, −0.352, −0.412) | 0.9644 | 0.9643 | 6.1251 | 6.1269 |
| (0.493, 0.007, 0.232) | 0.9698 | 0.9698 | 6.0925 | 6.0930 |
| (−0.481, −0.039, 0.237) | 0.9689 | 0.9690 | 6.0933 | 6.0937 |
| (0.453, −0.024, 0.298) | 0.9688 | 0.9688 | 6.0730 | 6.0720 |
| (−0.462, −0.102, 0.338) | 0.9696 | 0.9697 | 6.0752 | 6.0750 |
| (0.493, 0.007, 0.482) | 0.9720 | 0.9720 | 6.0483 | 6.0482 |
| (−0.481, −0.039, 0.487) | 0.9719 | 0.9719 | 6.0501 | 6.0499 |
| (0.453, −0.024, −0.452) | 0.9705 | 0.9704 | 6.0536 | 6.0531 |
| (−0.462, −0.102, −0.412) | 0.9728 | 0.9726 | 6.0645 | 6.0633 |
| (0.493, 0.257, −0.018) | 0.9745 | 0.9745 | 6.1652 | 6.1648 |
| (−0.481, 0.211, −0.013) | 0.9722 | 0.9721 | 6.1604 | 6.1602 |
| (0.453, 0.226, 0.048) | 0.9734 | 0.9733 | 6.1598 | 6.1607 |
| (−0.462, 0.148, 0.088) | 0.9703 | 0.9703 | 6.1497 | 6.1502 |
| (0.493, 0.257, 0.232) | 0.9774 | 0.9774 | 6.1317 | 6.1323 |
| (−0.481, 0.211, 0.237) | 0.9753 | 0.9753 | 6.1205 | 6.1206 |
| (0.453, 0.226, 0.298) | 0.9757 | 0.9757 | 6.1121 | 6.1116 |
| (−0.462, 0.148, 0.338) | 0.9727 | 0.9725 | 6.0830 | 6.0813 |
| (0.493, 0.257, 0.482) | 0.9751 | 0.9751 | 6.0889 | 6.0889 |
| (−0.481, 0.211, 0.487) | 0.9736 | 0.9735 | 6.0730 | 6.0716 |
| (0.453, 0.226, −0.452) | 0.9727 | 0.9728 | 6.0881 | 6.0888 |
| (−0.462, 0.148, −0.412) | 0.9703 | 0.9702 | 6.0605 | 6.0582 |
| (0.493, −0.493, −0.018) | 0.9804 | 0.9804 | 6.1852 | 6.1853 |
| (−0.481, 0.461, −0.013) | 0.9798 | 0.9798 | 6.1853 | 6.1848 |
| (0.453, 0.476, 0.048) | 0.9788 | 0.9788 | 6.1860 | 6.1860 |
| (−0.462, 0.398, 0.088) | 0.9785 | 0.9784 | 6.1809 | 6.1827 |
| (0.493, −0.493, 0.232) | 0.9788 | 0.9788 | 6.1735 | 6.1735 |
| (−0.481, 0.461, 0.237) | 0.9791 | 0.9791 | 6.1740 | 6.1730 |
| (0.453, 0.476, 0.298) | 0.9771 | 0.9771 | 6.1662 | 6.1663 |
| (−0.462, 0.398, 0.338) | 0.9771 | 0.9771 | 6.1478 | 6.1467 |
| (0.493, −0.493, 0.482) | 0.9770 | 0.9770 | 6.1449 | 6.1452 |
| (−0.481, 0.461, 0.487) | 0.9767 | 0.9767 | 6.1420 | 6.1426 |
| (0.453, 0.476, −0.452) | 0.9755 | 0.9755 | 6.1486 | 6.1481 |
| (−0.462, 0.398, −0.412) | 0.9744 | 0.9746 | 6.1250 | 6.1318 |

Over all the bands, weighted by how near each level is to its edge, the root mean square miss is 1.3 meV. The series doesn't overshoot the calculated edges.

#### Valleys and band edges

A valley is a minimum of a band's distance from the gap. Minima with a barrier of under 15 meV between them count as one valley, which is placed at a point of symmetry if it holds one, and its depth is that of its lowest point. These lie within 0.3 eV of their edge. Copies are those that symmetry makes, less any that are joined in that way, and more copies or bands hold more carriers at the same energy.

| Carriers | k | Depth (eV) | Copies | Bands |
| --- | --- | --- | --- | --- |
| holes | (0.5, 0.5, 0) | 0.000 | 1 | 1 |
| holes | (0.5, 0.5, 0.5) | 0.103 | 1 | 1 |
| electrons | (0.5, 0, 0.5) | 0.000 | 1 | 1 |
| electrons | (0, 0.5, 0) | 0.208 | 1 | 1 |

The highest valence band is 0.08 eV wide among the calculated points, and the lowest conduction band 0.18 eV.

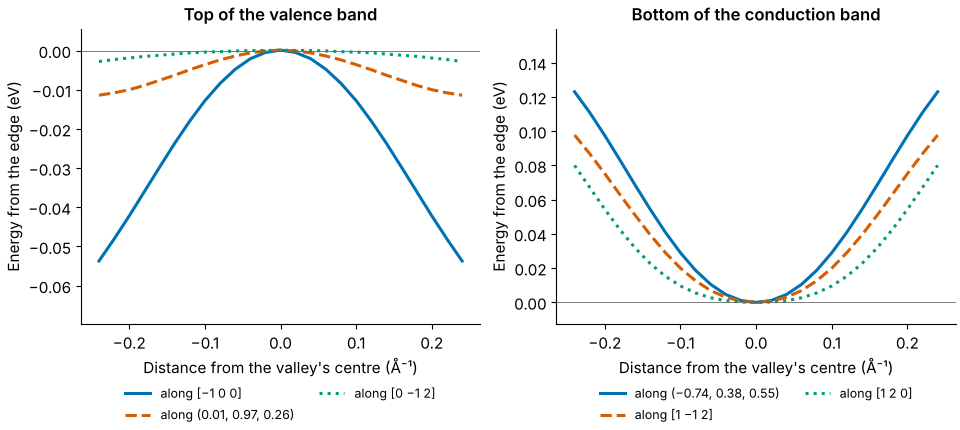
The interpolated bands of ordering F3-1 of KRbTlP3O9 (F3) near each edge, in r²SCAN, along the three principal axes of that side's conductivity. Thick lines are the band at the edge, and thin ones any of the next three that come into view. The two panels have their own scales.

The band at the holes' edge, in eV from that edge, through k = (0.5, 0.5, 0):

| Distance (Å⁻¹) | Along [−1 0 0] | Along (0.01, 0.97, 0.26) | Along [0 −1 2] |
| --- | --- | --- | --- |
| −0.24 | −0.0537 | −0.0114 | −0.0028 |
| −0.22 | −0.0481 | −0.0108 | −0.0023 |
| −0.20 | −0.0422 | −0.0100 | −0.0019 |
| −0.18 | −0.0360 | −0.0089 | −0.0015 |
| −0.16 | −0.0298 | −0.0076 | −0.0012 |
| −0.14 | −0.0237 | −0.0063 | −0.0009 |
| −0.12 | −0.0180 | −0.0049 | −0.0006 |
| −0.10 | −0.0128 | −0.0036 | −0.0004 |
| −0.08 | −0.0084 | −0.0024 | −0.0003 |
| −0.06 | −0.0048 | −0.0014 | −0.0001 |
| −0.04 | −0.0021 | −0.0006 | 0.0000 |
| −0.02 | −0.0005 | −0.0001 | 0.0000 |
| 0.00 | 0.0001 | 0.0001 | 0.0001 |
| 0.02 | −0.0005 | −0.0001 | 0.0000 |
| 0.04 | −0.0021 | −0.0006 | 0.0000 |
| 0.06 | −0.0048 | −0.0014 | −0.0001 |
| 0.08 | −0.0084 | −0.0024 | −0.0003 |
| 0.10 | −0.0128 | −0.0036 | −0.0004 |
| 0.12 | −0.0180 | −0.0049 | −0.0006 |
| 0.14 | −0.0237 | −0.0063 | −0.0009 |
| 0.16 | −0.0298 | −0.0076 | −0.0012 |
| 0.18 | −0.0360 | −0.0089 | −0.0015 |
| 0.20 | −0.0422 | −0.0100 | −0.0019 |
| 0.22 | −0.0481 | −0.0108 | −0.0023 |
| 0.24 | −0.0537 | −0.0114 | −0.0028 |

Its rise is its mean move away from the gap at ±0.04 Å⁻¹, and a parabola has m/mₑ = 3.81 eV Å² × k² over that rise. These masses are the fitted series' at this one point, and the next section's average over all the warm carriers. A rise that is smaller than the fit's miss of 1.3 meV gives only a rough one.

| Along | Rise (meV) | Mass (mₑ) |
| --- | --- | --- |
| [−1 0 0] | 2.20 | 2.8 |
| (0.01, 0.97, 0.26) | 0.70 | 8.7 |
| [0 −1 2] | 0.10 | flat |

The band at the electrons' edge, in eV from that edge, through k = (0.5, 0, 0.5):

| Distance (Å⁻¹) | Along (−0.74, 0.38, 0.55) | Along [1 −1 2] | Along [1 2 0] |
| --- | --- | --- | --- |
| −0.24 | 0.1230 | 0.0977 | 0.0800 |
| −0.22 | 0.1109 | 0.0868 | 0.0671 |
| −0.20 | 0.0974 | 0.0751 | 0.0543 |
| −0.18 | 0.0831 | 0.0629 | 0.0424 |
| −0.16 | 0.0685 | 0.0509 | 0.0317 |
| −0.14 | 0.0543 | 0.0394 | 0.0226 |
| −0.12 | 0.0409 | 0.0290 | 0.0152 |
| −0.10 | 0.0289 | 0.0199 | 0.0095 |
| −0.08 | 0.0186 | 0.0125 | 0.0054 |
| −0.06 | 0.0104 | 0.0068 | 0.0026 |
| −0.04 | 0.0045 | 0.0029 | 0.0009 |
| −0.02 | 0.0010 | 0.0006 | 0.0001 |
| 0.00 | −0.0001 | −0.0001 | −0.0001 |
| 0.02 | 0.0010 | 0.0006 | 0.0001 |
| 0.04 | 0.0045 | 0.0029 | 0.0009 |
| 0.06 | 0.0104 | 0.0068 | 0.0026 |
| 0.08 | 0.0186 | 0.0125 | 0.0054 |
| 0.10 | 0.0289 | 0.0199 | 0.0095 |
| 0.12 | 0.0409 | 0.0290 | 0.0152 |
| 0.14 | 0.0543 | 0.0394 | 0.0226 |
| 0.16 | 0.0685 | 0.0509 | 0.0317 |
| 0.18 | 0.0831 | 0.0629 | 0.0424 |
| 0.20 | 0.0974 | 0.0751 | 0.0543 |
| 0.22 | 0.1109 | 0.0868 | 0.0671 |
| 0.24 | 0.1230 | 0.0977 | 0.0800 |

Its rises and masses are found in the same way. A rise that is smaller than the fit's miss gives only a rough mass.

| Along | Rise (meV) | Mass (mₑ) |
| --- | --- | --- |
| (−0.74, 0.38, 0.55) | 4.60 | 1.3 |
| [1 −1 2] | 3.00 | 2.0 |
| [1 2 0] | 1.00 | 6.1 |

#### Effective masses

The mass that counts for conduction averages over every valley and band that the carriers occupy. With one time τ between collisions, σ = ne²τ/m, so the calculated σ/τ and n give the tensor 1/m without any knowledge of τ.

For holes at 300 K, BoltzTraP2 returned these densities and conductivities, with σ/τ in 10¹⁶ S/(m s):

| Fermi level into the band (eV) | Holes per cm³ | xx | xy | xz | yy | yz | zz |
| --- | --- | --- | --- | --- | --- | --- | --- |
| −0.280 | 1.27×10¹⁶ | 0.0063 | −0.0001 | 0.0000 | 0.0002 | 0.0001 | 0.0001 |
| −0.260 | 2.76×10¹⁶ | 0.0137 | −0.0001 | 0.0000 | 0.0005 | 0.0001 | 0.0001 |
| −0.240 | 5.98×10¹⁶ | 0.0297 | −0.0003 | 0.0001 | 0.0011 | 0.0002 | 0.0003 |
| −0.220 | 1.30×10¹⁷ | 0.0644 | −0.0005 | 0.0001 | 0.0024 | 0.0005 | 0.0007 |
| −0.200 | 2.81×10¹⁷ | 0.1396 | −0.0012 | 0.0003 | 0.0053 | 0.0011 | 0.0014 |
| −0.180 | 6.09×10¹⁷ | 0.3025 | −0.0026 | 0.0005 | 0.0114 | 0.0024 | 0.0031 |
| −0.160 | 1.32×10¹⁸ | 0.6552 | −0.0055 | 0.0012 | 0.0246 | 0.0052 | 0.0067 |
| −0.140 | 2.85×10¹⁸ | 1.4175 | −0.0120 | 0.0026 | 0.0533 | 0.0112 | 0.0144 |
| −0.120 | 6.17×10¹⁸ | 3.0603 | −0.0258 | 0.0055 | 0.1149 | 0.0242 | 0.0312 |
| −0.100 | 1.33×10¹⁹ | 6.5766 | −0.0551 | 0.0118 | 0.2463 | 0.0518 | 0.0668 |
| −0.080 | 2.85×10¹⁹ | 13.9941 | −0.1159 | 0.0250 | 0.5215 | 0.1095 | 0.1416 |
| −0.060 | 6.01×10¹⁹ | 29.1704 | −0.2360 | 0.0512 | 1.0761 | 0.2251 | 0.2929 |

Between those rows, the 1.0×10¹⁷ holes per cm³ of a net doping of 10¹⁷ have this σ/τ, in the same unit:

```
    0.049717    -0.000420     0.000090
   -0.000420     0.001871     0.000394
    0.000090     0.000394     0.000507
```

Dividing by ne²/mₑ = 0.2818, also in that unit, gives 1/m in 1/mₑ:

```
    0.17643    -0.00149     0.00032
   -0.00149     0.00664     0.00140
    0.00032     0.00140     0.00180
```

Its principal masses are 5.7 along [1 0 0], over 30 along (0.01, 0.97, 0.26) and over 30 along [0 −1 2]. The conductivity mass of grains side by side is their harmonic mean, 16.2 mₑ. The Fermi level lies 0.227 eV from the edge, inside the gap, where one parabolic band of free electrons would hold 3.90×10¹⁵ per cm³. The density-of-states mass is therefore (1.00×10¹⁷/3.90×10¹⁵)^(2/3) = 8.69 mₑ.

With four different tenths of the k-points left out of the fit, though never the two at the edges, the conductivity mass is 16.25, 16.26, 16.24 and 16.30. Its largest change, 0.068 mₑ, is taken as the error from the sampling.

For electrons at 300 K, BoltzTraP2 returned these densities and conductivities, with σ/τ in 10¹⁶ S/(m s):

| Fermi level into the band (eV) | Electrons per cm³ | xx | xy | xz | yy | yz | zz |
| --- | --- | --- | --- | --- | --- | --- | --- |
| −0.230 | 1.15×10¹⁶ | 0.0139 | −0.0025 | −0.0015 | 0.0105 | 0.0007 | 0.0138 |
| −0.210 | 2.48×10¹⁶ | 0.0302 | −0.0054 | −0.0033 | 0.0227 | 0.0015 | 0.0299 |
| −0.190 | 5.38×10¹⁶ | 0.0655 | −0.0117 | −0.0072 | 0.0492 | 0.0033 | 0.0648 |
| −0.170 | 1.17×10¹⁷ | 0.1419 | −0.0253 | −0.0155 | 0.1065 | 0.0071 | 0.1405 |
| −0.150 | 2.53×10¹⁷ | 0.3073 | −0.0549 | −0.0336 | 0.2308 | 0.0155 | 0.3043 |
| −0.130 | 5.47×10¹⁷ | 0.6651 | −0.1187 | −0.0726 | 0.4995 | 0.0335 | 0.6586 |
| −0.110 | 1.18×10¹⁸ | 1.4369 | −0.2561 | −0.1567 | 1.0792 | 0.0726 | 1.4230 |
| −0.090 | 2.55×10¹⁸ | 3.0924 | −0.5495 | −0.3366 | 2.3233 | 0.1569 | 3.0629 |
| −0.070 | 5.46×10¹⁸ | 6.6022 | −1.1656 | −0.7160 | 4.9630 | 0.3387 | 6.5405 |
| −0.050 | 1.16×10¹⁹ | 13.8649 | −2.4150 | −1.4918 | 10.4346 | 0.7273 | 13.7405 |
| −0.030 | 2.39×10¹⁹ | 28.2058 | −4.7796 | −2.9873 | 21.2722 | 1.5443 | 27.9697 |
| −0.010 | 4.76×10¹⁹ | 54.2883 | −8.7223 | −5.5831 | 41.0754 | 3.2035 | 53.8677 |
| +0.010 | 8.92×10¹⁹ | 96.1975 | −14.0355 | −9.4127 | 73.0408 | 6.3588 | 95.4120 |

Between those rows, the 1.0×10¹⁷ electrons per cm³ of a net doping of 10¹⁷ have this σ/τ, in the same unit:

```
    0.1217    -0.0217    -0.0133
   -0.0217     0.0914     0.0061
   -0.0133     0.0061     0.1205
```

Dividing by ne²/mₑ = 0.2818, also in that unit, gives 1/m in 1/mₑ:

```
    0.432    -0.077    -0.047
   -0.077     0.324     0.022
   -0.047     0.022     0.428
```

Its principal masses are 2.0 along (0.74, −0.38, −0.55), 2.5 along [1 −1 2] and 3.5 along [1 2 0]. The conductivity mass of grains side by side is their harmonic mean, 2.53 mₑ. The Fermi level lies 0.174 eV from the edge, inside the gap, where one parabolic band of free electrons would hold 3.00×10¹⁶ per cm³. The density-of-states mass is therefore (1.00×10¹⁷/3.00×10¹⁶)^(2/3) = 2.23 mₑ.

With four different tenths of the k-points left out of the fit, though never the two at the edges, the conductivity mass is 2.590, 2.592, 2.538 and 2.563. Its largest change, 0.057 mₑ, is taken as the error from the sampling. BoltzTraP2's four fits and sums, for both carriers, took 12 s on 4 CPUs (AMD EPYC).

Hotter carriers reach further from the edge, where a band is no longer a parabola and other valleys begin:

| Carriers | T (K) | Lightest | Middle | Heaviest | Conductivity mass | Density-of-states mass |
| --- | --- | --- | --- | --- | --- | --- |
| holes | 300 | 5.67 | over 30 | over 30 | 16.2 | 8.69 |
| holes | 600 | 11.4 | over 30 | over 30 | over 30 | 6.58 |
| holes | 900 | 18.5 | over 30 | over 30 | over 30 | 5.44 |
| electrons | 300 | 1.98 | 2.54 | 3.52 | 2.53 | 2.23 |
| electrons | 600 | 4.11 | 5.10 | 6.18 | 4.99 | 2.53 |
| electrons | 900 | 6.52 | 7.88 | 8.75 | 7.60 | 2.55 |

#### The undoped crystal

A band holds carriers as N = 2(m kT/2πħ²)^(3/2) levels at its edge would, with m the density-of-states mass above. Heat then excites nᵢ = √(N_c N_v) exp(−E_g/2kT) of each kind. The gap is 5.068 + 2.554 = 7.622 eV, with the correction from the dielectric-dependent hybrid of r²SCAN, and is kept at its value for atoms at rest. Hybrids differ in how much exact exchange they mix in, and so in the gap. In the calculation of this polymorph's optics, HSE06 widens it by 5.782 − 4.945 = 0.837 eV. That would multiply nᵢ at 300 K by exp((2.554 − 0.837) eV/2kT), which is about 2.6×10¹⁴, and shows how uncertain nᵢ is.

| T (K) | N_c (per cm³) | N_v (per cm³) | E_g/2kT | nᵢ (per cm³) | Fermi level above the valence top (eV) |
| --- | --- | --- | --- | --- | --- |
| 300 | 8.37×10¹⁹ | 6.43×10²⁰ | 147.41 | 2.22×10⁻⁴⁴ | 3.837 |
| 600 | 2.85×10²⁰ | 1.20×10²¹ | 73.70 | 5.72×10⁻¹² | 3.848 |
| 900 | 5.29×10²⁰ | 1.66×10²¹ | 49.14 | 0.428 | 3.855 |

#### The Hall effect

With one kind of carrier alone, a Hall measurement gives n/r in place of the carriers' density n. With one time between collisions, the factor r is 1 for a single parabolic band, and departs from it where bands are warped or where light and heavy carriers conduct together. The sums were taken on a mesh of 63×49×45. For each carrier, S is the sum of v²(−∂f/∂E) along an axis, in 1/mₑ, and A is that of the slopes times the band's curvature in the plane of two axes, in 1/mₑ². For a field along axis 3, r₃ = A₁₂/(S₁S₂), and likewise for the others. None is given where the carriers would have to move along an axis with a mass over 3, since they would hop. A time that changes with energy would raise r. The fit and these sums took 7 s on 16 CPUs (AMD EPYC).

For electrons, axes 1, 2 and 3 lie along (−0.74, 0.38, 0.55), [1 −1 2] and [1 2 0].

| T (K) | Per cm³ | S₁ | S₂ | S₃ | A₂₃ | A₁₃ | A₁₂ | r₃ |
| --- | --- | --- | --- | --- | --- | --- | --- | --- |
| 300 | 10¹⁷ | 0.5062 | 0.3935 | 0.2839 | 0.1271 | 0.1600 | 0.2339 | 1.17 |
| 300 | 10¹⁹ | 0.4987 | 0.3882 | 0.2821 | 0.1252 | 0.1573 | 0.2285 | 1.18 |
| 300 | 10²⁰ | 0.4339 | 0.3414 | 0.2622 | 0.1068 | 0.1325 | 0.1834 | 1.24 |
| 600 | 10¹⁷ | 0.2433 | 0.1922 | 0.1657 | 0.05509 | 0.06804 | 0.08982 | 1.92 |
| 600 | 10¹⁹ | 0.2406 | 0.1901 | 0.1645 | 0.05436 | 0.06711 | 0.08836 | 1.93 |
| 600 | 10²⁰ | 0.2179 | 0.1726 | 0.1540 | 0.04815 | 0.05923 | 0.07621 | 2.03 |
| 900 | 10¹⁷ | 0.1505 | 0.1197 | 0.1243 | 0.03331 | 0.03932 | 0.04885 | 2.71 |
| 900 | 10¹⁹ | 0.1494 | 0.1188 | 0.1238 | 0.03302 | 0.03894 | 0.04831 | 2.72 |
| 900 | 10²⁰ | 0.1393 | 0.1110 | 0.1191 | 0.03056 | 0.03575 | 0.04366 | 2.83 |

### Ordering F3-880

#### The bands

The cell, in Å, is the one relaxed in r²SCAN+rVV10, with 60 atoms. Tensors below are in its Cartesian frame, directions in square brackets are the nearest short multiples of its vectors, within 8°, and k-points are fractions of its reciprocal vectors.

```
    8.4769     0.0011    -0.0468
    1.6104    10.3891    -0.0473
    1.0792     1.1142    11.4063
```

The density was found in r²SCAN without spin–orbit coupling, in VASP, with plane waves to 500 eV on a 3×3×3 mesh. rVV10, which serves the forces, is left out.

VASP printed these iterations, with the energy, its change and the residuals:

```
       N       E                     dE             d eps       ncg     rms          rms(c)
DAV:   1    -0.772656403296E+03   -0.77266E+03   -0.11661E+01  9776   0.179E+01    0.396E+00
DAV:   2    -0.772711558546E+03   -0.55155E-01   -0.16041E+00 12616   0.508E+00    0.161E+01
DAV:   3    -0.772725341613E+03   -0.13783E-01   -0.94361E-02 12520   0.120E+00    0.170E+01
DAV:   4    -0.772714137528E+03    0.11204E-01   -0.29348E-02 13520   0.991E-01    0.142E+01
DAV:   5    -0.772688597859E+03    0.25540E-01   -0.11170E-01 13192   0.159E+00    0.507E+00
DAV:   6    -0.772685873710E+03    0.27241E-02   -0.36263E-02 12928   0.646E-01    0.509E+00
DAV:   7    -0.772681446254E+03    0.44275E-02   -0.15227E-02 14056   0.575E-01    0.460E+00
DAV:   8    -0.772678189348E+03    0.32569E-02   -0.14852E-02 12600   0.545E-01    0.281E+00
DAV:   9    -0.772676299429E+03    0.18899E-02   -0.11960E-02 13584   0.440E-01    0.113E+00
DAV:  10    -0.772675303385E+03    0.99604E-03   -0.43712E-03 13328   0.388E-01    0.766E-01
DAV:  11    -0.772675531472E+03   -0.22809E-03   -0.23841E-03 12064   0.177E-01    0.632E-01
DAV:  12    -0.772675586307E+03   -0.54835E-04   -0.26411E-04  6144   0.115E-01    0.516E-01
DAV:  13    -0.772675788258E+03   -0.20195E-03   -0.82759E-04  9488   0.111E-01    0.199E-01
DAV:  14    -0.772675834998E+03   -0.46740E-04   -0.22928E-04  6112   0.122E-01    0.882E-02
DAV:  15    -0.772675903151E+03   -0.68153E-04   -0.56918E-04  7408   0.710E-02    0.980E-02
DAV:  16    -0.772675866856E+03    0.36295E-04   -0.73171E-05  5096   0.645E-02    0.835E-02
DAV:  17    -0.772675849381E+03    0.17474E-04   -0.48464E-05  5040   0.484E-02    0.536E-02
DAV:  18    -0.772675853574E+03   -0.41926E-05   -0.31456E-05  4984   0.319E-02
   1 F= -.77267585E+03 E0= -.77267585E+03  d E =-.509314E-42
```

Transport needs the bands' slopes within a few kT of each edge, which a uniform mesh smooths over where a valley is narrow. So the levels were found on a 6×4×4 mesh. No band bends sharply enough near an edge to need a finer spacing there. The mesh has 52 distinct k-points. 20 valence and 7 conduction bands come within 1.2 eV of the edges, and BoltzTraP2 fitted each by a Fourier series that reaches 93 Å in real space. The density, the levels and the fit took 7811 s on 16 CPUs (AMD EPYC).

These are the levels in eV that VASP returned at those k-points, beginning with the nearest to either edge. V1 is the highest valence level and C1 the lowest conduction level.

| k | V3 | V2 | V1 | C1 | C2 | C3 |
| --- | --- | --- | --- | --- | --- | --- |
| (0.5, 0, 0.5) | 0.6364 | 0.7834 | 0.9223 | 6.0327 | 6.5417 | 6.6787 |
| (0.5, 0, 0.25) | 0.6366 | 0.7862 | 0.9218 | 6.0517 | 6.5462 | 6.6965 |
| (0.5, 0, 0) | 0.6360 | 0.7891 | 0.9214 | 6.0717 | 6.5475 | 6.7253 |
| (0.5, 0.25, 0) | 0.6709 | 0.7664 | 0.9096 | 6.1153 | 6.4731 | 6.6485 |
| (0.5, 0.25, 0.25) | 0.6505 | 0.7688 | 0.9085 | 6.0959 | 6.4644 | 6.6454 |
| (0.5, 0.25, −0.25) | 0.6813 | 0.7631 | 0.9076 | 6.0947 | 6.4664 | 6.6358 |
| (0.333, 0, 0.5) | 0.6530 | 0.7871 | 0.9068 | 6.0528 | 6.4626 | 6.6230 |
| (0.333, 0, 0.25) | 0.6452 | 0.7882 | 0.9067 | 6.0599 | 6.4807 | 6.6249 |
| (0.5, 0.25, 0.5) | 0.6635 | 0.7663 | 0.9064 | 6.0767 | 6.4547 | 6.6341 |
| (0.333, 0, 0) | 0.6721 | 0.7864 | 0.9063 | 6.0883 | 6.5327 | 6.6509 |
| (0.333, 0, −0.25) | 0.6795 | 0.7846 | 0.9063 | 6.0823 | 6.5117 | 6.6322 |
| (0.5, 0.5, 0) | 0.6883 | 0.7427 | 0.8954 | 6.1748 | 6.4642 | 6.5268 |
| (0.333, 0.25, 0) | 0.7076 | 0.7649 | 0.8934 | 6.1423 | 6.4286 | 6.6057 |
| (0.333, 0.25, 0.25) | 0.6813 | 0.7693 | 0.8923 | 6.1151 | 6.3961 | 6.6291 |
| (0.333, 0.25, −0.25) | 0.7014 | 0.7750 | 0.8919 | 6.1344 | 6.4153 | 6.5871 |
| (0.5, 0.5, 0.25) | 0.6794 | 0.7477 | 0.8912 | 6.1569 | 6.4563 | 6.5106 |
| (0.333, 0.25, 0.5) | 0.6750 | 0.7782 | 0.8908 | 6.1053 | 6.3878 | 6.6155 |
| (0.333, −0.25, 0) | 0.6534 | 0.7776 | 0.8872 | 6.1140 | 6.5042 | 6.5729 |
| (0.5, 0.5, 0.5) | 0.6614 | 0.7527 | 0.8869 | 6.1402 | 6.4473 | 6.4969 |
| (0.333, −0.25, −0.25) | 0.6670 | 0.7741 | 0.8861 | 6.1119 | 6.5138 | 6.5513 |
| (0.333, −0.25, 0.25) | 0.6389 | 0.7718 | 0.8860 | 6.0912 | 6.4487 | 6.5492 |
| (0.333, −0.25, 0.5) | 0.6560 | 0.7680 | 0.8849 | 6.0899 | 6.4476 | 6.5379 |
| (0.167, 0, 0) | 0.6871 | 0.7919 | 0.8770 | 6.1383 | 6.4619 | 6.5679 |
| (0.167, 0, 0.25) | 0.6614 | 0.7967 | 0.8767 | 6.1183 | 6.4107 | 6.4948 |
| (0.167, 0, −0.25) | 0.6793 | 0.7965 | 0.8766 | 6.1441 | 6.4300 | 6.4997 |
| (0.167, 0, 0.5) | 0.6509 | 0.8012 | 0.8765 | 6.1179 | 6.3668 | 6.4978 |
| (0.333, 0.5, 0) | 0.6826 | 0.7596 | 0.8722 | 6.1781 | 6.4357 | 6.5238 |
| (0.333, 0.5, −0.25) | 0.6821 | 0.7663 | 0.8694 | 6.1785 | 6.4140 | 6.5281 |
| (0.333, 0.5, 0.25) | 0.6699 | 0.7543 | 0.8674 | 6.1602 | 6.3974 | 6.5078 |
| (0.333, 0.5, 0.5) | 0.6657 | 0.7615 | 0.8645 | 6.1603 | 6.3819 | 6.5090 |
| (0, 0, 0) | 0.6806 | 0.8002 | 0.8624 | 6.2002 | 6.3429 | 6.5603 |
| (0, 0, 0.25) | 0.6630 | 0.8055 | 0.8619 | 6.2008 | 6.3463 | 6.4189 |
| (0, 0, 0.5) | 0.6415 | 0.8105 | 0.8613 | 6.1879 | 6.3526 | 6.3563 |
| (0.167, 0.25, −0.25) | 0.6809 | 0.7963 | 0.8546 | 6.1811 | 6.3503 | 6.5236 |
| (0.167, −0.25, 0.25) | 0.6593 | 0.7734 | 0.8543 | 6.1510 | 6.3733 | 6.4474 |
| (0.167, 0.25, 0) | 0.6952 | 0.7877 | 0.8541 | 6.1618 | 6.4523 | 6.5234 |
| (0.167, −0.25, 0) | 0.6791 | 0.7762 | 0.8539 | 6.1743 | 6.3978 | 6.5173 |
| (0.167, 0.25, 0.5) | 0.6639 | 0.7932 | 0.8538 | 6.1678 | 6.3236 | 6.5307 |
| (0.167, 0.25, 0.25) | 0.6830 | 0.7839 | 0.8533 | 6.1540 | 6.4007 | 6.5328 |
| (0.167, −0.25, 0.5) | 0.6668 | 0.7687 | 0.8530 | 6.1602 | 6.3759 | 6.4366 |
| (0.167, −0.25, −0.25) | 0.6888 | 0.7704 | 0.8526 | 6.1828 | 6.4158 | 6.4908 |
| (0, 0.25, −0.25) | 0.6673 | 0.7834 | 0.8424 | 6.2215 | 6.3330 | 6.3930 |
| (0, 0.25, 0.5) | 0.6607 | 0.7808 | 0.8404 | 6.2541 | 6.2914 | 6.3904 |
| (0, 0.25, 0) | 0.6858 | 0.7813 | 0.8403 | 6.2219 | 6.3412 | 6.5014 |
| (0, 0.25, 0.25) | 0.6843 | 0.7773 | 0.8383 | 6.2428 | 6.3318 | 6.4678 |
| (0.167, 0.5, 0) | 0.6740 | 0.7808 | 0.8236 | 6.1908 | 6.4416 | 6.4801 |
| (0.167, 0.5, −0.25) | 0.6737 | 0.7832 | 0.8205 | 6.2110 | 6.3800 | 6.4946 |
| (0.167, 0.5, 0.25) | 0.6678 | 0.7725 | 0.8189 | 6.1822 | 6.3928 | 6.4774 |
| (0.167, 0.5, 0.5) | 0.6631 | 0.7744 | 0.8165 | 6.2055 | 6.3404 | 6.4869 |
| (0, 0.5, 0) | 0.6706 | 0.7828 | 0.8027 | 6.2065 | 6.4339 | 6.4842 |
| (0, 0.5, 0.25) | 0.6678 | 0.7830 | 0.7950 | 6.2144 | 6.3962 | 6.4705 |
| (0, 0.5, 0.5) | 0.6604 | 0.7807 | 0.7895 | 6.2302 | 6.3498 | 6.4616 |

BoltzTraP2 returned 0.9223 eV for the valence band's top and 6.0328 eV for the conduction band's bottom. Their difference is a gap of 5.110 eV, against 5.047 eV in the run that relaxed the cell, which had rVV10 and other settings. A semilocal gap is too narrow, and a hybrid functional widens it by mixing in exact exchange. In separate runs in our DFT code, the dielectric-dependent hybrid of r²SCAN made this state's gap 2.559 eV wider than r²SCAN did, so for transport the two sides were moved that much further apart. That matters only for carriers that heat excites across it, and leaves the masses as they are.

A series can swing between its points, so 28 further k-points beside the edges were calculated and kept out of the fit:

| k | V1 calculated | V1 fitted | C1 calculated | C1 fitted |
| --- | --- | --- | --- | --- |
| (0.326, 0.007, 0.232) | 0.9057 | 0.9056 | 6.0638 | 6.0635 |
| (0.352, −0.039, 0.237) | 0.9084 | 0.9086 | 6.0576 | 6.0574 |
| (0.286, −0.024, 0.298) | 0.8978 | 0.8980 | 6.0662 | 6.0649 |
| (0.371, −0.102, 0.338) | 0.9076 | 0.9080 | 6.0500 | 6.0490 |
| (0.326, 0.007, 0.482) | 0.9057 | 0.9057 | 6.0537 | 6.0536 |
| (0.352, −0.039, 0.487) | 0.9086 | 0.9088 | 6.0479 | 6.0476 |
| (0.286, −0.024, −0.452) | 0.8976 | 0.8979 | 6.0711 | 6.0694 |
| (0.371, −0.102, −0.412) | 0.9076 | 0.9080 | 6.0574 | 6.0558 |
| (0.493, 0.007, −0.018) | 0.9213 | 0.9214 | 6.0717 | 6.0717 |
| (−0.481, −0.039, −0.013) | 0.9210 | 0.9210 | 6.0733 | 6.0734 |
| (0.453, −0.024, 0.048) | 0.9198 | 0.9198 | 6.0708 | 6.0707 |
| (−0.462, −0.102, 0.088) | 0.9188 | 0.9188 | 6.0814 | 6.0812 |
| (0.493, 0.007, 0.232) | 0.9218 | 0.9218 | 6.0534 | 6.0534 |
| (−0.481, −0.039, 0.237) | 0.9212 | 0.9212 | 6.0567 | 6.0565 |
| (0.453, −0.024, 0.298) | 0.9203 | 0.9203 | 6.0440 | 6.0441 |
| (−0.462, −0.102, 0.338) | 0.9187 | 0.9187 | 6.0542 | 6.0540 |
| (0.493, 0.007, 0.482) | 0.9222 | 0.9223 | 6.0329 | 6.0329 |
| (−0.481, −0.039, 0.487) | 0.9217 | 0.9217 | 6.0345 | 6.0345 |
| (0.453, −0.024, −0.452) | 0.9205 | 0.9206 | 6.0364 | 6.0362 |
| (−0.462, −0.102, −0.412) | 0.9191 | 0.9191 | 6.0437 | 6.0442 |
| (0.493, 0.257, −0.018) | 0.9091 | 0.9091 | 6.1186 | 6.1187 |
| (−0.481, 0.211, −0.013) | 0.9119 | 0.9119 | 6.1011 | 6.1004 |
| (0.453, 0.226, 0.048) | 0.9112 | 0.9113 | 6.1133 | 6.1141 |
| (−0.462, 0.148, 0.088) | 0.9151 | 0.9152 | 6.0835 | 6.0827 |
| (0.493, 0.257, 0.232) | 0.9081 | 0.9082 | 6.1007 | 6.1010 |
| (−0.481, 0.211, 0.237) | 0.9114 | 0.9114 | 6.0850 | 6.0844 |
| (0.453, 0.226, 0.298) | 0.9098 | 0.9100 | 6.0849 | 6.0863 |
| (−0.462, 0.148, 0.338) | 0.9148 | 0.9148 | 6.0592 | 6.0581 |

Over all the bands, weighted by how near each level is to its edge, the root mean square miss is 0.7 meV. The series doesn't overshoot the calculated edges.

#### Valleys and band edges

A valley is a minimum of a band's distance from the gap. Minima with a barrier of under 15 meV between them count as one valley, which is placed at a point of symmetry if it holds one, and its depth is that of its lowest point. These lie within 0.3 eV of their edge. Copies are those that symmetry makes, less any that are joined in that way, and more copies or bands hold more carriers at the same energy.

| Carriers | k | Depth (eV) | Copies | Bands |
| --- | --- | --- | --- | --- |
| holes | (0.5, 0, 0.5) | 0.000 | 1 | 1 |
| holes | (0, 0, 0.5) | 0.112 | 1 | 1 |
| holes | (0.312, 0.25, −0.056) | 0.212 | 2 | 1 |
| holes | (0.5, 0.5, 0.5) | 0.279 | 1 | 1 |
| electrons | (0.5, 0, 0.5) | 0.000 | 1 | 1 |
| electrons | (0.021, 0.25, 0.5) | 0.256 | 2 | 1 |

The highest valence band is 0.13 eV wide among the calculated points, and the lowest conduction band 0.22 eV.

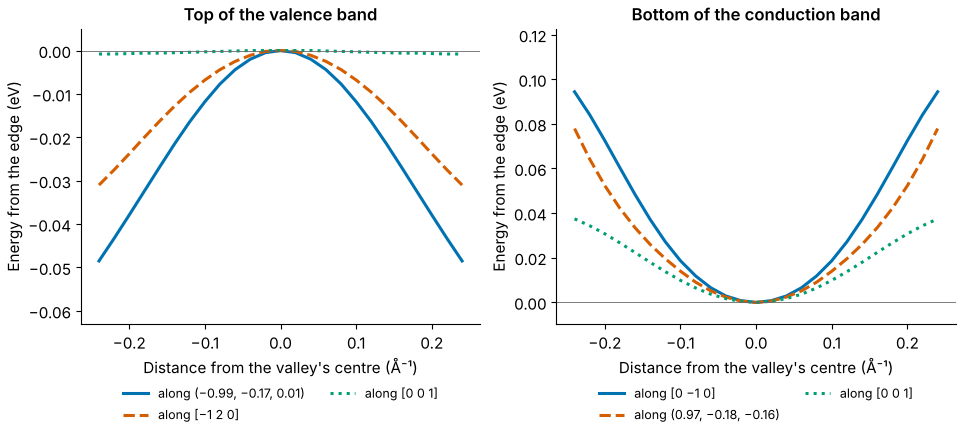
The interpolated bands of ordering F3-880 of KRbTlP3O9 (F3) near each edge, in r²SCAN, along the three principal axes of that side's conductivity. Thick lines are the band at the edge, and thin ones any of the next three that come into view. The two panels have their own scales.

The band at the holes' edge, in eV from that edge, through k = (0.5, 0, 0.5):

| Distance (Å⁻¹) | Along (−0.99, −0.17, 0.01) | Along [−1 2 0] | Along [0 0 1] |
| --- | --- | --- | --- |
| −0.24 | −0.0485 | −0.0310 | −0.0008 |
| −0.22 | −0.0433 | −0.0275 | −0.0008 |
| −0.20 | −0.0379 | −0.0238 | −0.0007 |
| −0.18 | −0.0324 | −0.0200 | −0.0006 |
| −0.16 | −0.0269 | −0.0163 | −0.0006 |
| −0.14 | −0.0215 | −0.0128 | −0.0005 |
| −0.12 | −0.0164 | −0.0096 | −0.0004 |
| −0.10 | −0.0118 | −0.0068 | −0.0003 |
| −0.08 | −0.0077 | −0.0044 | −0.0002 |
| −0.06 | −0.0044 | −0.0025 | −0.0001 |
| −0.04 | −0.0020 | −0.0011 | 0.0000 |
| −0.02 | −0.0005 | −0.0002 | 0.0000 |
| 0.00 | 0.0000 | 0.0000 | 0.0000 |
| 0.02 | −0.0005 | −0.0002 | 0.0000 |
| 0.04 | −0.0020 | −0.0011 | 0.0000 |
| 0.06 | −0.0044 | −0.0025 | −0.0001 |
| 0.08 | −0.0077 | −0.0044 | −0.0002 |
| 0.10 | −0.0118 | −0.0068 | −0.0003 |
| 0.12 | −0.0164 | −0.0096 | −0.0004 |
| 0.14 | −0.0215 | −0.0128 | −0.0005 |
| 0.16 | −0.0269 | −0.0163 | −0.0006 |
| 0.18 | −0.0324 | −0.0200 | −0.0006 |
| 0.20 | −0.0379 | −0.0238 | −0.0007 |
| 0.22 | −0.0433 | −0.0275 | −0.0008 |
| 0.24 | −0.0485 | −0.0310 | −0.0008 |

Its rise is its mean move away from the gap at ±0.04 Å⁻¹, and a parabola has m/mₑ = 3.81 eV Å² × k² over that rise. These masses are the fitted series' at this one point, and the next section's average over all the warm carriers.

| Along | Rise (meV) | Mass (mₑ) |
| --- | --- | --- |
| (−0.99, −0.17, 0.01) | 2.00 | 3.0 |
| [−1 2 0] | 1.10 | 5.5 |
| [0 0 1] | 0.00 | flat |

The band at the electrons' edge, in eV from that edge, through k = (0.5, 0, 0.5):

| Distance (Å⁻¹) | Along [0 −1 0] | Along (0.97, −0.18, −0.16) | Along [0 0 1] |
| --- | --- | --- | --- |
| −0.24 | 0.0944 | 0.0779 | 0.0374 |
| −0.22 | 0.0841 | 0.0642 | 0.0343 |
| −0.20 | 0.0725 | 0.0523 | 0.0307 |
| −0.18 | 0.0603 | 0.0421 | 0.0266 |
| −0.16 | 0.0483 | 0.0334 | 0.0223 |
| −0.14 | 0.0371 | 0.0259 | 0.0179 |
| −0.12 | 0.0271 | 0.0195 | 0.0137 |
| −0.10 | 0.0186 | 0.0139 | 0.0098 |
| −0.08 | 0.0118 | 0.0090 | 0.0064 |
| −0.06 | 0.0065 | 0.0051 | 0.0036 |
| −0.04 | 0.0028 | 0.0023 | 0.0016 |
| −0.02 | 0.0007 | 0.0005 | 0.0004 |
| 0.00 | −0.0001 | −0.0001 | −0.0001 |
| 0.02 | 0.0007 | 0.0005 | 0.0004 |
| 0.04 | 0.0028 | 0.0023 | 0.0016 |
| 0.06 | 0.0065 | 0.0051 | 0.0036 |
| 0.08 | 0.0118 | 0.0090 | 0.0064 |
| 0.10 | 0.0186 | 0.0139 | 0.0098 |
| 0.12 | 0.0271 | 0.0195 | 0.0137 |
| 0.14 | 0.0371 | 0.0259 | 0.0179 |
| 0.16 | 0.0483 | 0.0334 | 0.0223 |
| 0.18 | 0.0603 | 0.0421 | 0.0266 |
| 0.20 | 0.0725 | 0.0523 | 0.0307 |
| 0.22 | 0.0841 | 0.0642 | 0.0343 |
| 0.24 | 0.0944 | 0.0779 | 0.0374 |

Its rises and masses are found in the same way.

| Along | Rise (meV) | Mass (mₑ) |
| --- | --- | --- |
| [0 −1 0] | 2.90 | 2.1 |
| (0.97, −0.18, −0.16) | 2.40 | 2.5 |
| [0 0 1] | 1.70 | 3.6 |

#### Effective masses

The mass that counts for conduction averages over every valley and band that the carriers occupy. With one time τ between collisions, σ = ne²τ/m, so the calculated σ/τ and n give the tensor 1/m without any knowledge of τ.

For holes at 300 K, BoltzTraP2 returned these densities and conductivities, with σ/τ in 10¹⁶ S/(m s):

| Fermi level into the band (eV) | Holes per cm³ | xx | xy | xz | yy | yz | zz |
| --- | --- | --- | --- | --- | --- | --- | --- |
| −0.270 | 1.41×10¹⁶ | 0.0073 | 0.0006 | 0.0000 | 0.0036 | 0.0000 | 0.0000 |
| −0.250 | 3.06×10¹⁶ | 0.0158 | 0.0014 | −0.0001 | 0.0079 | 0.0000 | 0.0001 |
| −0.230 | 6.64×10¹⁶ | 0.0343 | 0.0030 | −0.0002 | 0.0171 | −0.0001 | 0.0002 |
| −0.210 | 1.44×10¹⁷ | 0.0744 | 0.0065 | −0.0004 | 0.0371 | −0.0001 | 0.0004 |
| −0.190 | 3.12×10¹⁷ | 0.1611 | 0.0142 | −0.0009 | 0.0803 | −0.0003 | 0.0009 |
| −0.170 | 6.76×10¹⁷ | 0.3491 | 0.0307 | −0.0019 | 0.1740 | −0.0007 | 0.0020 |
| −0.150 | 1.46×10¹⁸ | 0.7560 | 0.0664 | −0.0042 | 0.3768 | −0.0015 | 0.0043 |
| −0.130 | 3.17×10¹⁸ | 1.6350 | 0.1435 | −0.0090 | 0.8149 | −0.0032 | 0.0093 |
| −0.110 | 6.84×10¹⁸ | 3.5268 | 0.3089 | −0.0194 | 1.7579 | −0.0068 | 0.0201 |
| −0.090 | 1.47×10¹⁹ | 7.5645 | 0.6601 | −0.0416 | 3.7712 | −0.0147 | 0.0433 |
| −0.070 | 3.14×10¹⁹ | 16.0328 | 1.3879 | −0.0880 | 7.9969 | −0.0315 | 0.0923 |
| −0.050 | 6.58×10¹⁹ | 33.1621 | 2.8244 | −0.1813 | 16.5623 | −0.0666 | 0.1931 |

Between those rows, the 1.0×10¹⁷ holes per cm³ of a net doping of 10¹⁷ have this σ/τ, in the same unit:

```
    0.051671     0.004541    -0.000284
    0.004541     0.025750    -0.000100
   -0.000284    -0.000100     0.000294
```

Dividing by ne²/mₑ = 0.2818, also in that unit, gives 1/m in 1/mₑ:

```
    0.18336     0.01611    -0.00101
    0.01611     0.09138    -0.00035
   -0.00101    -0.00035     0.00104
```

Its principal masses are 5.4 along (0.99, 0.17, −0.01), 11 along [−1 2 0] and over 30 along [0 0 1]. The conductivity mass of grains side by side is their harmonic mean, 10.9 mₑ. The Fermi level lies 0.219 eV from the edge, inside the gap, where one parabolic band of free electrons would hold 5.17×10¹⁵ per cm³. The density-of-states mass is therefore (1.00×10¹⁷/5.17×10¹⁵)^(2/3) = 7.20 mₑ.

With four different tenths of the k-points left out of the fit, though never the two at the edges, the conductivity mass is 10.88, 10.89, 10.94 and 10.89. Its largest change, 0.065 mₑ, is taken as the error from the sampling.

For electrons at 300 K, BoltzTraP2 returned these densities and conductivities, with σ/τ in 10¹⁶ S/(m s):

| Fermi level into the band (eV) | Electrons per cm³ | xx | xy | xz | yy | yz | zz |
| --- | --- | --- | --- | --- | --- | --- | --- |
| −0.240 | 1.23×10¹⁶ | 0.0120 | 0.0006 | −0.0013 | 0.0151 | 0.0002 | 0.0041 |
| −0.220 | 2.68×10¹⁶ | 0.0261 | 0.0013 | −0.0027 | 0.0328 | 0.0004 | 0.0088 |
| −0.200 | 5.80×10¹⁶ | 0.0566 | 0.0028 | −0.0060 | 0.0712 | 0.0009 | 0.0191 |
| −0.180 | 1.26×10¹⁷ | 0.1227 | 0.0061 | −0.0129 | 0.1542 | 0.0019 | 0.0413 |
| −0.160 | 2.72×10¹⁷ | 0.2658 | 0.0133 | −0.0279 | 0.3342 | 0.0040 | 0.0894 |
| −0.140 | 5.90×10¹⁷ | 0.5757 | 0.0288 | −0.0605 | 0.7237 | 0.0087 | 0.1936 |
| −0.120 | 1.28×10¹⁸ | 1.2458 | 0.0623 | −0.1307 | 1.5654 | 0.0188 | 0.4184 |
| −0.100 | 2.76×10¹⁸ | 2.6904 | 0.1352 | −0.2815 | 3.3782 | 0.0406 | 0.9010 |
| −0.080 | 5.92×10¹⁸ | 5.7854 | 0.2932 | −0.6015 | 7.2532 | 0.0867 | 1.9257 |
| −0.060 | 1.26×10¹⁹ | 12.3303 | 0.6359 | −1.2657 | 15.4089 | 0.1821 | 4.0522 |
| −0.040 | 2.64×10¹⁹ | 25.8144 | 1.3778 | −2.5815 | 32.0435 | 0.3704 | 8.2639 |
| −0.020 | 5.34×10¹⁹ | 52.2773 | 2.9650 | −4.9727 | 64.0260 | 0.7103 | 15.9011 |

Between those rows, the 1.0×10¹⁷ electrons per cm³ of a net doping of 10¹⁷ have this σ/τ, in the same unit:

```
    0.097619     0.004869    -0.010265
    0.004869     0.122730     0.001480
   -0.010265     0.001480     0.032857
```

Dividing by ne²/mₑ = 0.2818, also in that unit, gives 1/m in 1/mₑ:

```
    0.34642     0.01728    -0.03643
    0.01728     0.43553     0.00525
   -0.03643     0.00525     0.11660
```

Its principal masses are 2.3 along [0 1 0], 2.9 along (0.97, −0.18, −0.16) and 9.0 along [0 0 1]. The conductivity mass of grains side by side is their harmonic mean, 3.34 mₑ. The Fermi level lies 0.186 eV from the edge, inside the gap, where one parabolic band of free electrons would hold 1.89×10¹⁶ per cm³. The density-of-states mass is therefore (1.00×10¹⁷/1.89×10¹⁶)^(2/3) = 3.04 mₑ.

With four different tenths of the k-points left out of the fit, though never the two at the edges, the conductivity mass is 3.337, 3.251, 3.327 and 3.323. Its largest change, 0.088 mₑ, is taken as the error from the sampling. BoltzTraP2's four fits and sums, for both carriers, took 8 s on 4 CPUs (AMD EPYC).

Hotter carriers reach further from the edge, where a band is no longer a parabola and other valleys begin:

| Carriers | T (K) | Lightest | Middle | Heaviest | Conductivity mass | Density-of-states mass |
| --- | --- | --- | --- | --- | --- | --- |
| holes | 300 | 5.37 | 11.3 | over 30 | 10.9 | 7.20 |
| holes | 600 | 9.88 | 17.4 | over 30 | 18.7 | 5.83 |
| holes | 900 | 15.5 | 24.1 | over 30 | 27.6 | 5.11 |
| electrons | 300 | 2.28 | 2.87 | 9.03 | 3.34 | 3.04 |
| electrons | 600 | 3.30 | 3.82 | 17.9 | 4.83 | 2.93 |
| electrons | 900 | 4.20 | 5.45 | 25.1 | 6.51 | 2.74 |

#### The undoped crystal

A band holds carriers as N = 2(m kT/2πħ²)^(3/2) levels at its edge would, with m the density-of-states mass above. Heat then excites nᵢ = √(N_c N_v) exp(−E_g/2kT) of each kind. The gap is 5.110 + 2.559 = 7.669 eV, with the correction from the dielectric-dependent hybrid of r²SCAN, and is kept at its value for atoms at rest. Hybrids differ in how much exact exchange they mix in, and so in the gap. In the calculation of this polymorph's optics, HSE06 widens it by 5.782 − 4.945 = 0.837 eV. That would multiply nᵢ at 300 K by exp((2.559 − 0.837) eV/2kT), which is about 2.9×10¹⁴, and shows how uncertain nᵢ is.

| T (K) | N_c (per cm³) | N_v (per cm³) | E_g/2kT | nᵢ (per cm³) | Fermi level above the valence top (eV) |
| --- | --- | --- | --- | --- | --- |
| 300 | 1.33×10²⁰ | 4.85×10²⁰ | 148.33 | 9.63×10⁻⁴⁵ | 3.851 |
| 600 | 3.57×10²⁰ | 9.99×10²⁰ | 74.17 | 3.68×10⁻¹² | 3.861 |
| 900 | 5.90×10²⁰ | 1.51×10²¹ | 49.44 | 0.317 | 3.871 |

### Ordering F3-243

#### The bands

The cell, in Å, is the one relaxed in r²SCAN+rVV10, with 60 atoms. Tensors below are in its Cartesian frame, directions in square brackets are the nearest short multiples of its vectors, within 8°, and k-points are fractions of its reciprocal vectors.

```
    8.4658     0.0037    -0.0283
    1.6114    10.3562    -0.0232
    1.1031     1.1338    11.4379
```

The density was found in r²SCAN without spin–orbit coupling, in VASP, with plane waves to 500 eV on a 3×3×3 mesh. rVV10, which serves the forces, is left out.

VASP printed these iterations, with the energy, its change and the residuals:

```
       N       E                     dE             d eps       ncg     rms          rms(c)
DAV:   1    -0.773172909232E+03   -0.77317E+03   -0.16866E+01 12890   0.257E+01    0.553E+01
DAV:   2    -0.772997163244E+03    0.17575E+00   -0.36627E+00 11530   0.965E+00    0.352E+01
DAV:   3    -0.772756457767E+03    0.24071E+00   -0.18796E+00 13150   0.926E+00    0.101E+01
DAV:   4    -0.772704473368E+03    0.51984E-01   -0.55277E-01 11690   0.454E+00    0.201E+00
DAV:   5    -0.772708621706E+03   -0.41483E-02   -0.42362E-01 13690   0.238E+00    0.135E+00
DAV:   6    -0.772690900975E+03    0.17721E-01   -0.10633E-01 13280   0.178E+00    0.987E-01
DAV:   7    -0.772691846161E+03   -0.94519E-03   -0.63380E-02 13960   0.102E+00    0.150E+00
DAV:   8    -0.772679543506E+03    0.12303E-01   -0.28833E-02 13150   0.100E+00    0.234E-01
DAV:   9    -0.772680049928E+03   -0.50642E-03   -0.68258E-03 12320   0.298E-01    0.327E-01
DAV:  10    -0.772680128715E+03   -0.78787E-04   -0.90657E-04 10660   0.146E-01    0.448E-01
DAV:  11    -0.772680224722E+03   -0.96007E-04   -0.33715E-04  7190   0.799E-02    0.294E-01
DAV:  12    -0.772680147402E+03    0.77320E-04   -0.28637E-04  7070   0.139E-01    0.135E-01
DAV:  13    -0.772680154409E+03   -0.70066E-05   -0.28778E-04  6700   0.694E-02    0.123E-01
DAV:  14    -0.772680157124E+03   -0.27153E-05   -0.92108E-05  5360   0.606E-02
   1 F= -.77268016E+03 E0= -.77268016E+03  d E =-.585378E-21
```

Transport needs the bands' slopes within a few kT of each edge, which a uniform mesh smooths over where a valley is narrow. So the levels were found on a 6×4×4 mesh, and its spacing was then halved, up to three times, wherever a band bends sharply near an edge. That gave 142 distinct k-points, 52 of them on the uniform mesh. 13 valence and 7 conduction bands come within 1.2 eV of the edges, and BoltzTraP2 fitted each by a Fourier series that reaches 92 Å in real space. The density, the levels and the fit took 6059 s on 60 CPUs (Intel Xeon).

These are the levels in eV that VASP returned at those k-points, beginning with the nearest to either edge. V1 is the highest valence level and C1 the lowest conduction level.

| k | V3 | V2 | V1 | C1 | C2 | C3 |
| --- | --- | --- | --- | --- | --- | --- |
| (0.5, 0.5, 0) | 0.6796 | 0.8526 | 1.1761 | 6.1930 | 6.2920 | 6.6317 |
| (0.25, −0.375, 0.25) | 0.7903 | 0.9096 | 1.0142 | 5.9745 | 6.4719 | 6.6882 |
| (0.167, −0.375, 0.125) | 0.7718 | 0.8773 | 0.9950 | 5.9807 | 6.4300 | 6.5691 |
| (0.167, −0.375, 0.25) | 0.7891 | 0.9099 | 0.9623 | 5.9828 | 6.4687 | 6.5861 |
| (0.333, −0.25, 0.375) | 0.7970 | 0.9511 | 1.0125 | 5.9830 | 6.5342 | 6.6771 |
| (0.5, 0.25, 0) | 0.6672 | 0.8449 | 1.1653 | 6.1885 | 6.2982 | 6.6816 |
| (0.25, −0.25, 0.25) | 0.7813 | 0.9051 | 1.0060 | 5.9862 | 6.4709 | 6.7010 |
| (0.333, −0.25, 0.25) | 0.7796 | 0.8966 | 1.0597 | 5.9899 | 6.4703 | 6.7337 |
| (0.25, −0.375, 0.125) | 0.7575 | 0.8671 | 1.0560 | 5.9904 | 6.4119 | 6.6796 |
| (0.333, −0.375, 0.25) | 0.7905 | 0.9019 | 1.0681 | 5.9907 | 6.4724 | 6.7130 |
| (0.25, −0.375, 0.375) | 0.8031 | 0.9378 | 0.9885 | 5.9916 | 6.5216 | 6.6420 |
| (0.5, 0.125, 0) | 0.6528 | 0.8390 | 1.1575 | 6.1978 | 6.2850 | 6.7188 |
| (0.417, −0.25, 0.375) | 0.7999 | 0.9457 | 1.0520 | 5.9929 | 6.5363 | 6.6932 |
| (0.25, −0.25, 0.375) | 0.7910 | 0.9297 | 0.9844 | 5.9943 | 6.5248 | 6.6504 |
| (0.5, 0, 0) | 0.6450 | 0.8364 | 1.1540 | 6.2061 | 6.2742 | 6.7322 |
| (0.167, 0.5, 0.125) | 0.7737 | 0.8796 | 1.0006 | 5.9954 | 6.4294 | 6.5521 |
| (0, 0.5, 0) | 0.7785 | 0.8849 | 0.9370 | 5.9968 | 6.3867 | 6.4749 |
| (0.083, −0.375, 0.125) | 0.7790 | 0.8892 | 0.9435 | 5.9974 | 6.4241 | 6.4990 |
| (0.417, −0.125, 0.375) | 0.7885 | 0.9418 | 1.0428 | 5.9977 | 6.5366 | 6.7201 |
| (0.083, 0.5, 0.125) | 0.7816 | 0.8917 | 0.9460 | 5.9978 | 6.4139 | 6.4934 |
| (0.5, 0, 0.5) | 0.7897 | 0.9755 | 1.0209 | 6.0010 | 6.5558 | 6.7680 |
| (0.417, −0.125, 0.5) | 0.7928 | 0.9634 | 1.0251 | 6.0012 | 6.5491 | 6.7228 |
| (0.083, 0.5, 0) | 0.7665 | 0.8638 | 0.9757 | 6.0015 | 6.4032 | 6.4726 |
| (0.333, −0.125, 0.375) | 0.7859 | 0.9472 | 1.0051 | 6.0022 | 6.5336 | 6.6940 |
| (0.417, −0.125, 0) | 0.6524 | 0.8379 | 1.1464 | 6.1721 | 6.2854 | 6.7533 |
| (0.5, 0.125, 0.125) | 0.7153 | 0.8447 | 1.1456 | 6.1620 | 6.3320 | 6.7273 |
| (0.25, 0.5, 0.25) | 0.7957 | 0.9138 | 1.0185 | 6.0047 | 6.4732 | 6.6803 |
| (0.417, 0, 0) | 0.6532 | 0.8359 | 1.1445 | 6.2044 | 6.2793 | 6.7471 |
| (0.167, 0.5, 0.25) | 0.7934 | 0.9141 | 0.9652 | 6.0053 | 6.4676 | 6.5720 |
| (0.5, 0, 0.125) | 0.6975 | 0.8429 | 1.1435 | 6.1383 | 6.3514 | 6.7350 |
| (0.5, 0.125, 0.5) | 0.7952 | 0.9786 | 1.0241 | 6.0061 | 6.5508 | 6.7574 |
| (0.417, −0.125, −0.125) | 0.6926 | 0.8396 | 1.1431 | 6.1716 | 6.3003 | 6.7497 |
| (0.417, 0, −0.125) | 0.6728 | 0.8387 | 1.1425 | 6.1615 | 6.3326 | 6.7422 |
| (0.333, −0.25, 0.5) | 0.7997 | 0.9337 | 1.0302 | 6.0074 | 6.5368 | 6.6553 |
| (0.167, −0.25, 0.25) | 0.7796 | 0.9044 | 0.9579 | 6.0084 | 6.4721 | 6.6054 |
| (0.417, 0, 0.5) | 0.7869 | 0.9578 | 1.0266 | 6.0110 | 6.5501 | 6.7357 |
| (0.25, −0.25, 0.125) | 0.7520 | 0.8620 | 1.0476 | 6.0119 | 6.4083 | 6.7027 |
| (0.5, 0.125, −0.375) | 0.7862 | 0.9243 | 1.0717 | 6.0122 | 6.5299 | 6.7395 |
| (0.333, 0.5, 0) | 0.6867 | 0.8500 | 1.1370 | 6.1088 | 6.3267 | 6.7041 |
| (0.083, −0.375, 0) | 0.7669 | 0.8622 | 0.9700 | 6.0134 | 6.4079 | 6.4776 |
| (0.417, −0.25, 0.25) | 0.7754 | 0.8865 | 1.1017 | 6.0134 | 6.4737 | 6.7094 |
| (0.167, −0.375, 0) | 0.7372 | 0.8471 | 1.0289 | 6.0140 | 6.3976 | 6.5329 |
| (0.5, 0.5, 0.25) | 0.7995 | 0.8821 | 1.1349 | 6.0877 | 6.4437 | 6.6423 |
| (0.25, 0.5, 0.125) | 0.7620 | 0.8701 | 1.0614 | 6.0153 | 6.4120 | 6.6643 |
| (0.167, −0.375, 0.375) | 0.7941 | 0.8855 | 0.9837 | 6.0172 | 6.4974 | 6.5794 |
| (0, 0.5, 0.125) | 0.7747 | 0.8625 | 0.9575 | 6.0174 | 6.3743 | 6.4874 |
| (0.5, 0, 0.375) | 0.7832 | 0.9256 | 1.0649 | 6.0174 | 6.5256 | 6.7584 |
| (0.167, −0.25, 0.125) | 0.7665 | 0.8734 | 0.9874 | 6.0184 | 6.4290 | 6.5941 |
| (0.417, 0, 0.375) | 0.7856 | 0.9441 | 1.0373 | 6.0186 | 6.5324 | 6.7342 |
| (0.333, 0.25, 0) | 0.6864 | 0.8438 | 1.1305 | 6.2109 | 6.3224 | 6.6897 |
| (0.083, −0.375, 0.25) | 0.7811 | 0.8706 | 0.9598 | 6.0189 | 6.4320 | 6.5219 |
| (0.167, 0.5, 0) | 0.7361 | 0.8502 | 1.0353 | 6.0191 | 6.4004 | 6.5165 |
| (0.5, 0.25, 0.5) | 0.8080 | 0.9864 | 1.0312 | 6.0193 | 6.5360 | 6.7328 |
| (0.333, −0.125, 0.25) | 0.7720 | 0.8938 | 1.0512 | 6.0200 | 6.4670 | 6.7495 |
| (0.5, 0.25, −0.25) | 0.7669 | 0.8745 | 1.1272 | 6.0502 | 6.4706 | 6.6843 |
| (0.333, 0.5, −0.25) | 0.7726 | 0.8495 | 1.1270 | 6.1323 | 6.3745 | 6.6028 |
| (0.25, 0.5, 0.375) | 0.8088 | 0.9426 | 0.9923 | 6.0236 | 6.5201 | 6.6377 |
| (0.333, −0.375, 0.125) | 0.7436 | 0.8627 | 1.1081 | 6.0237 | 6.3955 | 6.7639 |
| (0.333, 0.5, 0.25) | 0.7983 | 0.9066 | 1.0717 | 6.0242 | 6.4722 | 6.6932 |
| (0.333, 0.25, −0.25) | 0.7279 | 0.8495 | 1.1249 | 6.1417 | 6.4194 | 6.6529 |
| (0.333, −0.25, 0) | 0.6729 | 0.8413 | 1.1233 | 6.0999 | 6.3171 | 6.7467 |
| (0.417, −0.125, 0.25) | 0.7661 | 0.8829 | 1.0928 | 6.0272 | 6.4677 | 6.7391 |
| (0.25, −0.125, 0.375) | 0.7786 | 0.9231 | 0.9826 | 6.0282 | 6.5279 | 6.6584 |
| (0.5, 0.25, 0.25) | 0.7879 | 0.8791 | 1.1206 | 6.1032 | 6.4260 | 6.7021 |
| (0, 0.375, 0) | 0.7753 | 0.8832 | 0.9361 | 6.0295 | 6.3886 | 6.4743 |
| (0.083, 0.5, 0.25) | 0.7873 | 0.8741 | 0.9592 | 6.0304 | 6.4164 | 6.5194 |
| (0.333, −0.25, 0.125) | 0.7348 | 0.8571 | 1.0997 | 6.0306 | 6.3919 | 6.7769 |
| (0.167, −0.25, 0.375) | 0.7786 | 0.8798 | 0.9821 | 6.0310 | 6.5088 | 6.5909 |
| (0.333, 0, 0) | 0.6722 | 0.8346 | 1.1166 | 6.2004 | 6.3001 | 6.7570 |
| (0.25, −0.125, 0.25) | 0.7735 | 0.9030 | 0.9989 | 6.0333 | 6.4709 | 6.7131 |
| (0.5, 0.375, 0.5) | 0.8202 | 0.9951 | 1.0375 | 6.0340 | 6.5162 | 6.7112 |
| (0.417, 0.5, 0.375) | 0.8193 | 0.9605 | 1.0604 | 6.0355 | 6.5176 | 6.6572 |
| (0, 0.375, −0.125) | 0.7678 | 0.8604 | 0.9599 | 6.0356 | 6.3843 | 6.4864 |
| (0.5, 0, 0.25) | 0.7558 | 0.8700 | 1.1127 | 6.0649 | 6.4494 | 6.7442 |
| (0.333, −0.25, −0.25) | 0.7502 | 0.8458 | 1.1126 | 6.1168 | 6.3660 | 6.6649 |
| (0.25, −0.375, 0) | 0.7031 | 0.8451 | 1.0855 | 6.0384 | 6.3609 | 6.6300 |
| (0.333, 0, −0.25) | 0.7037 | 0.8443 | 1.1105 | 6.1246 | 6.4079 | 6.7472 |
| (0.5, 0.5, 0.5) | 0.8250 | 0.9989 | 1.0398 | 6.0406 | 6.5064 | 6.7033 |
| (0.333, 0, 0.5) | 0.7775 | 0.9206 | 1.0309 | 6.0407 | 6.5374 | 6.6928 |
| (0.417, 0.5, 0.5) | 0.8235 | 0.9817 | 1.0432 | 6.0417 | 6.5075 | 6.6835 |
| (0.083, 0.5, −0.125) | 0.7382 | 0.8390 | 1.0046 | 6.0439 | 6.3709 | 6.4748 |
| (0.167, 0.5, 0.375) | 0.8006 | 0.8891 | 0.9863 | 6.0441 | 6.4909 | 6.5709 |
| (0.333, 0.5, 0.5) | 0.8189 | 0.9428 | 1.0432 | 6.0475 | 6.5105 | 6.6416 |
| (0.083, 0.375, 0) | 0.7609 | 0.8625 | 0.9779 | 6.0522 | 6.3981 | 6.4711 |
| (0.5, 0.5, 0.375) | 0.8212 | 0.9438 | 1.0867 | 6.0523 | 6.4951 | 6.6770 |
| (0.083, −0.25, 0.125) | 0.7711 | 0.8849 | 0.9400 | 6.0531 | 6.4354 | 6.5094 |
| (0.417, 0.375, 0.5) | 0.8188 | 0.9758 | 1.0448 | 6.0532 | 6.5089 | 6.6937 |
| (0.25, 0.5, 0) | 0.7053 | 0.8483 | 1.0917 | 6.0553 | 6.3640 | 6.6137 |
| (0.5, 0.375, 0.375) | 0.8178 | 0.9458 | 1.0802 | 6.0579 | 6.4937 | 6.6921 |
| (0.083, 0.375, 0.125) | 0.7786 | 0.8910 | 0.9459 | 6.0586 | 6.4055 | 6.4915 |
| (0.083, −0.25, 0.25) | 0.7672 | 0.8661 | 0.9598 | 6.0590 | 6.4519 | 6.5280 |
| (0.417, 0.375, 0.375) | 0.8165 | 0.9631 | 1.0549 | 6.0604 | 6.5114 | 6.6679 |
| (0.167, −0.25, 0) | 0.7348 | 0.8422 | 1.0217 | 6.0617 | 6.3908 | 6.5592 |
| (0.167, 0.375, 0.125) | 0.7719 | 0.8791 | 1.0010 | 6.0623 | 6.4259 | 6.5447 |
| (0, 0.375, 0.125) | 0.7737 | 0.8621 | 0.9537 | 6.0628 | 6.3692 | 6.4868 |
| (0.083, −0.375, −0.125) | 0.7407 | 0.8360 | 0.9989 | 6.0670 | 6.3712 | 6.4766 |
| (0.333, 0, 0.25) | 0.7724 | 0.8955 | 1.0478 | 6.0680 | 6.4643 | 6.7540 |
| (0.083, −0.375, 0.375) | 0.7684 | 0.8404 | 0.9901 | 6.0707 | 6.4303 | 6.5315 |
| (0.167, −0.125, 0.25) | 0.7700 | 0.9008 | 0.9549 | 6.0709 | 6.4781 | 6.6236 |
| (0.167, 0.375, 0.25) | 0.7912 | 0.9147 | 0.9644 | 6.0720 | 6.4693 | 6.5660 |
| (0.167, 0.5, −0.125) | 0.6909 | 0.8361 | 1.0570 | 6.0731 | 6.3793 | 6.4790 |
| (0, 0.5, 0.25) | 0.7580 | 0.8354 | 0.9851 | 6.0755 | 6.3451 | 6.5171 |
| (0.167, −0.125, 0.375) | 0.7622 | 0.8757 | 0.9826 | 6.0777 | 6.5201 | 6.5991 |
| (0.167, −0.25, 0.5) | 0.7594 | 0.8471 | 1.0176 | 6.0785 | 6.4954 | 6.5890 |
| (0, 0.375, −0.25) | 0.7467 | 0.8365 | 0.9877 | 6.0792 | 6.3635 | 6.5147 |
| (0.167, 0.375, 0) | 0.7322 | 0.8498 | 1.0372 | 6.0792 | 6.3963 | 6.5118 |
| (0.083, 0.375, −0.125) | 0.7287 | 0.8397 | 1.0079 | 6.0813 | 6.3736 | 6.4734 |
| (0.167, 0.25, −0.25) | 0.6677 | 0.8324 | 1.0652 | 6.2214 | 6.3720 | 6.5156 |
| (0.333, 0.25, 0.5) | 0.7997 | 0.9290 | 1.0440 | 6.0856 | 6.5126 | 6.6759 |
| (0.167, 0.5, −0.25) | 0.7082 | 0.8307 | 1.0625 | 6.1366 | 6.3483 | 6.4898 |
| (0.333, 0.25, 0.25) | 0.7914 | 0.9061 | 1.0600 | 6.1153 | 6.4662 | 6.7014 |
| (0.167, 0.375, −0.125) | 0.6838 | 0.8368 | 1.0599 | 6.1206 | 6.3811 | 6.4776 |
| (0.083, 0.5, 0.375) | 0.7789 | 0.8400 | 0.9905 | 6.0897 | 6.4074 | 6.5281 |
| (0.083, 0.375, 0.25) | 0.7844 | 0.8739 | 0.9581 | 6.0949 | 6.4086 | 6.5195 |
| (0.167, 0, −0.25) | 0.6394 | 0.8275 | 1.0543 | 6.2327 | 6.4031 | 6.6090 |
| (0.167, −0.25, −0.25) | 0.6808 | 0.8260 | 1.0514 | 6.1663 | 6.3662 | 6.5217 |
| (0.167, 0.5, 0.5) | 0.7923 | 0.8470 | 1.0242 | 6.1001 | 6.4406 | 6.5792 |
| (0.167, 0.25, 0) | 0.7278 | 0.8463 | 1.0336 | 6.1760 | 6.3886 | 6.5186 |
| (0.083, 0.5, −0.25) | 0.7026 | 0.8276 | 1.0220 | 6.1202 | 6.3166 | 6.5092 |
| (0, 0.25, 0) | 0.7682 | 0.8793 | 0.9336 | 6.1206 | 6.3942 | 6.4726 |
| (0.167, 0.25, 0.5) | 0.7591 | 0.8484 | 1.0281 | 6.1874 | 6.4560 | 6.5975 |
| (0.083, 0.5, −0.375) | 0.7084 | 0.8243 | 1.0253 | 6.2004 | 6.2728 | 6.5578 |
| (0.167, 0, 0.5) | 0.7233 | 0.8474 | 1.0217 | 6.1546 | 6.4996 | 6.6210 |
| (0.083, −0.375, −0.375) | 0.7009 | 0.8230 | 1.0217 | 6.1962 | 6.3029 | 6.5637 |
| (0.167, 0, 0) | 0.7262 | 0.8384 | 1.0201 | 6.2266 | 6.3836 | 6.6036 |
| (0, 0.375, 0.25) | 0.7570 | 0.8339 | 0.9821 | 6.1298 | 6.3348 | 6.5179 |
| (0.083, −0.375, −0.25) | 0.7034 | 0.8249 | 1.0171 | 6.1484 | 6.3158 | 6.5085 |
| (0, 0.25, −0.25) | 0.7284 | 0.8364 | 0.9884 | 6.1346 | 6.3857 | 6.5140 |
| (0.083, 0.5, 0.5) | 0.7469 | 0.8261 | 1.0142 | 6.1602 | 6.3474 | 6.5365 |
| (0, 0, 0.5) | 0.6374 | 0.8253 | 1.0123 | 6.2802 | 6.4182 | 6.5608 |
| (0.083, −0.375, 0.5) | 0.7364 | 0.8267 | 1.0122 | 6.1392 | 6.3852 | 6.5420 |
| (0, 0.25, 0.5) | 0.6715 | 0.8240 | 1.0113 | 6.2402 | 6.3598 | 6.5354 |
| (0, 0.375, 0.5) | 0.6924 | 0.8226 | 1.0106 | 6.2269 | 6.2966 | 6.5227 |
| (0, 0.5, 0.5) | 0.7005 | 0.8219 | 1.0103 | 6.2346 | 6.2571 | 6.5184 |
| (0, 0.375, −0.375) | 0.7139 | 0.8259 | 1.0055 | 6.1503 | 6.3368 | 6.5327 |
| (0.167, 0, 0.25) | 0.7676 | 0.9013 | 0.9545 | 6.1444 | 6.4851 | 6.6326 |
| (0, 0.5, 0.375) | 0.7259 | 0.8241 | 1.0038 | 6.1592 | 6.3065 | 6.5337 |
| (0, 0.375, 0.375) | 0.7218 | 0.8234 | 1.0024 | 6.2148 | 6.2929 | 6.5371 |
| (0.167, 0.25, 0.25) | 0.7837 | 0.9112 | 0.9607 | 6.1531 | 6.4779 | 6.5730 |
| (0, 0, 0.25) | 0.7145 | 0.8332 | 0.9840 | 6.2864 | 6.4188 | 6.5224 |
| (0, 0.25, 0.25) | 0.7449 | 0.8325 | 0.9805 | 6.2309 | 6.3348 | 6.5148 |
| (0, 0, 0) | 0.7594 | 0.8738 | 0.9298 | 6.3045 | 6.4234 | 6.4666 |

BoltzTraP2 returned 1.1760 eV for the valence band's top and 5.9732 eV for the conduction band's bottom. Their difference is a gap of 4.797 eV, against 4.780 eV in the run that relaxed the cell, which had rVV10 and other settings. A semilocal gap is too narrow, and a hybrid functional widens it by mixing in exact exchange. In separate runs in our DFT code, the dielectric-dependent hybrid of r²SCAN made this state's gap 2.594 eV wider than r²SCAN did, so for transport the two sides were moved that much further apart. That matters only for carriers that heat excites across it, and leaves the masses as they are.

A series can swing between its points, so 40 further k-points beside the edges were calculated and kept out of the fit:

| k | V1 calculated | V1 fitted | C1 calculated | C1 fitted |
| --- | --- | --- | --- | --- |
| (−0.007, −0.493, −0.018) | 0.9371 | 0.9373 | 5.9973 | 5.9973 |
| (0.019, 0.461, −0.013) | 0.9426 | 0.9417 | 6.0021 | 6.0022 |
| (−0.047, 0.476, 0.048) | 0.9636 | 0.9622 | 6.0064 | 6.0064 |
| (0.038, 0.398, 0.088) | 0.9377 | 0.9399 | 6.0368 | 6.0369 |
| (0.159, −0.493, 0.232) | 0.9645 | 0.9639 | 6.0003 | 6.0002 |
| (0.185, 0.461, 0.237) | 0.9790 | 0.9772 | 6.0182 | 6.0178 |
| (0.12, 0.476, 0.298) | 0.9661 | 0.9655 | 6.0425 | 6.0428 |
| (0.205, 0.398, 0.338) | 0.9787 | 0.9791 | 6.0690 | 6.0701 |
| (0.326, −0.493, −0.018) | 1.1355 | 1.1355 | 6.1100 | 6.1079 |
| (0.352, 0.461, −0.013) | 1.1469 | 1.1471 | 6.1418 | 6.1395 |
| (0.286, 0.476, 0.048) | 1.1049 | 1.1051 | 6.0659 | 6.0683 |
| (0.371, 0.398, 0.088) | 1.1382 | 1.1389 | 6.1326 | 6.1429 |
| (0.326, −0.243, 0.232) | 1.0614 | 1.0622 | 5.9934 | 5.9931 |
| (0.352, −0.289, 0.237) | 1.0781 | 1.0784 | 5.9940 | 5.9939 |
| (0.286, −0.274, 0.298) | 1.0143 | 1.0131 | 5.9782 | 5.9786 |
| (0.371, −0.352, 0.338) | 1.0527 | 1.0505 | 5.9917 | 5.9916 |
| (0.326, −0.243, 0.482) | 1.0226 | 1.0226 | 6.0034 | 6.0031 |
| (0.352, −0.289, 0.487) | 1.0271 | 1.0311 | 6.0036 | 6.0036 |
| (0.286, −0.274, −0.452) | 1.0467 | 1.0430 | 6.0360 | 6.0362 |
| (0.371, −0.352, −0.412) | 1.0735 | 1.0706 | 6.0444 | 6.0467 |
| (0.493, 0.007, −0.018) | 1.1539 | 1.1539 | 6.2033 | 6.2042 |
| (−0.481, −0.039, −0.013) | 1.1537 | 1.1537 | 6.2063 | 6.2056 |
| (0.453, −0.024, 0.048) | 1.1477 | 1.1478 | 6.1754 | 6.1844 |
| (−0.462, −0.102, 0.088) | 1.1531 | 1.1538 | 6.1591 | 6.1704 |
| (0.493, 0.007, 0.482) | 1.0218 | 1.0218 | 6.0015 | 6.0015 |
| (−0.481, −0.039, 0.487) | 1.0250 | 1.0239 | 6.0032 | 6.0032 |
| (0.453, −0.024, −0.452) | 1.0406 | 1.0354 | 6.0078 | 6.0075 |
| (−0.462, −0.102, −0.412) | 1.0380 | 1.0338 | 6.0230 | 6.0224 |
| (0.493, 0.257, −0.018) | 1.1661 | 1.1659 | 6.1814 | 6.1863 |
| (−0.481, 0.211, −0.013) | 1.1616 | 1.1615 | 6.1749 | 6.1797 |
| (0.453, 0.226, 0.048) | 1.1577 | 1.1582 | 6.2078 | 6.2025 |
| (−0.462, 0.148, 0.088) | 1.1524 | 1.1527 | 6.1900 | 6.1822 |
| (0.493, −0.493, −0.018) | 1.1759 | 1.1759 | 6.1925 | 6.1921 |
| (−0.481, 0.461, −0.013) | 1.1749 | 1.1749 | 6.1842 | 6.1863 |
| (0.453, 0.476, 0.048) | 1.1697 | 1.1698 | 6.1679 | 6.1753 |
| (−0.462, 0.398, 0.088) | 1.1680 | 1.1693 | 6.1863 | 6.1729 |
| (0.493, −0.493, 0.232) | 1.1394 | 1.1386 | 6.0903 | 6.0918 |
| (−0.481, 0.461, 0.237) | 1.1404 | 1.1424 | 6.1054 | 6.1058 |
| (0.453, 0.476, 0.298) | 1.1058 | 1.1063 | 6.0616 | 6.0613 |
| (−0.462, 0.398, 0.338) | 1.1035 | 1.1066 | 6.0719 | 6.0724 |

Over all the bands, weighted by how near each level is to its edge, the root mean square miss is 2.2 meV. The series overshoots the calculated edges by 1 meV at most.

#### Valleys and band edges

A valley is a minimum of a band's distance from the gap. Minima with a barrier of under 15 meV between them count as one valley, which is placed at a point of symmetry if it holds one, and its depth is that of its lowest point. These lie within 0.3 eV of their edge. Copies are those that symmetry makes, less any that are joined in that way, and more copies or bands hold more carriers at the same energy.

| Carriers | k | Depth (eV) | Copies | Bands |
| --- | --- | --- | --- | --- |
| holes | (0.5, 0.5, 0) | 0.000 | 1 | 1 |
| holes | (0.5, 0.5, 0.5) | 0.177 | 1 | 1 |
| electrons | (0.229, −0.361, 0.222) | 0.000 | 2 | 1 |

The highest valence band is 0.25 eV wide among the calculated points, and the lowest conduction band 0.33 eV.

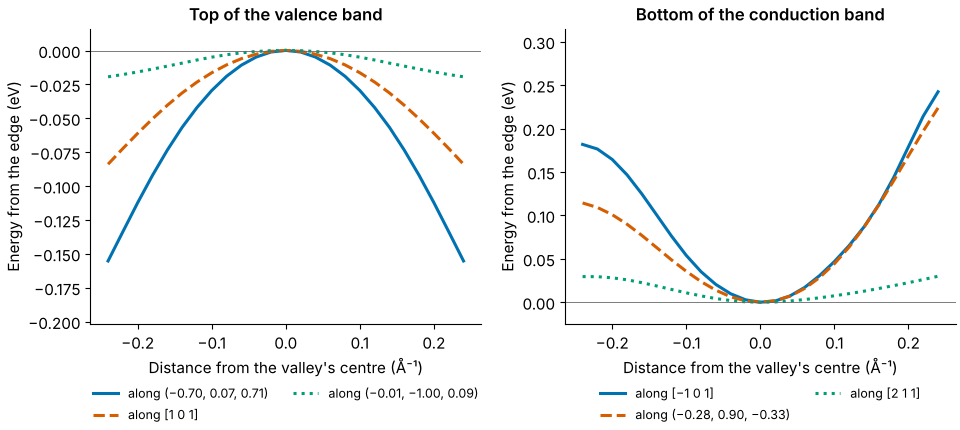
The interpolated bands of ordering F3-243 of KRbTlP3O9 (F3) near each edge, in r²SCAN, along the three principal axes of that side's conductivity. Thick lines are the band at the edge, and thin ones any of the next three that come into view. The two panels have their own scales.

The band at the holes' edge, in eV from that edge, through k = (0.5, 0.5, 0):

| Distance (Å⁻¹) | Along (−0.70, 0.07, 0.71) | Along [1 0 1] | Along (−0.01, −1.00, 0.09) |
| --- | --- | --- | --- |
| −0.24 | −0.1553 | −0.0839 | −0.0194 |
| −0.22 | −0.1337 | −0.0723 | −0.0177 |
| −0.20 | −0.1123 | −0.0611 | −0.0158 |
| −0.18 | −0.0921 | −0.0504 | −0.0137 |
| −0.16 | −0.0735 | −0.0404 | −0.0115 |
| −0.14 | −0.0567 | −0.0313 | −0.0093 |
| −0.12 | −0.0421 | −0.0233 | −0.0070 |
| −0.10 | −0.0295 | −0.0164 | −0.0049 |
| −0.08 | −0.0190 | −0.0106 | −0.0031 |
| −0.06 | −0.0108 | −0.0060 | −0.0017 |
| −0.04 | −0.0048 | −0.0027 | −0.0007 |
| −0.02 | −0.0011 | −0.0006 | −0.0001 |
| 0.00 | 0.0001 | 0.0001 | 0.0001 |
| 0.02 | −0.0011 | −0.0006 | −0.0001 |
| 0.04 | −0.0048 | −0.0027 | −0.0007 |
| 0.06 | −0.0108 | −0.0060 | −0.0017 |
| 0.08 | −0.0190 | −0.0106 | −0.0031 |
| 0.10 | −0.0295 | −0.0164 | −0.0049 |
| 0.12 | −0.0421 | −0.0233 | −0.0070 |
| 0.14 | −0.0567 | −0.0313 | −0.0093 |
| 0.16 | −0.0735 | −0.0404 | −0.0115 |
| 0.18 | −0.0921 | −0.0504 | −0.0137 |
| 0.20 | −0.1123 | −0.0611 | −0.0158 |
| 0.22 | −0.1337 | −0.0723 | −0.0177 |
| 0.24 | −0.1553 | −0.0839 | −0.0194 |

Its rise is its mean move away from the gap at ±0.04 Å⁻¹, and a parabola has m/mₑ = 3.81 eV Å² × k² over that rise. These masses are the fitted series' at this one point, and the next section's average over all the warm carriers. A rise that is smaller than the fit's miss of 2.2 meV gives only a rough one.

| Along | Rise (meV) | Mass (mₑ) |
| --- | --- | --- |
| (−0.70, 0.07, 0.71) | 4.90 | 1.2 |
| [1 0 1] | 2.80 | 2.2 |
| (−0.01, −1.00, 0.09) | 0.80 | 7.6 |

The band at the electrons' edge, in eV from that edge, through k = (0.229, −0.361, 0.222):

| Distance (Å⁻¹) | Along [−1 0 1] | Along (−0.28, 0.90, −0.33) | Along [2 1 1] |
| --- | --- | --- | --- |
| −0.24 | 0.1817 | 0.1143 | 0.0295 |
| −0.22 | 0.1764 | 0.1091 | 0.0294 |
| −0.20 | 0.1644 | 0.1008 | 0.0281 |
| −0.18 | 0.1467 | 0.0898 | 0.0258 |
| −0.16 | 0.1247 | 0.0769 | 0.0225 |
| −0.14 | 0.1005 | 0.0629 | 0.0187 |
| −0.12 | 0.0762 | 0.0488 | 0.0147 |
| −0.10 | 0.0539 | 0.0356 | 0.0108 |
| −0.08 | 0.0351 | 0.0237 | 0.0073 |
| −0.06 | 0.0204 | 0.0138 | 0.0042 |
| −0.04 | 0.0097 | 0.0062 | 0.0019 |
| −0.02 | 0.0028 | 0.0016 | 0.0005 |
| 0.00 | 0.0000 | 0.0000 | 0.0000 |
| 0.02 | 0.0014 | 0.0018 | 0.0003 |
| 0.04 | 0.0072 | 0.0070 | 0.0014 |
| 0.06 | 0.0171 | 0.0159 | 0.0031 |
| 0.08 | 0.0306 | 0.0284 | 0.0051 |
| 0.10 | 0.0468 | 0.0443 | 0.0074 |
| 0.12 | 0.0653 | 0.0636 | 0.0099 |
| 0.14 | 0.0867 | 0.0863 | 0.0127 |
| 0.16 | 0.1124 | 0.1119 | 0.0158 |
| 0.18 | 0.1435 | 0.1398 | 0.0191 |
| 0.20 | 0.1790 | 0.1686 | 0.0225 |
| 0.22 | 0.2143 | 0.1971 | 0.0261 |
| 0.24 | 0.2423 | 0.2237 | 0.0299 |

Its rises and masses are found in the same way. A rise that is smaller than the fit's miss gives only a rough mass.

| Along | Rise (meV) | Mass (mₑ) |
| --- | --- | --- |
| [−1 0 1] | 8.45 | 0.72 |
| (−0.28, 0.90, −0.33) | 6.60 | 0.92 |
| [2 1 1] | 1.65 | 3.7 |

#### Effective masses

The mass that counts for conduction averages over every valley and band that the carriers occupy. With one time τ between collisions, σ = ne²τ/m, so the calculated σ/τ and n give the tensor 1/m without any knowledge of τ.

For holes at 300 K, BoltzTraP2 returned these densities and conductivities, with σ/τ in 10¹⁶ S/(m s):

| Fermi level into the band (eV) | Holes per cm³ | xx | xy | xz | yy | yz | zz |
| --- | --- | --- | --- | --- | --- | --- | --- |
| −0.240 | 1.23×10¹⁶ | 0.0192 | −0.0008 | −0.0066 | 0.0013 | 0.0017 | 0.0191 |
| −0.220 | 2.66×10¹⁶ | 0.0415 | −0.0017 | −0.0143 | 0.0028 | 0.0036 | 0.0414 |
| −0.200 | 5.76×10¹⁶ | 0.0900 | −0.0037 | −0.0310 | 0.0061 | 0.0079 | 0.0898 |
| −0.180 | 1.25×10¹⁷ | 0.1950 | −0.0079 | −0.0671 | 0.0132 | 0.0171 | 0.1946 |
| −0.160 | 2.71×10¹⁷ | 0.4226 | −0.0171 | −0.1454 | 0.0286 | 0.0370 | 0.4216 |
| −0.140 | 5.86×10¹⁷ | 0.9152 | −0.0371 | −0.3148 | 0.0618 | 0.0800 | 0.9130 |
| −0.120 | 1.27×10¹⁸ | 1.9796 | −0.0803 | −0.6811 | 0.1335 | 0.1731 | 1.9752 |
| −0.100 | 2.74×10¹⁸ | 4.2720 | −0.1732 | −1.4703 | 0.2875 | 0.3737 | 4.2634 |
| −0.080 | 5.88×10¹⁸ | 9.1719 | −0.3717 | −3.1591 | 0.6139 | 0.8030 | 9.1577 |
| −0.060 | 1.25×10¹⁹ | 19.4830 | −0.7884 | −6.7213 | 1.2899 | 1.7082 | 19.4720 |
| −0.040 | 2.61×10¹⁹ | 40.5101 | −1.6345 | −14.0210 | 2.6231 | 3.5625 | 40.5677 |
| −0.020 | 5.25×10¹⁹ | 80.9379 | −3.2498 | −28.1924 | 5.0265 | 7.1604 | 81.3540 |
| 0.000 | 9.96×10¹⁹ | 151.4310 | −6.0414 | −53.3527 | 8.7673 | 13.5415 | 153.1280 |

Between those rows, the 1.0×10¹⁷ holes per cm³ of a net doping of 10¹⁷ have this σ/τ, in the same unit:

```
    0.1562    -0.0063    -0.0537
   -0.0063     0.0106     0.0137
   -0.0537     0.0137     0.1558
```

Dividing by ne²/mₑ = 0.2818, also in that unit, gives 1/m in 1/mₑ:

```
    0.554    -0.022    -0.191
   -0.022     0.037     0.048
   -0.191     0.048     0.553
```

Its principal masses are 1.3 along (−0.70, 0.07, 0.71), 2.7 along [1 0 1] and over 30 along (0.01, 1.00, −0.09). The conductivity mass of grains side by side is their harmonic mean, 2.62 mₑ. The Fermi level lies 0.186 eV from the edge, inside the gap, where one parabolic band of free electrons would hold 1.90×10¹⁶ per cm³. The density-of-states mass is therefore (1.00×10¹⁷/1.90×10¹⁶)^(2/3) = 3.02 mₑ.

With four different tenths of the k-points left out of the fit, though never the two at the edges, the conductivity mass is 2.612, 2.585, 2.609 and 2.561. Its largest change, 0.060 mₑ, is taken as the error from the sampling.

For electrons at 300 K, BoltzTraP2 returned these densities and conductivities, with σ/τ in 10¹⁶ S/(m s):

| Fermi level into the band (eV) | Electrons per cm³ | xx | xy | xz | yy | yz | zz |
| --- | --- | --- | --- | --- | --- | --- | --- |
| −0.240 | 1.03×10¹⁶ | 0.0146 | −0.0066 | −0.0118 | 0.0192 | −0.0026 | 0.0251 |
| −0.220 | 2.23×10¹⁶ | 0.0317 | −0.0143 | −0.0256 | 0.0417 | −0.0057 | 0.0543 |
| −0.200 | 4.83×10¹⁶ | 0.0686 | −0.0311 | −0.0555 | 0.0904 | −0.0123 | 0.1177 |
| −0.180 | 1.05×10¹⁷ | 0.1487 | −0.0674 | −0.1202 | 0.1958 | −0.0266 | 0.2551 |
| −0.160 | 2.27×10¹⁷ | 0.3222 | −0.1459 | −0.2605 | 0.4243 | −0.0576 | 0.5527 |
| −0.140 | 4.91×10¹⁷ | 0.6977 | −0.3161 | −0.5642 | 0.9188 | −0.1246 | 1.1969 |
| −0.120 | 1.06×10¹⁸ | 1.5094 | −0.6837 | −1.2207 | 1.9875 | −0.2696 | 2.5897 |
| −0.100 | 2.30×10¹⁸ | 3.2578 | −1.4758 | −2.6352 | 4.2887 | −0.5816 | 5.5910 |
| −0.080 | 4.94×10¹⁸ | 6.9974 | −3.1700 | −5.6620 | 9.2064 | −1.2477 | 12.0157 |
| −0.060 | 1.05×10¹⁹ | 14.8777 | −6.7403 | −12.0470 | 19.5505 | −2.6465 | 25.5773 |
| −0.040 | 2.20×10¹⁹ | 30.9945 | −14.0406 | −25.1332 | 40.6259 | −5.4847 | 53.4092 |
| −0.020 | 4.45×10¹⁹ | 62.1745 | −28.1381 | −50.5473 | 81.0773 | −10.8808 | 107.5910 |
| 0.000 | 8.51×10¹⁹ | 117.2350 | −52.8394 | −95.6966 | 151.3930 | −20.0525 | 204.1990 |

Between those rows, the 1.0×10¹⁷ electrons per cm³ of a net doping of 10¹⁷ have this σ/τ, in the same unit:

```
    0.1420    -0.0643    -0.1149
   -0.0643     0.1871    -0.0254
   -0.1149    -0.0254     0.2436
```

Dividing by ne²/mₑ = 0.2818, also in that unit, gives 1/m in 1/mₑ:

```
    0.504    -0.228    -0.408
   -0.228     0.664    -0.090
   -0.408    -0.090     0.865
```

Its principal masses are 0.88 along [−1 0 1], 1.3 along (−0.28, 0.90, −0.33) and 7.7 along [2 1 1]. The conductivity mass of grains side by side is their harmonic mean, 1.48 mₑ. The Fermi level lies 0.181 eV from the edge, inside the gap, where one parabolic band of free electrons would hold 2.27×10¹⁶ per cm³. The density-of-states mass is therefore (1.00×10¹⁷/2.27×10¹⁶)^(2/3) = 2.69 mₑ.

With four different tenths of the k-points left out of the fit, though never the two at the edges, the conductivity mass is 1.472, 1.476, 1.475 and 1.471. Its largest change, 0.0055 mₑ, is taken as the error from the sampling. BoltzTraP2's four fits and sums, for both carriers, took 10 s on 4 CPUs (AMD EPYC).

Hotter carriers reach further from the edge, where a band is no longer a parabola and other valleys begin:

| Carriers | T (K) | Lightest | Middle | Heaviest | Conductivity mass | Density-of-states mass |
| --- | --- | --- | --- | --- | --- | --- |
| holes | 300 | 1.34 | 2.75 | over 30 | 2.62 | 3.02 |
| holes | 600 | 1.69 | 3.83 | over 30 | 3.44 | 2.83 |
| holes | 900 | 2.18 | 5.41 | over 30 | 4.59 | 2.71 |
| electrons | 300 | 0.880 | 1.30 | 7.70 | 1.48 | 2.69 |
| electrons | 600 | 1.08 | 1.75 | 7.96 | 1.85 | 2.54 |
| electrons | 900 | 1.36 | 2.28 | 8.47 | 2.33 | 2.36 |

#### The undoped crystal

A band holds carriers as N = 2(m kT/2πħ²)^(3/2) levels at its edge would, with m the density-of-states mass above. Heat then excites nᵢ = √(N_c N_v) exp(−E_g/2kT) of each kind. The gap is 4.797 + 2.594 = 7.391 eV, with the correction from the dielectric-dependent hybrid of r²SCAN, and is kept at its value for atoms at rest. Hybrids differ in how much exact exchange they mix in, and so in the gap. In the calculation of this polymorph's optics, HSE06 widens it by 5.782 − 4.945 = 0.837 eV. That would multiply nᵢ at 300 K by exp((2.594 − 0.837) eV/2kT), which is about 5.7×10¹⁴, and shows how uncertain nᵢ is.

| T (K) | N_c (per cm³) | N_v (per cm³) | E_g/2kT | nᵢ (per cm³) | Fermi level above the valence top (eV) |
| --- | --- | --- | --- | --- | --- |
| 300 | 1.11×10²⁰ | 1.32×10²⁰ | 142.95 | 9.97×10⁻⁴³ | 3.698 |
| 600 | 2.88×10²⁰ | 3.39×10²⁰ | 71.48 | 2.84×10⁻¹¹ | 3.700 |
| 900 | 4.74×10²⁰ | 5.80×10²⁰ | 47.65 | 1.06 | 3.703 |

#### The Hall effect

With one kind of carrier alone, a Hall measurement gives n/r in place of the carriers' density n. With one time between collisions, the factor r is 1 for a single parabolic band, and departs from it where bands are warped or where light and heavy carriers conduct together. The sums were taken on a mesh of 63×49×45. For each carrier, S is the sum of v²(−∂f/∂E) along an axis, in 1/mₑ, and A is that of the slopes times the band's curvature in the plane of two axes, in 1/mₑ². For a field along axis 3, r₃ = A₁₂/(S₁S₂), and likewise for the others. None is given where the carriers would have to move along an axis with a mass over 3, since they would hop. A time that changes with energy would raise r. The fit and these sums took 4 s on 16 CPUs (AMD EPYC).

For holes, axes 1, 2 and 3 lie along (−0.70, 0.07, 0.71), [1 0 1] and (−0.01, −1.00, 0.09).

| T (K) | Per cm³ | S₁ | S₂ | S₃ | A₂₃ | A₁₃ | A₁₂ | r₃ |
| --- | --- | --- | --- | --- | --- | --- | --- | --- |
| 300 | 10¹⁷ | 0.7477 | 0.3640 | 0.03290 | 0.01250 | 0.02310 | 0.2734 | 1.00 |
| 300 | 10¹⁹ | 0.7467 | 0.3630 | 0.03220 | 0.01220 | 0.02251 | 0.2724 | 1.00 |
| 300 | 10²⁰ | 0.7359 | 0.3534 | 0.02670 | 0.009858 | 0.01790 | 0.2617 | 1.01 |
| 600 | 10¹⁷ | 0.5933 | 0.2611 | 0.01667 | 0.005533 | 0.009609 | 0.1723 | 1.11 |
| 600 | 10¹⁹ | 0.5915 | 0.2600 | 0.01649 | 0.005454 | 0.009457 | 0.1711 | 1.11 |
| 600 | 10²⁰ | 0.5750 | 0.2491 | 0.01494 | 0.004789 | 0.008174 | 0.1605 | 1.12 |
| 900 | 10¹⁷ | 0.4580 | 0.1848 | 0.01122 | 0.003289 | 0.005471 | 0.1100 | 1.30 |
| 900 | 10¹⁹ | 0.4565 | 0.1840 | 0.01114 | 0.003258 | 0.005413 | 0.1092 | 1.30 |
| 900 | 10²⁰ | 0.4432 | 0.1762 | 0.01050 | 0.002990 | 0.004913 | 0.1026 | 1.31 |

For electrons, axes 1, 2 and 3 lie along [−1 0 1], (−0.28, 0.90, −0.33) and [2 1 1].

| T (K) | Per cm³ | S₁ | S₂ | S₃ | A₂₃ | A₁₃ | A₁₂ | r₃ |
| --- | --- | --- | --- | --- | --- | --- | --- | --- |
| 300 | 10¹⁷ | 1.136 | 0.7668 | 0.1298 | 0.01549 | 0.1210 | 0.9303 | 1.07 |
| 300 | 10¹⁹ | 1.133 | 0.7626 | 0.1293 | 0.01318 | 0.1194 | 0.9237 | 1.07 |
| 300 | 10²⁰ | 1.110 | 0.7250 | 0.1258 | −0.005456 | 0.1074 | 0.8661 | 1.08 |
| 600 | 10¹⁷ | 0.9221 | 0.5702 | 0.1257 | −0.04283 | 0.06688 | 0.6237 | 1.19 |
| 600 | 10¹⁹ | 0.9193 | 0.5676 | 0.1256 | −0.04360 | 0.06617 | 0.6196 | 1.19 |
| 600 | 10²⁰ | 0.8928 | 0.5441 | 0.1253 | −0.05014 | 0.05980 | 0.5830 | 1.20 |
| 900 | 10¹⁷ | 0.7326 | 0.4385 | 0.1184 | −0.05633 | 0.03857 | 0.4376 | 1.36 |
| 900 | 10¹⁹ | 0.7300 | 0.4366 | 0.1183 | −0.05662 | 0.03812 | 0.4348 | 1.36 |
| 900 | 10²⁰ | 0.7059 | 0.4193 | 0.1175 | −0.05907 | 0.03412 | 0.4096 | 1.38 |

### The polymorph's means

Each ordering counts by the share that it stands for at 300 K, among those that have the value.

| Ordering | Share | Holes' mass | Electrons' mass |
| --- | --- | --- | --- |
| F3-1 | 0.081 | 16.2 | 2.53 |
| F3-880 | 0.502 | 10.9 | 3.34 |
| F3-243 | 0.347 | 2.62 | 1.48 |
| Mean | 0.930 | 8.26 | 2.57 |

#### Limits

A mass's error bar is its largest change when a tenth of the k-points is left out of the fit. That covers the sampling alone, and not the functional or the model. Along [1 2 0] the electrons' mass is over 3, so their motion that way would be by hopping, and band transport's values along it aren't to be believed. Spin–orbit coupling is left out of F3-1, F3-880 and F3-243, though heavy elements make up much of a band edge in the run that relaxed the cell, so that side's mass is uncertain. No Boltzmann mobility of F3-1 is given for holes. The holes' conductivity mass is over 3 electron masses, so they would go only about an atomic spacing between collisions, and band transport doesn't describe them. No Boltzmann mobility of F3-1 is given for electrons. It would need the static permittivity and the elastic constants of this cell from DFT. Whether the crystal can be doped is a question for its defects.

## Thermoelectric transport

The bands are VASP's, in r²SCAN, with a Hubbard U where the polymorph has one.

### Thermoelectric transport in KRbTlP3O9 (F3)

The values are means over the orderings F3-1 (8%), F3-880 (50%) and F3-243 (35%), by the shares that they stand for at 300 K. The other 7% of the polymorph is left out, and may differ. Each is treated as a perfect crystal, so the scattering by disorder among them is left out. The bands, and any rates of scattering, are those of the calculation of the carriers.

### Ordering F3-1

#### From the bands alone

The Seebeck coefficient S is the mean entropy that a carrier takes with it, over its charge. It depends on how the time between collisions changes with energy, and not on its size, so with few carriers, all of one kind, the bands nearly settle it. Rigid bands are filled to each doping. Two simple models show how much it hangs on the scattering: one time for all carriers, and a rate in proportion to the density of states, as sound waves give. σ/τ is the conductivity for each second of that one time. A mean S is tr(σS)/tr σ, in which each direction counts by its conductivity, so off-diagonal terms can put it outside the three entries shown. The second model's rate can turn the sign of S, which is that model's doing and no prediction. Where heat excites about as many carriers as the doping gives, electrons and holes cancel in S, which then hangs on the gap and on the ratio of their times.

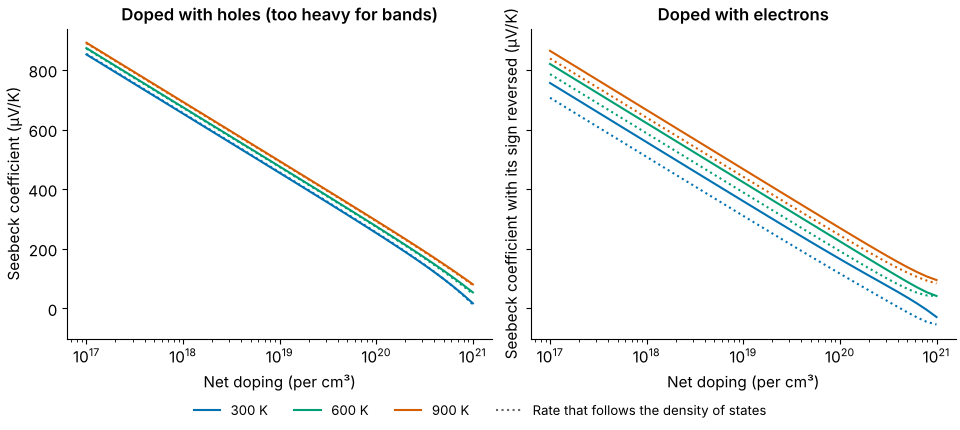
The Seebeck coefficient of ordering F3-1 of KRbTlP3O9 (F3) from its bands alone, for grains side by side. Solid lines give every carrier the same time between collisions, and dotted ones a rate of scattering in proportion to the density of states. Where the carriers are too heavy for bands, the values are only formal.

With holes, which are too heavy for band transport, so that these are formal values, BoltzTraP2's sums give the following, with S in μV/K:

| T (K) | Net doping per cm³ | Fermi level into the band (eV) | S xx | S yy | S zz | Mean S | Mean S in the second model | σ/τ (S/(m s)) |
| --- | --- | --- | --- | --- | --- | --- | --- | --- |
| 300 | 10¹⁷ | −0.227 | +852 | +865 | +856 | +852 | +854 | 1.74×10¹⁴ |
| 300 | 3×10¹⁷ | −0.198 | +757 | +770 | +761 | +757 | +759 | 5.21×10¹⁴ |
| 300 | 10¹⁸ | −0.167 | +653 | +666 | +658 | +653 | +655 | 1.74×10¹⁵ |
| 300 | 3×10¹⁸ | −0.139 | +558 | +572 | +563 | +559 | +560 | 5.20×10¹⁵ |
| 300 | 10¹⁹ | −0.107 | +454 | +468 | +459 | +455 | +456 | 1.73×10¹⁶ |
| 300 | 3×10¹⁹ | −0.079 | +359 | +374 | +365 | +359 | +361 | 5.14×10¹⁶ |
| 300 | 10²⁰ | −0.046 | +252 | +273 | +262 | +253 | +255 | 1.66×10¹⁷ |
| 300 | 3×10²⁰ | −0.013 | +149 | +189 | +170 | +150 | +152 | 4.52×10¹⁷ |
| 300 | 10²¹ | +0.036 | +11 | +150 | +85 | +17 | +13 | 9.31×10¹⁷ |
| 600 | 10¹⁷ | −0.486 | +869 | +943 | +939 | +873 | +871 | 8.79×10¹³ |
| 600 | 3×10¹⁷ | −0.429 | +774 | +848 | +844 | +778 | +777 | 2.64×10¹⁴ |
| 600 | 10¹⁸ | −0.366 | +670 | +744 | +741 | +675 | +673 | 8.79×10¹⁴ |
| 600 | 3×10¹⁸ | −0.310 | +575 | +650 | +646 | +580 | +578 | 2.63×10¹⁵ |
| 600 | 10¹⁹ | −0.247 | +471 | +546 | +542 | +476 | +474 | 8.75×10¹⁵ |
| 600 | 3×10¹⁹ | −0.190 | +376 | +452 | +448 | +381 | +379 | 2.60×10¹⁶ |
| 600 | 10²⁰ | −0.126 | +270 | +348 | +346 | +275 | +273 | 8.41×10¹⁶ |
| 600 | 3×10²⁰ | −0.064 | +170 | +255 | +254 | +175 | +173 | 2.30×10¹⁷ |
| 600 | 10²¹ | +0.016 | +44 | +147 | +167 | +54 | +49 | 5.25×10¹⁷ |
| 900 | 10¹⁷ | −0.753 | +883 | +952 | +1062 | +891 | +889 | 5.56×10¹³ |
| 900 | 3×10¹⁷ | −0.668 | +788 | +858 | +967 | +796 | +795 | 1.67×10¹⁴ |
| 900 | 10¹⁸ | −0.575 | +684 | +754 | +864 | +693 | +691 | 5.56×10¹⁴ |
| 900 | 3×10¹⁸ | −0.490 | +589 | +659 | +769 | +598 | +596 | 1.67×10¹⁵ |
| 900 | 10¹⁹ | −0.396 | +486 | +556 | +666 | +494 | +492 | 5.54×10¹⁵ |
| 900 | 3×10¹⁹ | −0.310 | +390 | +461 | +572 | +399 | +397 | 1.65×10¹⁶ |
| 900 | 10²⁰ | −0.215 | +285 | +356 | +470 | +294 | +292 | 5.35×10¹⁶ |
| 900 | 3×10²⁰ | −0.124 | +186 | +259 | +382 | +196 | +194 | 1.48×10¹⁷ |
| 900 | 10²¹ | −0.010 | +65 | +146 | +302 | +81 | +78 | 3.62×10¹⁷ |

With four different tenths of the k-points left out of the fit, the mean S at 300 K and 10¹⁹ holes per cm³ is +454.5, +454.6, +454.5 and +454.7.

With electrons, BoltzTraP2's sums give the following, with S in μV/K:

| T (K) | Net doping per cm³ | Fermi level into the band (eV) | S xx | S yy | S zz | Mean S | Mean S in the second model | σ/τ (S/(m s)) |
| --- | --- | --- | --- | --- | --- | --- | --- | --- |
| 300 | 10¹⁷ | −0.174 | −759 | −761 | −755 | −756 | −707 | 1.11×10¹⁵ |
| 300 | 3×10¹⁷ | −0.146 | −664 | −666 | −660 | −661 | −612 | 3.33×10¹⁵ |
| 300 | 10¹⁸ | −0.114 | −561 | −562 | −556 | −558 | −508 | 1.11×10¹⁶ |
| 300 | 3×10¹⁸ | −0.086 | −466 | −468 | −462 | −463 | −414 | 3.32×10¹⁶ |
| 300 | 10¹⁹ | −0.054 | −363 | −364 | −358 | −360 | −310 | 1.10×10¹⁷ |
| 300 | 3×10¹⁹ | −0.024 | −269 | −270 | −264 | −266 | −217 | 3.21×10¹⁷ |
| 300 | 10²⁰ | +0.014 | −170 | −169 | −163 | −166 | −117 | 9.73×10¹⁷ |
| 300 | 3×10²⁰ | +0.057 | −82 | −80 | −73 | −78 | −28 | 2.20×10¹⁸ |
| 300 | 10²¹ | +0.122 | +33 | +14 | +38 | +29 | +54 | 2.83×10¹⁸ |
| 600 | 10¹⁷ | −0.411 | −814 | −838 | −812 | −820 | −786 | 5.65×10¹⁴ |
| 600 | 3×10¹⁷ | −0.354 | −720 | −743 | −718 | −725 | −691 | 1.69×10¹⁵ |
| 600 | 10¹⁸ | −0.292 | −616 | −639 | −614 | −621 | −587 | 5.64×10¹⁵ |
| 600 | 3×10¹⁸ | −0.235 | −521 | −545 | −519 | −527 | −493 | 1.69×10¹⁶ |
| 600 | 10¹⁹ | −0.173 | −417 | −441 | −416 | −423 | −389 | 5.59×10¹⁶ |
| 600 | 3×10¹⁹ | −0.115 | −322 | −347 | −321 | −328 | −295 | 1.64×10¹⁷ |
| 600 | 10²⁰ | −0.049 | −218 | −245 | −217 | −225 | −192 | 5.11×10¹⁷ |
| 600 | 3×10²⁰ | +0.018 | −120 | −158 | −120 | −131 | −102 | 1.26×10¹⁸ |
| 600 | 10²¹ | +0.116 | 0 | −102 | −15 | −42 | −42 | 2.25×10¹⁸ |
| 900 | 10¹⁷ | −0.665 | −844 | −900 | −849 | −864 | −838 | 3.71×10¹⁴ |
| 900 | 3×10¹⁷ | −0.580 | −750 | −805 | −754 | −769 | −744 | 1.11×10¹⁵ |
| 900 | 10¹⁸ | −0.486 | −646 | −701 | −651 | −665 | −640 | 3.70×10¹⁵ |
| 900 | 3×10¹⁸ | −0.401 | −551 | −607 | −556 | −571 | −545 | 1.11×10¹⁶ |
| 900 | 10¹⁹ | −0.307 | −447 | −503 | −452 | −467 | −442 | 3.68×10¹⁶ |
| 900 | 3×10¹⁹ | −0.221 | −352 | −409 | −357 | −373 | −347 | 1.09×10¹⁷ |
| 900 | 10²⁰ | −0.124 | −248 | −308 | −254 | −270 | −245 | 3.47×10¹⁷ |
| 900 | 3×10²⁰ | −0.029 | −151 | −221 | −159 | −178 | −157 | 9.17×10¹⁷ |
| 900 | 10²¹ | +0.102 | −44 | −148 | −66 | −95 | −84 | 2.10×10¹⁸ |

With four different tenths of the k-points left out of the fit, the mean S at 300 K and 10¹⁹ electrons per cm³ is −358.3, −359.3, −358.5 and −358.9.

### Ordering F3-880

#### From the bands alone

The Seebeck coefficient S is the mean entropy that a carrier takes with it, over its charge. It depends on how the time between collisions changes with energy, and not on its size, so with few carriers, all of one kind, the bands nearly settle it. Rigid bands are filled to each doping. Two simple models show how much it hangs on the scattering: one time for all carriers, and a rate in proportion to the density of states, as sound waves give. σ/τ is the conductivity for each second of that one time. A mean S is tr(σS)/tr σ, in which each direction counts by its conductivity, so off-diagonal terms can put it outside the three entries shown. The second model's rate can turn the sign of S, which is that model's doing and no prediction. Where heat excites about as many carriers as the doping gives, electrons and holes cancel in S, which then hangs on the gap and on the ratio of their times.

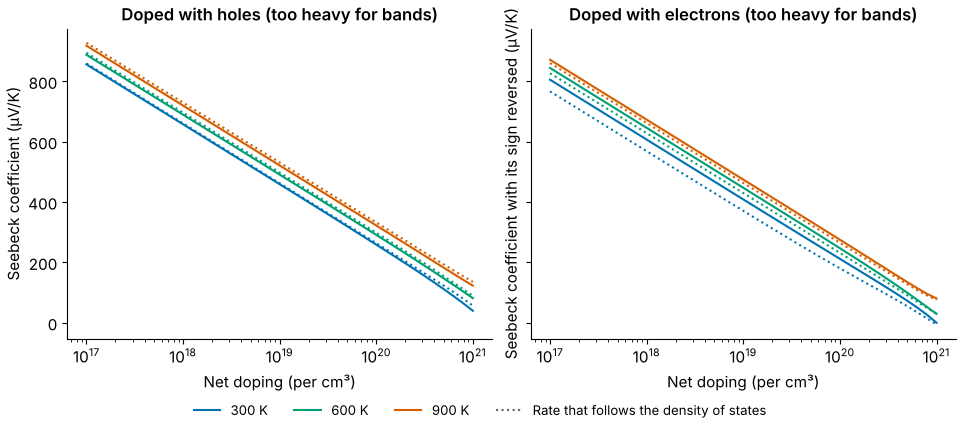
The Seebeck coefficient of ordering F3-880 of KRbTlP3O9 (F3) from its bands alone, for grains side by side. Solid lines give every carrier the same time between collisions, and dotted ones a rate of scattering in proportion to the density of states. Where the carriers are too heavy for bands, the values are only formal.

With holes, which are too heavy for band transport, so that these are formal values, BoltzTraP2's sums give the following, with S in μV/K:

| T (K) | Net doping per cm³ | Fermi level into the band (eV) | S xx | S yy | S zz | Mean S | Mean S in the second model | σ/τ (S/(m s)) |
| --- | --- | --- | --- | --- | --- | --- | --- | --- |
| 300 | 10¹⁷ | −0.219 | +852 | +866 | +916 | +856 | +859 | 2.59×10¹⁴ |
| 300 | 3×10¹⁷ | −0.191 | +757 | +772 | +821 | +762 | +765 | 7.77×10¹⁴ |
| 300 | 10¹⁸ | −0.160 | +653 | +668 | +718 | +658 | +661 | 2.59×10¹⁵ |
| 300 | 3×10¹⁸ | −0.131 | +559 | +573 | +623 | +563 | +566 | 7.76×10¹⁵ |
| 300 | 10¹⁹ | −0.100 | +455 | +469 | +519 | +459 | +463 | 2.58×10¹⁶ |
| 300 | 3×10¹⁹ | −0.071 | +360 | +375 | +425 | +364 | +368 | 7.69×10¹⁶ |
| 300 | 10²⁰ | −0.038 | +254 | +270 | +322 | +259 | +264 | 2.50×10¹⁷ |
| 300 | 3×10²⁰ | −0.005 | +153 | +175 | +232 | +160 | +168 | 6.90×10¹⁷ |
| 300 | 10²¹ | +0.048 | +23 | +65 | +180 | +40 | +56 | 1.61×10¹⁸ |
| 600 | 10¹⁷ | −0.476 | +877 | +902 | +1067 | +888 | +895 | 1.51×10¹⁴ |
| 600 | 3×10¹⁷ | −0.419 | +783 | +807 | +972 | +794 | +800 | 4.52×10¹⁴ |
| 600 | 10¹⁸ | −0.357 | +679 | +703 | +868 | +690 | +697 | 1.50×10¹⁵ |
| 600 | 3×10¹⁸ | −0.300 | +584 | +609 | +774 | +595 | +602 | 4.51×10¹⁵ |
| 600 | 10¹⁹ | −0.238 | +480 | +505 | +670 | +491 | +498 | 1.50×10¹⁶ |
| 600 | 3×10¹⁹ | −0.181 | +385 | +410 | +576 | +396 | +403 | 4.47×10¹⁶ |
| 600 | 10²⁰ | −0.116 | +280 | +305 | +473 | +291 | +298 | 1.45×10¹⁷ |
| 600 | 3×10²⁰ | −0.054 | +181 | +208 | +380 | +194 | +201 | 4.05×10¹⁷ |
| 600 | 10²¹ | +0.027 | +64 | +97 | +280 | +82 | +89 | 1.01×10¹⁸ |
| 900 | 10¹⁷ | −0.746 | +903 | +931 | +1079 | +918 | +928 | 1.02×10¹⁴ |
| 900 | 3×10¹⁷ | −0.661 | +809 | +836 | +984 | +824 | +833 | 3.06×10¹⁴ |
| 900 | 10¹⁸ | −0.567 | +705 | +732 | +881 | +720 | +730 | 1.02×10¹⁵ |
| 900 | 3×10¹⁸ | −0.482 | +610 | +638 | +786 | +625 | +635 | 3.06×10¹⁵ |
| 900 | 10¹⁹ | −0.389 | +506 | +534 | +682 | +521 | +531 | 1.02×10¹⁶ |
| 900 | 3×10¹⁹ | −0.303 | +411 | +439 | +587 | +427 | +437 | 3.04×10¹⁶ |
| 900 | 10²⁰ | −0.208 | +307 | +335 | +483 | +323 | +333 | 9.92×10¹⁶ |
| 900 | 3×10²⁰ | −0.117 | +210 | +240 | +386 | +227 | +238 | 2.80×10¹⁷ |
| 900 | 10²¹ | −0.005 | +102 | +135 | +274 | +123 | +136 | 7.52×10¹⁷ |

With four different tenths of the k-points left out of the fit, the mean S at 300 K and 10¹⁹ holes per cm³ is +459.0, +459.4, +458.5 and +459.4.

With electrons, which are too heavy for band transport, so that these are formal values, BoltzTraP2's sums give the following, with S in μV/K:

| T (K) | Net doping per cm³ | Fermi level into the band (eV) | S xx | S yy | S zz | Mean S | Mean S in the second model | σ/τ (S/(m s)) |
| --- | --- | --- | --- | --- | --- | --- | --- | --- |
| 300 | 10¹⁷ | −0.186 | −832 | −799 | −754 | −806 | −767 | 8.44×10¹⁴ |
| 300 | 3×10¹⁷ | −0.157 | −738 | −705 | −660 | −711 | −672 | 2.53×10¹⁵ |
| 300 | 10¹⁸ | −0.126 | −634 | −601 | −556 | −607 | −569 | 8.44×10¹⁵ |
| 300 | 3×10¹⁸ | −0.098 | −539 | −506 | −461 | −513 | −474 | 2.53×10¹⁶ |
| 300 | 10¹⁹ | −0.066 | −436 | −402 | −358 | −409 | −371 | 8.40×10¹⁶ |
| 300 | 3×10¹⁹ | −0.036 | −341 | −308 | −263 | −315 | −279 | 2.50×10¹⁷ |
| 300 | 10²⁰ | −0.001 | −239 | −203 | −159 | −212 | −181 | 8.07×10¹⁷ |
| 300 | 3×10²⁰ | +0.041 | −144 | −104 | −68 | −118 | −96 | 2.20×10¹⁸ |
| 300 | 10²¹ | +0.117 | −23 | +34 | +16 | 0 | +5 | 4.38×10¹⁸ |
| 600 | 10¹⁷ | −0.423 | −865 | −829 | −818 | −844 | −827 | 5.83×10¹⁴ |
| 600 | 3×10¹⁷ | −0.366 | −770 | −735 | −724 | −750 | −732 | 1.75×10¹⁵ |
| 600 | 10¹⁸ | −0.304 | −667 | −631 | −620 | −646 | −629 | 5.83×10¹⁵ |
| 600 | 3×10¹⁸ | −0.247 | −572 | −536 | −525 | −551 | −534 | 1.75×10¹⁶ |
| 600 | 10¹⁹ | −0.184 | −468 | −432 | −421 | −447 | −430 | 5.80×10¹⁶ |
| 600 | 3×10¹⁹ | −0.126 | −373 | −337 | −327 | −352 | −335 | 1.72×10¹⁷ |
| 600 | 10²⁰ | −0.060 | −267 | −231 | −224 | −247 | −232 | 5.56×10¹⁷ |
| 600 | 3×10²⁰ | +0.008 | −167 | −129 | −133 | −148 | −136 | 1.50×10¹⁸ |
| 600 | 10²¹ | +0.113 | −44 | 0 | −72 | −30 | −30 | 3.12×10¹⁸ |
| 900 | 10¹⁷ | −0.673 | −887 | −852 | −880 | −872 | −861 | 4.33×10¹⁴ |
| 900 | 3×10¹⁷ | −0.588 | −792 | −757 | −785 | −777 | −766 | 1.30×10¹⁵ |
| 900 | 10¹⁸ | −0.495 | −689 | −654 | −681 | −673 | −662 | 4.33×10¹⁵ |
| 900 | 3×10¹⁸ | −0.409 | −594 | −559 | −587 | −579 | −567 | 1.30×10¹⁶ |
| 900 | 10¹⁹ | −0.316 | −490 | −455 | −483 | −475 | −464 | 4.31×10¹⁶ |
| 900 | 3×10¹⁹ | −0.229 | −395 | −360 | −389 | −380 | −369 | 1.28×10¹⁷ |
| 900 | 10²⁰ | −0.132 | −290 | −255 | −288 | −275 | −265 | 4.15×10¹⁷ |
| 900 | 3×10²⁰ | −0.036 | −193 | −156 | −203 | −179 | −171 | 1.14×10¹⁸ |
| 900 | 10²¹ | +0.102 | −88 | −51 | −145 | −81 | −76 | 2.68×10¹⁸ |

With four different tenths of the k-points left out of the fit, the mean S at 300 K and 10¹⁹ electrons per cm³ is −408.1, −403.5, −408.4 and −408.8.

### Ordering F3-243

#### From the bands alone

The Seebeck coefficient S is the mean entropy that a carrier takes with it, over its charge. It depends on how the time between collisions changes with energy, and not on its size, so with few carriers, all of one kind, the bands nearly settle it. Rigid bands are filled to each doping. Two simple models show how much it hangs on the scattering: one time for all carriers, and a rate in proportion to the density of states, as sound waves give. σ/τ is the conductivity for each second of that one time. A mean S is tr(σS)/tr σ, in which each direction counts by its conductivity, so off-diagonal terms can put it outside the three entries shown. The second model's rate can turn the sign of S, which is that model's doing and no prediction. Where heat excites about as many carriers as the doping gives, electrons and holes cancel in S, which then hangs on the gap and on the ratio of their times.

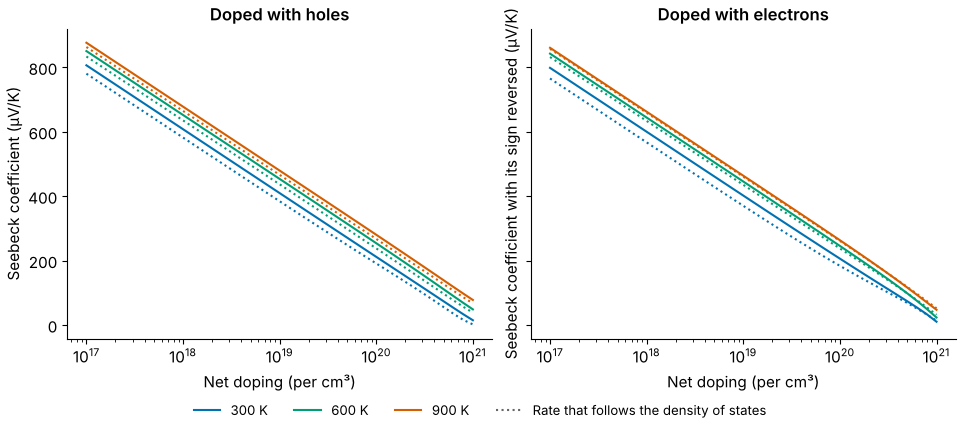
The Seebeck coefficient of ordering F3-243 of KRbTlP3O9 (F3) from its bands alone, for grains side by side. Solid lines give every carrier the same time between collisions, and dotted ones a rate of scattering in proportion to the density of states.

With holes, BoltzTraP2's sums give the following, with S in μV/K:

| T (K) | Net doping per cm³ | Fermi level into the band (eV) | S xx | S yy | S zz | Mean S | Mean S in the second model | σ/τ (S/(m s)) |
| --- | --- | --- | --- | --- | --- | --- | --- | --- |
| 300 | 10¹⁷ | −0.186 | +805 | +747 | +808 | +806 | +780 | 1.08×10¹⁵ |
| 300 | 3×10¹⁷ | −0.157 | +710 | +653 | +713 | +712 | +686 | 3.23×10¹⁵ |
| 300 | 10¹⁸ | −0.126 | +607 | +549 | +609 | +608 | +582 | 1.08×10¹⁶ |
| 300 | 3×10¹⁸ | −0.098 | +512 | +454 | +515 | +513 | +488 | 3.22×10¹⁶ |
| 300 | 10¹⁹ | −0.066 | +408 | +351 | +411 | +410 | +384 | 1.07×10¹⁷ |
| 300 | 3×10¹⁹ | −0.036 | +314 | +257 | +316 | +315 | +291 | 3.20×10¹⁷ |
| 300 | 10²⁰ | 0.000 | +211 | +155 | +211 | +212 | +191 | 1.05×10¹⁸ |
| 300 | 3×10²⁰ | +0.044 | +118 | +70 | +113 | +117 | +100 | 2.95×10¹⁸ |
| 300 | 10²¹ | +0.129 | +16 | −3 | 0 | +15 | +2 | 6.34×10¹⁸ |
| 600 | 10¹⁷ | −0.420 | +848 | +813 | +848 | +851 | +834 | 8.18×10¹⁴ |
| 600 | 3×10¹⁷ | −0.363 | +753 | +719 | +753 | +756 | +739 | 2.45×10¹⁵ |
| 600 | 10¹⁸ | −0.301 | +649 | +615 | +650 | +652 | +635 | 8.18×10¹⁵ |
| 600 | 3×10¹⁸ | −0.244 | +555 | +520 | +555 | +558 | +541 | 2.45×10¹⁶ |
| 600 | 10¹⁹ | −0.182 | +451 | +417 | +451 | +454 | +437 | 8.15×10¹⁶ |
| 600 | 3×10¹⁹ | −0.124 | +356 | +322 | +356 | +359 | +342 | 2.43×10¹⁷ |
| 600 | 10²⁰ | −0.057 | +251 | +220 | +251 | +254 | +238 | 7.88×10¹⁷ |
| 600 | 3×10²⁰ | +0.012 | +153 | +129 | +153 | +157 | +142 | 2.17×10¹⁸ |
| 600 | 10²¹ | +0.118 | +33 | +53 | +50 | +49 | +38 | 5.00×10¹⁸ |
| 900 | 10¹⁷ | −0.672 | +868 | +873 | +877 | +877 | +863 | 6.14×10¹⁴ |
| 900 | 3×10¹⁷ | −0.587 | +773 | +778 | +782 | +782 | +769 | 1.84×10¹⁵ |
| 900 | 10¹⁸ | −0.493 | +669 | +675 | +678 | +678 | +665 | 6.14×10¹⁵ |
| 900 | 3×10¹⁸ | −0.408 | +574 | +580 | +584 | +583 | +570 | 1.84×10¹⁶ |
| 900 | 10¹⁹ | −0.314 | +471 | +476 | +480 | +480 | +466 | 6.12×10¹⁶ |
| 900 | 3×10¹⁹ | −0.228 | +376 | +382 | +385 | +385 | +372 | 1.82×10¹⁷ |
| 900 | 10²⁰ | −0.131 | +270 | +281 | +281 | +280 | +267 | 5.92×10¹⁷ |
| 900 | 3×10²⁰ | −0.035 | +172 | +195 | +185 | +184 | +172 | 1.64×10¹⁸ |
| 900 | 10²¹ | +0.097 | +55 | +133 | +84 | +78 | +67 | 4.04×10¹⁸ |

With four different tenths of the k-points left out of the fit, the mean S at 300 K and 10¹⁹ holes per cm³ is +409.8, +407.9, +409.5 and +408.3.

With electrons, BoltzTraP2's sums give the following, with S in μV/K:

| T (K) | Net doping per cm³ | Fermi level into the band (eV) | S xx | S yy | S zz | Mean S | Mean S in the second model | σ/τ (S/(m s)) |
| --- | --- | --- | --- | --- | --- | --- | --- | --- |
| 300 | 10¹⁷ | −0.181 | −804 | −790 | −810 | −799 | −765 | 1.91×10¹⁵ |
| 300 | 3×10¹⁷ | −0.153 | −709 | −695 | −715 | −704 | −671 | 5.73×10¹⁵ |
| 300 | 10¹⁸ | −0.122 | −605 | −592 | −612 | −600 | −567 | 1.91×10¹⁶ |
| 300 | 3×10¹⁸ | −0.093 | −511 | −497 | −517 | −506 | −473 | 5.72×10¹⁶ |
| 300 | 10¹⁹ | −0.061 | −408 | −394 | −413 | −402 | −370 | 1.90×10¹⁷ |
| 300 | 3×10¹⁹ | −0.031 | −315 | −300 | −319 | −308 | −279 | 5.66×10¹⁷ |
| 300 | 10²⁰ | +0.005 | −217 | −200 | −216 | −206 | −184 | 1.84×10¹⁸ |
| 300 | 3×10²⁰ | +0.050 | −135 | −111 | −122 | −115 | −104 | 5.14×10¹⁸ |
| 300 | 10²¹ | +0.146 | −47 | −13 | 0 | −10 | −14 | 1.18×10¹⁹ |
| 600 | 10¹⁷ | −0.412 | −869 | −839 | −846 | −843 | −832 | 1.52×10¹⁵ |
| 600 | 3×10¹⁷ | −0.355 | −774 | −744 | −751 | −748 | −737 | 4.56×10¹⁵ |
| 600 | 10¹⁸ | −0.293 | −670 | −640 | −647 | −644 | −634 | 1.52×10¹⁶ |
| 600 | 3×10¹⁸ | −0.236 | −576 | −546 | −553 | −550 | −539 | 4.55×10¹⁶ |
| 600 | 10¹⁹ | −0.173 | −472 | −442 | −449 | −446 | −435 | 1.51×10¹⁷ |
| 600 | 3×10¹⁹ | −0.115 | −377 | −347 | −353 | −351 | −341 | 4.51×10¹⁷ |
| 600 | 10²⁰ | −0.048 | −274 | −242 | −248 | −246 | −238 | 1.47×10¹⁸ |
| 600 | 3×10²⁰ | +0.024 | −178 | −144 | −147 | −147 | −144 | 4.07×10¹⁸ |
| 600 | 10²¹ | +0.145 | −60 | −19 | −20 | −23 | −32 | 9.12×10¹⁸ |
| 900 | 10¹⁷ | −0.656 | −891 | −855 | −865 | −861 | −858 | 1.21×10¹⁵ |
| 900 | 3×10¹⁷ | −0.571 | −797 | −760 | −770 | −766 | −763 | 3.63×10¹⁵ |
| 900 | 10¹⁸ | −0.478 | −693 | −656 | −667 | −662 | −659 | 1.21×10¹⁶ |
| 900 | 3×10¹⁸ | −0.392 | −598 | −562 | −572 | −568 | −564 | 3.63×10¹⁶ |
| 900 | 10¹⁹ | −0.298 | −494 | −458 | −468 | −464 | −461 | 1.21×10¹⁷ |
| 900 | 3×10¹⁹ | −0.212 | −399 | −362 | −373 | −369 | −366 | 3.59×10¹⁷ |
| 900 | 10²⁰ | −0.114 | −295 | −257 | −268 | −263 | −261 | 1.17×10¹⁸ |
| 900 | 3×10²⁰ | −0.014 | −197 | −157 | −169 | −164 | −164 | 3.23×10¹⁸ |
| 900 | 10²¹ | +0.137 | −84 | −30 | −59 | −47 | −52 | 7.48×10¹⁸ |

With four different tenths of the k-points left out of the fit, the mean S at 300 K and 10¹⁹ electrons per cm³ is −402.5, −402.4, −402.1 and −401.5.

#### Limits

The error bar on a Seebeck coefficient from the bands alone is its largest change when a tenth of the k-points is left out of the fit. That covers the sampling alone, and not the functional or the model. Along [1 2 0] the electrons' mass is over 3, so their motion that way would be by hopping, and band transport's values along it aren't to be believed. Spin–orbit coupling is left out of F3-1, F3-880 and F3-243, though heavy elements make up much of a band edge in the run that relaxed the cell, so that side's mass is uncertain. No power factor of F3-1 is given for holes. The holes' conductivity mass is over 3 electron masses, so they would go only about an atomic spacing between collisions, and band transport doesn't describe them. No power factor of F3-1 is given for electrons. It would need the static permittivity and the elastic constants of this cell from DFT. The holes are so heavy that they may hop, and the Seebeck coefficient of a band then doesn't apply. The bands are taken as rigid, and as they are at 0 K. Whether the crystal can be doped so far, or survives these temperatures, isn't decided here.
